# Simulated properties of Si4SnPbO12, polymorph F3

The nominal charges in Si4SnPbO12 are Si +4, Sn +4, Pb +4 and O -2. A structure search gave the polymorphs and their orderings their names. “The learned potential” is the interatomic potential of that search. Our DFT code, like VASP, is a plane-wave DFT code. These logs supplement a report on the compound, whose other calculations supply the inputs that aren't derived here.

F3-2, an ordering of polymorph F3, as relaxed in r²SCAN+rVV10 with no U, in fractional coordinates:
P21212; a 5.330, b 9.250, c 8.967, α 90.0, β 90.0, γ 90.0
Si 4c 0.844 0.800 0.163
Si 4c 0.347 0.799 0.330
Sn 2a 0.000 0.000 0.863
Pb 2b 0.000 0.500 0.367
O 4c 0.339 0.841 0.504
O 4c 0.847 0.853 0.994
O 4c 0.675 0.121 0.827
O 4c 0.343 0.619 0.316
O 4c 0.403 0.141 0.250
O 4c 0.905 0.147 0.248
Si has 4 O at 1.60–1.66 Å; Sn has 6 O at 1.97–2.13 Å; Pb has 6 O at 2.06–2.27 Å.
By those neighbours, the Si polyhedra share corners with one another and form chains; no two Sn share an anion; no two Pb share an anion. All the bonds between cations and anions together form a three-dimensional network.

F3-1, one ordering of polymorph F3, as relaxed in r²SCAN+rVV10 with no U, in fractional coordinates:
P2/c; a 9.274, b 8.946, c 5.326, α 90.0, β 90.2, γ 90.0
Si 4g 0.796 0.583 0.411
Si 4g 0.302 0.915 0.601
Sn 2f 0.500 0.389 0.250
Pb 2e 0.000 0.880 0.250
O 4g 0.839 0.244 0.918
O 4g 0.354 0.256 0.104
O 4g 0.123 0.924 0.592
O 4g 0.617 0.432 0.923
O 4g 0.146 0.496 0.842
O 4g 0.643 0.997 0.152
Si has 4 O at 1.60–1.66 Å; Sn has 6 O at 1.96–2.14 Å; Pb has 6 O at 2.07–2.26 Å.
By those neighbours, the Si polyhedra share corners with one another and form chains; the Sn polyhedra share edges with one another and form chains; the Pb polyhedra share edges with one another and form chains. All the bonds between cations and anions together form a three-dimensional network.

F3-3, an ordering of polymorph F3, as relaxed in r²SCAN+rVV10 with no U, in fractional coordinates:
Pnc2; a 5.330, b 9.269, c 8.937, α 90.0, β 90.0, γ 90.0
Si 4c 0.652 0.302 0.584
Si 4c 0.844 0.795 0.918
Sn 2b 0.500 0.000 0.390
Pb 2a 0.000 0.000 0.621
O 4c 0.159 0.336 0.243
O 4c 0.348 0.855 0.254
O 4c 0.825 0.617 0.928
O 4c 0.344 0.622 0.071
O 4c 0.096 0.647 0.498
O 4c 0.404 0.142 0.999
Si has 4 O at 1.60–1.67 Å; Sn has 6 O at 1.98–2.15 Å; Pb has 6 O at 2.05–2.24 Å.
By those neighbours, the Si polyhedra share corners with one another and form chains; no two Sn share an anion; no two Pb share an anion. All the bonds between cations and anions together form a three-dimensional network.

A calculation below may use another cell or other axes, or relax the structure again.

## Charges and bonding of Si4SnPbO12 in polymorph F3

Values are weighted means over 2 orderings of this polymorph, ordering F3-2 (P21212) (54%) and ordering F3-1 (P2/c) (35%), which together stand for 89% of its weight at 300 K. Each one's share includes the orderings that it stands for, which have no DFT of their own.

Bader's analysis divides space at the surfaces across which the electron density has no gradient, so that each nucleus has a basin. The basins were found in the density of all electrons, rebuilt from the projector-augmented waves, with the weights of Yu and Trinkle in critic2. The smooth valence density was then added up in them, since a grid can't resolve the cusps at the nuclei.

### Ordering F3-2 (P21212)

The cell has 36 atoms, and these vectors in Å, which fix the axes x, y and z and all fractional coordinates: a₁ = (-5.3303, 0.0000, -0.0001); a₂ = (0.0007, 0.0000, -8.9668); a₃ = (0.0000, -9.2505, 0.0000). The density is that of r²SCAN+rVV10 in VASP at 600 eV, on a 3×2×2 mesh of k-points, and is tabulated on a grid of 80×144×144 points.

```
       N       E                     dE             d eps       ncg     rms          rms(c)
DAV:   1    -0.456399993566E+03   -0.45640E+03   -0.73367E+00  4744   0.338E+01    0.655E+00
DAV:   2    -0.456268035179E+03    0.13196E+00   -0.92024E-01  4856   0.163E+01    0.430E+00
DAV:   3    -0.456261399939E+03    0.66352E-02   -0.39143E-01  4856   0.833E+00    0.162E+00
DAV:   4    -0.456255411405E+03    0.59885E-02   -0.79955E-02  4864   0.373E+00    0.906E-01
DAV:   5    -0.456257068479E+03   -0.16571E-02   -0.68720E-03  4864   0.149E+00    0.403E-01
DAV:   6    -0.456255948379E+03    0.11201E-02   -0.29586E-03  4720   0.949E-01    0.200E-01
DAV:   7    -0.456255948329E+03    0.49495E-07   -0.74286E-04  4480   0.217E-01    0.851E-02
DAV:   8    -0.456255939741E+03    0.85886E-05   -0.12143E-04  3432   0.142E-01    0.409E-02
DAV:   9    -0.456255944714E+03   -0.49729E-05   -0.65990E-05  2488   0.586E-02
   1 F= -.45625594E+03 E0= -.45625594E+03  d E =-.298334E-34
```

This is critic2's table, with the atoms in order of atomic number. Volumes are in bohr³, each of 0.14818 Å³. The last column has the valence electrons in each basin, and the columns cp, ncp and mult, which label the sites, aren't used. Nor are Pop and Lap, the sums of the whole density and its Laplacian, which the cusps spoil.

```
* Integrated atomic properties
# Integrable properties 1 to 4
# Id   cp   ncp   Name  Z   mult     Volume            Pop             Lap          electrons
  1    1    1      O    8   --   1.09989039E+02  9.41106793E+00  6.28757535E+00  7.38267026E+00
  2    2    1      O    8   --   1.09989039E+02  9.41106793E+00  6.28757533E+00  7.38267026E+00
  3    3    2      O    8   --   1.11582895E+02  9.52200359E+00  3.43309445E-01  7.48234387E+00
  4    4    2      O    8   --   1.11582895E+02  9.52200359E+00  3.43309444E-01  7.48234387E+00
  5    5    3      O    8   --   9.44130981E+01  9.46643501E+00  3.81465549E-01  7.41814197E+00
  6    6    4      O    8   --   9.17723372E+01  9.38016597E+00 -9.54888637E-02  7.40446685E+00
  7    7    4      O    8   --   9.17723372E+01  9.38016597E+00 -9.54888648E-02  7.40446685E+00
  8    8    3      O    8   --   9.44130981E+01  9.46643501E+00  3.81465551E-01  7.41814197E+00
  9    9    3      O    8   --   9.44183938E+01  9.45122688E+00  4.04375065E-01  7.41806522E+00
  10   10   4      O    8   --   9.17894749E+01  9.37619501E+00  9.94091182E-01  7.40462909E+00
  11   11   4      O    8   --   9.17894749E+01  9.37619501E+00  9.94091181E-01  7.40462909E+00
  12   12   3      O    8   --   9.44183938E+01  9.45122688E+00  4.04375065E-01  7.41806522E+00
  13   13   5      O    8   --   1.08947208E+02  9.66471863E+00 -2.39632383E+00  7.63074541E+00
  14   14   5      O    8   --   1.08947208E+02  9.66471863E+00 -2.39632384E+00  7.63074541E+00
  15   15   6      O    8   --   1.09054868E+02  9.63655111E+00 -4.84199032E+00  7.63300135E+00
  16   16   6      O    8   --   1.09054868E+02  9.63655111E+00 -4.84199033E+00  7.63300135E+00
  17   17   6      O    8   --   1.09088962E+02  9.63434546E+00 -4.44581170E+00  7.63300358E+00
  18   18   5      O    8   --   1.08976928E+02  9.64844693E+00 -2.12836936E+00  7.63073653E+00
  19   19   5      O    8   --   1.08976928E+02  9.64844693E+00 -2.12836938E+00  7.63073653E+00
  20   20   6      O    8   --   1.09088962E+02  9.63434546E+00 -4.44581173E+00  7.63300358E+00
  21   21   1      O    8   --   1.10011506E+02  9.40525938E+00  6.18997559E+00  7.38263537E+00
  22   22   2      O    8   --   1.11595658E+02  9.52076157E+00  4.02641199E-01  7.48229371E+00
  23   23   2      O    8   --   1.11595658E+02  9.52076157E+00  4.02641195E-01  7.48229371E+00
  24   24   1      O    8   --   1.10011506E+02  9.40525938E+00  6.18997562E+00  7.38263537E+00
  25   25   7      Si   14  --   1.95211988E+01  1.04437412E+01 -3.99869093E-01  7.48247295E-01
  26   26   7      Si   14  --   1.95211988E+01  1.04437412E+01 -3.99869093E-01  7.48247295E-01
  27   27   8      Si   14  --   1.95058130E+01  1.06462250E+01 -3.40253286E-01  7.50910579E-01
  28   28   8      Si   14  --   1.95058130E+01  1.06462250E+01 -3.40253286E-01  7.50910579E-01
  29   29   8      Si   14  --   1.95038550E+01  1.06565688E+01 -4.13521949E-01  7.50834816E-01
  30   30   8      Si   14  --   1.95038550E+01  1.06565688E+01 -4.13521949E-01  7.50834816E-01
  31   31   7      Si   14  --   1.95228402E+01  1.04225786E+01 -3.80942945E-01  7.48369624E-01
  32   32   7      Si   14  --   1.95228402E+01  1.04225786E+01 -3.80942945E-01  7.48369624E-01
  33   33   9      Sn   50  --   6.75699846E+01  4.74789529E+01 -7.93096776E-02  1.13514827E+01
  34   34   9      Sn   50  --   6.75699846E+01  4.74789529E+01 -7.93096775E-02  1.13514827E+01
  35   35   10     Pb   82  --   9.45695611E+01  1.54825977E+02  5.18447680E-01  1.37474213E+01
  36   36   10     Pb   82  --   9.45695611E+01  1.54825977E+02  5.18447678E-01  1.37474213E+01
------------------------------------------------------------------------------------------------
  Sum                            2.98366724E+03  7.17182443E+02 -1.54738045E-09  2.35999999E+02
```

critic2 took 4.8 s, reading the grids included, with 16 threads (AMD EPYC).

The basins hold 236.000 of the cell's 236 valence electrons, and fill 442.13 of its 442.13 Å³. An atom's charge is the valence count that the calculation gives it, less the electrons N in its basin. Its radius is that of a sphere of the basin's volume.

| Site | Atoms | Fractional position | Valence | N | Charge (e) | Volume (Å³) | Radius (Å) |
| --- | --- | --- | --- | --- | --- | --- | --- |
| Si1 | 4 | 0.406 0.837 0.200 | 4 | 0.748 | +3.252 | 2.89 | 0.88 |
| Si2 | 4 | 0.903 0.670 0.202 | 4 | 0.751 | +3.249 | 2.89 | 0.88 |
| Sn | 2 | 0.250 0.137 0.000 | 14 | 11.351 | +2.649 | 10.01 | 1.34 |
| Pb | 2 | 0.250 0.633 0.500 | 16 | 13.747 | +2.253 | 14.01 | 1.50 |
| O1 | 4 | 0.911 0.496 0.159 | 6 | 7.383 | -1.383 | 16.30 | 1.57 |
| O2 | 4 | 0.403 0.006 0.147 | 6 | 7.482 | -1.482 | 16.54 | 1.58 |
| O3 | 4 | 0.575 0.173 0.880 | 6 | 7.418 | -1.418 | 13.99 | 1.49 |
| O4 | 4 | 0.907 0.684 0.381 | 6 | 7.405 | -1.405 | 13.60 | 1.48 |
| O5 | 4 | 0.847 0.750 0.859 | 6 | 7.631 | -1.631 | 16.15 | 1.57 |
| O6 | 4 | 0.345 0.752 0.853 | 6 | 7.633 | -1.633 | 16.16 | 1.57 |

For an error bar the charges were found again in r²SCAN with lighter settings: 500 eV, a 2×2×2 mesh, a grid of 64×108×120 points and no rVV10.

```
* Integrated atomic properties
# Integrable properties 1 to 4
# Id   cp   ncp   Name  Z   mult     Volume            Pop             Lap          electrons
  1    1    1      O    8   --   1.09434955E+02  9.32853125E+00 -6.35960346E-01  7.37705797E+00
  2    2    1      O    8   --   1.09434955E+02  9.32853125E+00 -6.35960346E-01  7.37705797E+00
  3    3    2      O    8   --   1.10859411E+02  9.43334262E+00  2.40378315E-01  7.47693385E+00
  4    4    2      O    8   --   1.10859411E+02  9.43334262E+00  2.40378314E-01  7.47693385E+00
  5    5    3      O    8   --   9.45946852E+01  9.37673045E+00 -3.15971905E-02  7.41641484E+00
  6    6    4      O    8   --   9.19651237E+01  9.49765017E+00 -2.98811871E-01  7.40301432E+00
  7    7    4      O    8   --   9.19651237E+01  9.49765017E+00 -2.98811871E-01  7.40301432E+00
  8    8    3      O    8   --   9.45946852E+01  9.37673045E+00 -3.15971905E-02  7.41641484E+00
  9    9    3      O    8   --   9.46049134E+01  9.37589877E+00  1.28478494E-01  7.41661147E+00
  10   10   4      O    8   --   9.19809926E+01  9.47113393E+00 -9.47064807E-02  7.40319279E+00
  11   11   4      O    8   --   9.19809926E+01  9.47113393E+00 -9.47064807E-02  7.40319279E+00
  12   12   3      O    8   --   9.46049134E+01  9.37589877E+00  1.28478494E-01  7.41661147E+00
  13   13   5      O    8   --   1.08930279E+02  9.84892645E+00  2.72252299E-01  7.62654762E+00
  14   14   5      O    8   --   1.08930279E+02  9.84892645E+00  2.72252299E-01  7.62654762E+00
  15   15   6      O    8   --   1.09068988E+02  9.64921624E+00  6.65250036E-01  7.62892810E+00
  16   16   6      O    8   --   1.09068988E+02  9.64921624E+00  6.65250036E-01  7.62892810E+00
  17   17   6      O    8   --   1.09099559E+02  9.68052173E+00  5.67923783E-01  7.62891434E+00
  18   18   5      O    8   --   1.08958778E+02  9.90387240E+00  3.96330557E-01  7.62650989E+00
  19   19   5      O    8   --   1.08958778E+02  9.90387240E+00  3.96330557E-01  7.62650989E+00
  20   20   6      O    8   --   1.09099559E+02  9.68052173E+00  5.67923784E-01  7.62891434E+00
  21   21   1      O    8   --   1.09460729E+02  9.32816722E+00 -5.36035248E-01  7.37705187E+00
  22   22   2      O    8   --   1.10873425E+02  9.43164272E+00  1.34318859E-01  7.47686469E+00
  23   23   2      O    8   --   1.10873425E+02  9.43164272E+00  1.34318859E-01  7.47686469E+00
  24   24   1      O    8   --   1.09460729E+02  9.32816722E+00 -5.36035249E-01  7.37705187E+00
  25   25   7      Si   14  --   1.97554690E+01  1.10283870E+01 -4.66909241E-01  7.57855815E-01
  26   26   7      Si   14  --   1.97554690E+01  1.10283870E+01 -4.66909241E-01  7.57855815E-01
  27   27   8      Si   14  --   1.97490889E+01  1.05641858E+01  1.82900573E-01  7.61421916E-01
  28   28   8      Si   14  --   1.97490889E+01  1.05641858E+01  1.82900573E-01  7.61421916E-01
  29   29   8      Si   14  --   1.97455710E+01  1.06017665E+01  1.48031005E-01  7.61282853E-01
  30   30   8      Si   14  --   1.97455710E+01  1.06017665E+01  1.48031005E-01  7.61282853E-01
  31   31   7      Si   14  --   1.97535942E+01  1.10208362E+01 -5.17879460E-01  7.57722913E-01
  32   32   7      Si   14  --   1.97535942E+01  1.10208362E+01 -5.17879460E-01  7.57722913E-01
  33   33   9      Sn   50  --   6.80237113E+01  5.01886362E+01  2.42447874E-02  1.13546587E+01
  34   34   9      Sn   50  --   6.80237113E+01  5.01886362E+01  2.42447874E-02  1.13546587E+01
  35   35   10     Pb   82  --   9.49743486E+01  8.31300469E+01 -1.78208872E-01  1.37490237E+01
  36   36   10     Pb   82  --   9.49743486E+01  8.31300469E+01 -1.78208872E-01  1.37490237E+01
------------------------------------------------------------------------------------------------
  Sum                            2.98366724E+03  5.81718985E+02 -1.40349843E-10  2.36000015E+02
```

critic2 took 2.5 s, reading the grids included, with 16 threads (Intel(R) Xeon(R) Processor).

Then they were found with those settings in the hybrid HSE06.

```
       N       E                     dE             d eps       ncg     rms          rms(c)
DAV:   1    -0.320179138584E+03   -0.32018E+03   -0.52364E+00  3144   0.416E+01    0.281E+00
DAV:   2    -0.320306721128E+03   -0.12758E+00   -0.15970E+00  3994   0.115E+01    0.300E+00
DAV:   3    -0.320273380679E+03    0.33340E-01   -0.11794E-01  3178   0.621E+00    0.233E+00
DAV:   4    -0.320262038451E+03    0.11342E-01   -0.67620E-02  3366   0.346E+00    0.195E+00
DAV:   5    -0.320260261999E+03    0.17765E-02   -0.33222E-02  3016   0.202E+00    0.158E+00
DAV:   6    -0.320259345717E+03    0.91628E-03   -0.95664E-03  2024   0.117E+00    0.121E+00
DAV:   7    -0.320258710833E+03    0.63488E-03   -0.22501E-03  1404   0.741E-01    0.935E-01
DAV:   8    -0.320258403421E+03    0.30741E-03   -0.11690E-03  1210   0.598E-01    0.713E-01
DAV:   9    -0.320258266154E+03    0.13727E-03   -0.80640E-04  1132   0.539E-01    0.546E-01
DAV:  10    -0.320258222284E+03    0.43870E-04   -0.69195E-04  1098   0.508E-01    0.419E-01
DAV:  11    -0.320258228265E+03   -0.59811E-05   -0.62777E-04  1072   0.479E-01    0.324E-01
DAV:  12    -0.320258257497E+03   -0.29231E-04   -0.56011E-04  1068   0.462E-01    0.252E-01
DAV:  13    -0.320258296164E+03   -0.38667E-04   -0.50345E-04  1056   0.433E-01    0.198E-01
DAV:  14    -0.320258336890E+03   -0.40726E-04   -0.44877E-04  1050   0.412E-01
   1 F= -.32025834E+03 E0= -.32025834E+03  d E =-.533133E-45
```

```
* Integrated atomic properties
# Integrable properties 1 to 4
# Id   cp   ncp   Name  Z   mult     Volume            Pop             Lap          electrons
  1    1    1      O    8   --   1.09808923E+02  9.33224475E+00 -6.15363512E-01  7.38065118E+00
  2    2    1      O    8   --   1.09808958E+02  9.33224485E+00 -6.15370096E-01  7.38065195E+00
  3    3    2      O    8   --   1.10861303E+02  9.43177319E+00  2.45419596E-01  7.47544246E+00
  4    4    2      O    8   --   1.10861157E+02  9.43177036E+00  2.45426560E-01  7.47543844E+00
  5    5    3      O    8   --   9.48224143E+01  9.38133412E+00 -4.08274387E-02  7.42091944E+00
  6    6    4      O    8   --   9.22657625E+01  9.50223179E+00 -3.00007892E-01  7.40758248E+00
  7    7    4      O    8   --   9.22658434E+01  9.50223394E+00 -3.00010210E-01  7.40758593E+00
  8    8    3      O    8   --   9.48223056E+01  9.38133108E+00 -4.08372362E-02  7.42091568E+00
  9    9    3      O    8   --   9.48321932E+01  9.38050639E+00  1.19700186E-01  7.42110753E+00
  10   10   4      O    8   --   9.22811553E+01  9.47573335E+00 -9.42086319E-02  7.40775708E+00
  11   11   4      O    8   --   9.22810786E+01  9.47573097E+00 -9.42107909E-02  7.40775367E+00
  12   12   3      O    8   --   9.48323144E+01  9.38051024E+00  1.19711097E-01  7.42111192E+00
  13   13   5      O    8   --   1.08861494E+02  9.84204279E+00  2.39841056E-01  7.62011786E+00
  14   14   5      O    8   --   1.08861540E+02  9.84204168E+00  2.39866769E-01  7.62011810E+00
  15   15   6      O    8   --   1.08996418E+02  9.64212114E+00  6.49951072E-01  7.62221438E+00
  16   16   6      O    8   --   1.08996426E+02  9.64211985E+00  6.49949061E-01  7.62221448E+00
  17   17   6      O    8   --   1.09028026E+02  9.67341394E+00  5.59474751E-01  7.62220720E+00
  18   18   5      O    8   --   1.08890670E+02  9.89696418E+00  3.64272882E-01  7.62008319E+00
  19   19   5      O    8   --   1.08890629E+02  9.89696482E+00  3.64251943E-01  7.62008275E+00
  20   20   6      O    8   --   1.09028036E+02  9.67341262E+00  5.59473961E-01  7.62220721E+00
  21   21   1      O    8   --   1.09835024E+02  9.33187413E+00 -5.14098113E-01  7.38063168E+00
  22   22   2      O    8   --   1.10876299E+02  9.43006624E+00  1.37867088E-01  7.47538188E+00
  23   23   2      O    8   --   1.10876148E+02  9.43006321E+00  1.37871865E-01  7.47537768E+00
  24   24   1      O    8   --   1.09834998E+02  9.33187411E+00 -5.14094209E-01  7.38063111E+00
  25   25   7      Si   14  --   1.99746184E+01  1.10445458E+01 -4.47943090E-01  7.73372269E-01
  26   26   7      Si   14  --   1.99746185E+01  1.10445463E+01 -4.47945084E-01  7.73372631E-01
  27   27   8      Si   14  --   1.99610336E+01  1.05800387E+01  1.87937782E-01  7.76641059E-01
  28   28   8      Si   14  --   1.99610271E+01  1.05800380E+01  1.87937812E-01  7.76640511E-01
  29   29   8      Si   14  --   1.99577462E+01  1.06176390E+01  1.54309002E-01  7.76515712E-01
  30   30   8      Si   14  --   1.99577507E+01  1.06176394E+01  1.54309179E-01  7.76516041E-01
  31   31   7      Si   14  --   1.99727878E+01  1.10370000E+01 -5.00949888E-01  7.73243136E-01
  32   32   7      Si   14  --   1.99727884E+01  1.10369997E+01 -5.00947898E-01  7.73242885E-01
  33   33   9      Sn   50  --   6.77206802E+01  5.01774758E+01  1.38688256E-02  1.13435057E+01
  34   34   9      Sn   50  --   6.77214396E+01  5.01775896E+01  1.38764805E-02  1.13435306E+01
  35   35   10     Pb   82  --   9.28868228E+01  8.30821781E+01 -1.59250829E-01  1.37026250E+01
  36   36   10     Pb   82  --   9.28868118E+01  8.30821656E+01 -1.59252048E-01  1.37026247E+01
------------------------------------------------------------------------------------------------
  Sum                            2.98366724E+03  5.81718460E+02 -1.27250793E-10  2.36000015E+02
```

The error bar is the root of the sum of the squares of the two changes in each element's mean. It covers the settings and the choice between these two functionals, and not the choice of how to divide space.

| Element | First run (e) | Lighter settings (e) | HSE06 (e) | ± |
| --- | --- | --- | --- | --- |
| Si | +3.250 | +3.240 | +3.225 | 0.018 |
| Sn | +2.649 | +2.645 | +2.656 | 0.012 |
| Pb | +2.253 | +2.251 | +2.297 | 0.046 |
| O | -1.492 | -1.488 | -1.488 | 0.004 |

Hirshfeld's rule divides space otherwise. It shares the density at each point among the atoms in proportion to their free, neutral densities, and usually gives smaller charges. Here it was applied to the smooth valence density of the first run.

```
* Integrated atomic properties
# Integrable properties 1 to 4
# Id   cp   ncp   Name  Z   mult     Volume            Pop             Lap          electrons
  1    1    1      O    8   --   6.21466982E+01  8.33320161E+00 -2.50187730E+00  6.29016891E+00
  2    2    1      O    8   --   6.21466982E+01  8.33320161E+00 -2.50187730E+00  6.29016891E+00
  3    3    2      O    8   --   6.08880776E+01  8.35817377E+00 -2.65198142E+00  6.30411512E+00
  4    4    2      O    8   --   6.08880776E+01  8.35817377E+00 -2.65198142E+00  6.30411512E+00
  5    5    3      O    8   --   5.52282373E+01  8.32847468E+00 -2.76306463E+00  6.26837546E+00
  6    6    4      O    8   --   5.42275454E+01  8.25061414E+00 -2.74767161E+00  6.26254466E+00
  7    7    4      O    8   --   5.42275454E+01  8.25061414E+00 -2.74767161E+00  6.26254466E+00
  8    8    3      O    8   --   5.52282373E+01  8.32847468E+00 -2.76306463E+00  6.26837546E+00
  9    9    3      O    8   --   5.52324418E+01  8.31336343E+00 -2.76115460E+00  6.26839660E+00
  10   10   4      O    8   --   5.42344413E+01  8.24652413E+00 -2.74679222E+00  6.26259179E+00
  11   11   4      O    8   --   5.42344413E+01  8.24652413E+00 -2.74679222E+00  6.26259179E+00
  12   12   3      O    8   --   5.52324418E+01  8.31336343E+00 -2.76115460E+00  6.26839660E+00
  13   13   5      O    8   --   5.90910052E+01  8.29713957E+00 -2.97134119E+00  6.24337057E+00
  14   14   5      O    8   --   5.90910052E+01  8.29713957E+00 -2.97134119E+00  6.24337057E+00
  15   15   6      O    8   --   5.91133743E+01  8.26811564E+00 -2.97358870E+00  6.24445833E+00
  16   16   6      O    8   --   5.91133743E+01  8.26811564E+00 -2.97358870E+00  6.24445833E+00
  17   17   6      O    8   --   5.91274466E+01  8.26590443E+00 -2.97274846E+00  6.24445810E+00
  18   18   5      O    8   --   5.91021966E+01  8.28083751E+00 -2.96822629E+00  6.24333299E+00
  19   19   5      O    8   --   5.91021966E+01  8.28083751E+00 -2.96822629E+00  6.24333299E+00
  20   20   6      O    8   --   5.91274466E+01  8.26590443E+00 -2.97274846E+00  6.24445810E+00
  21   21   1      O    8   --   6.21568163E+01  8.32742771E+00 -2.50113166E+00  6.29016764E+00
  22   22   2      O    8   --   6.08980088E+01  8.35699339E+00 -2.65160801E+00  6.30413008E+00
  23   23   2      O    8   --   6.08980088E+01  8.35699339E+00 -2.65160801E+00  6.30413008E+00
  24   24   1      O    8   --   6.21568163E+01  8.32742771E+00 -2.50113166E+00  6.29016764E+00
  25   25   7      Si   14  --   1.19675520E+02  1.32139012E+01  5.98567762E+00  3.55819142E+00
  26   26   7      Si   14  --   1.19675520E+02  1.32139012E+01  5.98567762E+00  3.55819142E+00
  27   27   8      Si   14  --   1.19063841E+02  1.34215213E+01  5.98629804E+00  3.56595981E+00
  28   28   8      Si   14  --   1.19063841E+02  1.34215213E+01  5.98629804E+00  3.56595981E+00
  29   29   8      Si   14  --   1.19058754E+02  1.34319849E+01  5.98741447E+00  3.56600602E+00
  30   30   8      Si   14  --   1.19058754E+02  1.34319849E+01  5.98741447E+00  3.56600602E+00
  31   31   7      Si   14  --   1.19668378E+02  1.31926599E+01  5.98662328E+00  3.55823493E+00
  32   32   7      Si   14  --   1.19668378E+02  1.31926599E+01  5.98662328E+00  3.55823493E+00
  33   33   9      Sn   50  --   1.47981295E+02  4.93909744E+01  5.07034120E+00  1.32749591E+01
  34   34   9      Sn   50  --   1.47981295E+02  4.93909744E+01  5.07034120E+00  1.32749591E+01
  35   35   10     Pb   82  --   1.64939544E+02  1.56313410E+02  4.19483147E+00  1.52505381E+01
  36   36   10     Pb   82  --   1.64939544E+02  1.56313410E+02  4.19483146E+00  1.52505381E+01
------------------------------------------------------------------------------------------------
  Sum                            2.98366724E+03  7.17182443E+02 -6.30602059E-09  2.35999999E+02
```

critic2 took 13.6 s, reading the grids included, with 16 threads (AMD EPYC).

| Element | Valence | Mean N | Hirshfeld charge (e) | Bader charge (e) |
| --- | --- | --- | --- | --- |
| Si | 4 | 3.562 | +0.438 | +3.250 |
| Sn | 14 | 13.275 | +0.725 | +2.649 |
| Pb | 16 | 15.251 | +0.749 | +2.253 |
| O | 6 | 6.269 | -0.269 | -1.492 |

The nominal charges are oxidation states that were assumed with the composition, and not calculated, so they need not be this structure's. Against them the mean Bader charges are Si +3.25 for +4 (81%), Sn +2.65 for +4 (66%), Pb +2.25 for +4 (56%) and O -1.49 for -2 (75%).

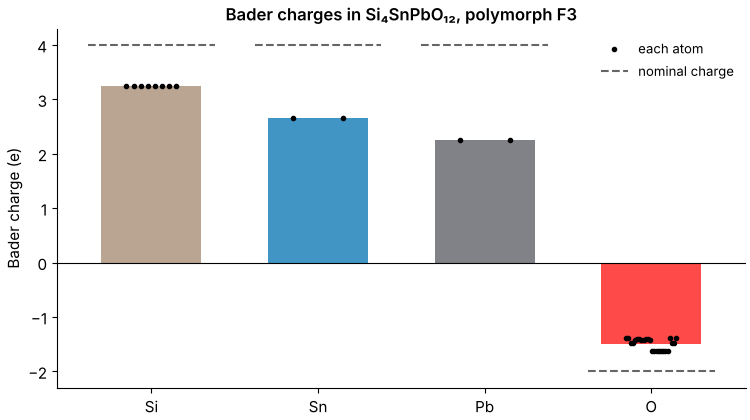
Ordering F3-2 (P21212). The Bader charge of each atom (dots) and each element's mean (bars), with the assumed nominal charges (dashed).

Neighbours are pairs with no third atom in the sphere that they span, and within 1.2 times either atom's nearest distance, with each distance scaled by the two covalent radii. A contact with under a fifth of the density of the densest one between the same elements is left out, as is one whose line dips twice. Along each pair's straight line the density of all electrons was interpolated, and its least value found. That lies close to the bond critical point of an unbent bond. It is low where closed shells touch, and higher where electrons are shared. Its place divides the distance into two radii.

| Pair | Distance (Å) | In the cell | Least density (e/Å³) | First radius (Å) | Second radius (Å) |
| --- | --- | --- | --- | --- | --- |
| Si1–O2 | 1.597 | 4 | 1.142 | 0.67 | 0.93 |
| Si2–O1 | 1.608 | 4 | 1.118 | 0.68 | 0.93 |
| Si2–O5 | 1.611 | 4 | 1.086 | 0.68 | 0.93 |
| Si1–O6 | 1.615 | 4 | 1.071 | 0.68 | 0.94 |
| Si2–O6 | 1.615 | 4 | 1.071 | 0.68 | 0.94 |
| Si1–O5 | 1.623 | 4 | 1.052 | 0.68 | 0.94 |
| Si2–O4 | 1.662 | 4 | 0.976 | 0.68 | 0.98 |
| Si1–O3 | 1.665 | 4 | 0.972 | 0.68 | 0.98 |
| Sn–O2 | 1.970 | 4 | 0.809 | 1.00 | 0.97 |
| Sn–O3 | 2.086 | 4 | 0.631 | 1.06 | 1.02 |
| Sn–O4 | 2.125 | 4 | 0.574 | 1.08 | 1.04 |
| Pb–O1 | 2.059 | 4 | 0.779 | 1.11 | 0.95 |
| Pb–O4 | 2.185 | 4 | 0.595 | 1.16 | 1.03 |
| Pb–O3 | 2.268 | 4 | 0.497 | 1.20 | 1.07 |

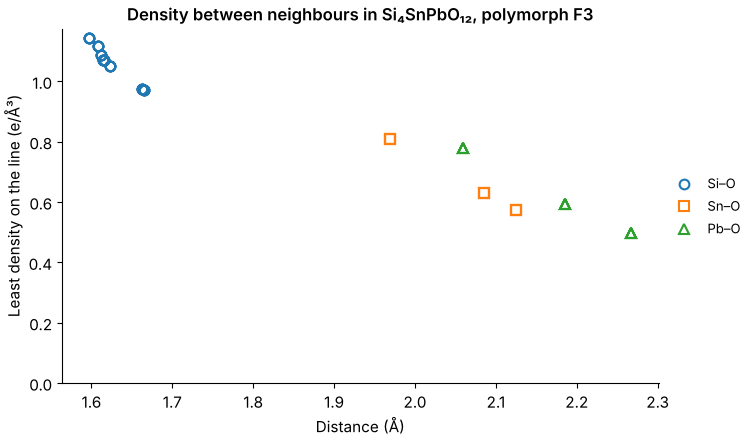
Ordering F3-2 (P21212). The least electron density on the straight line between each pair of neighbours, against their distance.

This is the density in e/Å³ along the densest contact of each pair of elements, against the share of the way from the first atom to the second.

| Share | Si–O, 1.60 Å | Sn–O, 1.97 Å | Pb–O, 2.06 Å |
| --- | --- | --- | --- |
| 0.15 | 36.7 | 35.4 | 66.5 |
| 0.20 | 15.5 | 23 | 24.2 |
| 0.25 | 6.22 | 13.3 | 12.9 |
| 0.30 | 2.68 | 6.55 | 6.68 |
| 0.35 | 1.48 | 3.13 | 3.39 |
| 0.40 | 1.16 | 1.62 | 1.81 |
| 0.45 | 1.19 | 1 | 1.1 |
| 0.50 | 1.38 | 0.816 | 0.825 |
| 0.55 | 1.69 | 0.856 | 0.786 |
| 0.60 | 2.15 | 1.07 | 0.923 |
| 0.65 | 2.77 | 1.48 | 1.25 |
| 0.70 | 3.63 | 2.14 | 1.83 |
| 0.75 | 4.72 | 3.14 | 2.75 |
| 0.80 | 6.01 | 4.53 | 4.1 |
| 0.85 | 8.34 | 6.29 | 5.82 |

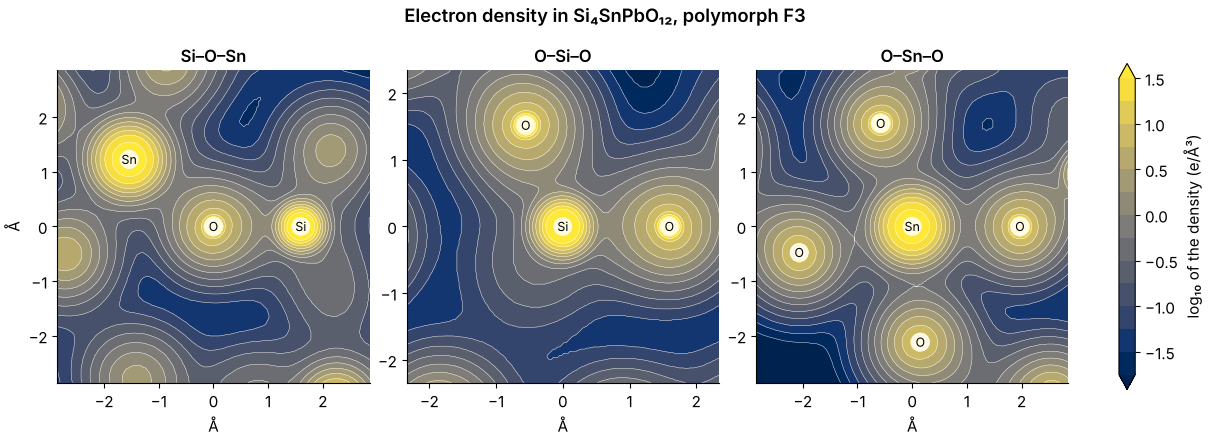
Ordering F3-2 (P21212). The density of all electrons in planes through Si–O–Sn, O–Si–O and O–Sn–O, with contours a quarter of a decade apart. Atoms within 0.35 Å of a plane are labelled.

The electron localisation function, ELF, is near 1 where electrons pair, 0.5 in a uniform gas, and near 0 between closed shells. It was found from the smooth valence orbitals on a grid of 32×54×56 points, so it is only qualitative near a nucleus, and means nothing inside the cores. These are its values along the same lines.

| Share | Si–O | Sn–O | Pb–O |
| --- | --- | --- | --- |
| 0.25 | 0.35 | 0.03 | 0.20 |
| 0.30 | 0.55 | 0.09 | 0.14 |
| 0.35 | 0.70 | 0.16 | 0.20 |
| 0.40 | 0.78 | 0.22 | 0.29 |
| 0.45 | 0.82 | 0.25 | 0.33 |
| 0.50 | 0.84 | 0.29 | 0.32 |
| 0.55 | 0.86 | 0.43 | 0.36 |
| 0.60 | 0.85 | 0.64 | 0.51 |
| 0.65 | 0.84 | 0.78 | 0.70 |
| 0.70 | 0.81 | 0.82 | 0.79 |
| 0.75 | 0.73 | 0.80 | 0.78 |

| Pair | Mean ELF where the density is least |
| --- | --- |
| Si–O | 0.80 |
| Sn–O | 0.28 |
| Pb–O | 0.28 |

Only the outer shell of Si counts in this ELF, which raises it beside that element even where a bond is ionic. A high value there doesn't show covalent bonding.

Its maxima above 0.6 that lie over 0.45 Å from every nucleus mark bonding pairs, lone pairs, or the closed outer shell of an anion or a cation. One this close to a heavy atom can lie inside its core. In a void with almost no density the function is unreliable. Those over 0.5 Å beyond the nearest atom's covalent radius aren't listed. This is the highest beside each site.

| Nearest site | ELF | Fractional position | Distance (Å) | Next nearest | Its distance (Å) |
| --- | --- | --- | --- | --- | --- |
| O4 | 0.88 | 0.156 0.370 0.911 | 0.65 | Si2 | 1.99 |
| O3 | 0.88 | 0.656 0.130 0.911 | 0.65 | Si1 | 2.00 |
| O1 | 0.88 | 0.000 0.463 0.179 | 0.59 | Si2 | 1.94 |
| O2 | 0.88 | 0.000 0.037 0.839 | 0.60 | Si1 | 1.90 |
| O5 | 0.87 | 0.844 0.759 0.929 | 0.65 | Si1 | 1.92 |
| O6 | 0.87 | 0.812 0.278 0.589 | 0.62 | Si1 | 1.86 |

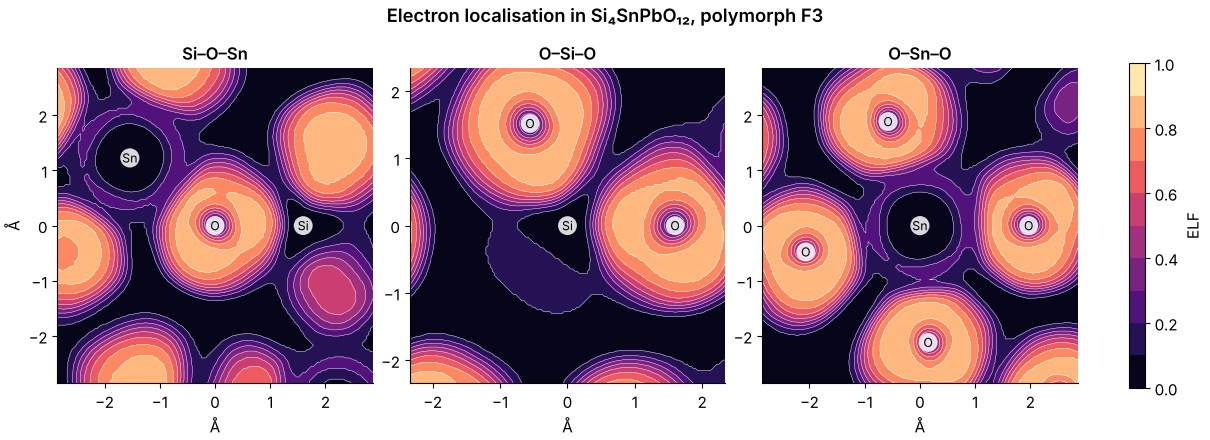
Ordering F3-2 (P21212). The electron localisation function of the valence electrons in planes through Si–O–Sn, O–Si–O and O–Sn–O. Atoms within 0.35 Å of a plane are labelled, and values inside their cores mean nothing. Any specks or ragged edges where the density is low are numerical noise.

VASP averages an electron's electrostatic energy in the smooth density over a small sphere round each nucleus. Between atoms of one element, a lower energy tends to bind the core electrons more tightly. It isn't a core level, which also feels exchange and correlation, and the true shape of the atom's own shells inside its sphere. So calculated core levels can split by more or less. These are VASP's values in eV, with the atoms in order of atomic number.

```
 average (electrostatic) potential at core
       1-119.6648       2-119.6648       3-119.4540       4-119.4540       5-120.2499
       6-120.3754       7-120.3754       8-120.2499       9-120.2492      10-120.3745
      11-120.3745      12-120.2492      13-119.9646      14-119.9646      15-119.9451
      16-119.9451      17-119.9457      18-119.9657      19-119.9657      20-119.9457
      21-119.6649      22-119.4534      23-119.4534      24-119.6649      25 -87.9483
      26 -87.9483      27 -87.9889      28 -87.9889      29 -87.9880      30 -87.9880
      31 -87.9475      32 -87.9475      33 -82.0717      34 -82.0717      35 -57.2755
      36 -57.2755
```

| Site | Energy at the core (eV) | Below the element's mean (eV) | Madelung potential of the Bader charges (V) | Of the nominal charges (V) |
| --- | --- | --- | --- | --- |
| Si1 | -87.948 | -0.02 | -38.72 | -49.00 |
| Si2 | -87.988 | +0.02 | -38.48 | -48.91 |
| Sn | -82.072 | 0.00 | -28.07 | -40.92 |
| Pb | -57.276 | 0.00 | -23.31 | -38.11 |
| O1 | -119.665 | -0.28 | +18.83 | +26.70 |
| O2 | -119.454 | -0.49 | +20.63 | +27.14 |
| O3 | -120.250 | +0.31 | +19.72 | +28.03 |
| O4 | -120.375 | +0.43 | +19.70 | +28.31 |
| O5 | -119.965 | +0.02 | +24.75 | +29.49 |
| O6 | -119.945 | 0.00 | +24.80 | +29.57 |

The Madelung potentials are Ewald sums over point charges at the other nuclei. A higher one binds electrons more tightly, but it leaves out the atom's own charge and the shapes of its neighbours, so it need not follow small shifts. Their energy, E = ½ Σ qV, is -28.19 eV per atom with the Bader charges and -49.34 with the nominal ones.

### Ordering F3-1 (P2/c)

The cell has 36 atoms, and these vectors in Å, which fix the axes x, y and z and all fractional coordinates: a₁ = (0.0263, 0.0000, -5.3264); a₂ = (0.0000, -8.9455, 0.0000); a₃ = (-9.2736, 0.0000, -0.0063). The density is that of r²SCAN+rVV10 in VASP at 600 eV, on a 3×2×2 mesh of k-points, and is tabulated on a grid of 80×128×144 points.

```
       N       E                     dE             d eps       ncg     rms          rms(c)
DAV:   1    -0.456298453223E+03   -0.45630E+03   -0.72680E+00  4608   0.238E+01    0.580E+00
DAV:   2    -0.456265409023E+03    0.33044E-01   -0.85055E-01  4848   0.909E+00    0.473E+00
DAV:   3    -0.456264131426E+03    0.12776E-02   -0.42552E-01  4864   0.635E+00    0.106E+00
DAV:   4    -0.456244438552E+03    0.19693E-01   -0.11407E-01  4864   0.396E+00    0.800E-01
DAV:   5    -0.456245923031E+03   -0.14845E-02   -0.87209E-03  4856   0.119E+00    0.540E-01
DAV:   6    -0.456244988081E+03    0.93495E-03   -0.30414E-03  4864   0.479E-01    0.128E-01
DAV:   7    -0.456245010069E+03   -0.21988E-04   -0.47396E-04  4720   0.151E-01    0.338E-02
DAV:   8    -0.456245011029E+03   -0.96003E-06   -0.26493E-05  2368   0.652E-02
   1 F= -.45624501E+03 E0= -.45624501E+03  d E =-.817231E-54
```

This is critic2's table, with the atoms in order of atomic number. Volumes are in bohr³, each of 0.14818 Å³. The last column has the valence electrons in each basin, and the columns cp, ncp and mult, which label the sites, aren't used. Nor are Pop and Lap, the sums of the whole density and its Laplacian, which the cusps spoil.

```
* Integrated atomic properties
# Integrable properties 1 to 4
# Id   cp   ncp   Name  Z   mult     Volume            Pop             Lap          electrons
  1    1    1      O    8   --   1.08253042E+02  9.37526759E+00  1.56950488E-01  7.38427877E+00
  2    2    2      O    8   --   1.10471080E+02  9.48411738E+00 -4.89216044E-01  7.47557753E+00
  3    3    1      O    8   --   1.08253042E+02  9.37526759E+00  1.56950488E-01  7.38427877E+00
  4    4    2      O    8   --   1.10471080E+02  9.48411738E+00 -4.89216045E-01  7.47557753E+00
  5    5    3      O    8   --   9.36943310E+01  9.35090368E+00  4.15543701E-02  7.35916350E+00
  6    6    4      O    8   --   9.34879759E+01  9.47012704E+00  2.37011298E-02  7.46115400E+00
  7    7    3      O    8   --   9.36943310E+01  9.35090368E+00  4.15543698E-02  7.35916350E+00
  8    8    4      O    8   --   9.34879759E+01  9.47012704E+00  2.37011296E-02  7.46115400E+00
  9    9    4      O    8   --   9.34879759E+01  9.47012704E+00  2.37011297E-02  7.46115400E+00
  10   10   3      O    8   --   9.36943310E+01  9.35090368E+00  4.15543702E-02  7.35916350E+00
  11   11   4      O    8   --   9.34879759E+01  9.47012704E+00  2.37011291E-02  7.46115400E+00
  12   12   3      O    8   --   9.36943310E+01  9.35090368E+00  4.15543701E-02  7.35916350E+00
  13   13   5      O    8   --   1.10604896E+02  9.62330802E+00  2.79310971E-01  7.63334135E+00
  14   14   6      O    8   --   1.08552127E+02  9.61917045E+00 -7.83629994E-01  7.63050036E+00
  15   15   5      O    8   --   1.10604896E+02  9.62330802E+00  2.79310970E-01  7.63334135E+00
  16   16   6      O    8   --   1.08552127E+02  9.61917045E+00 -7.83629994E-01  7.63050036E+00
  17   17   5      O    8   --   1.10604896E+02  9.62330802E+00  2.79310970E-01  7.63334135E+00
  18   18   6      O    8   --   1.08552127E+02  9.61917045E+00 -7.83629994E-01  7.63050036E+00
  19   19   5      O    8   --   1.10604896E+02  9.62330802E+00  2.79310971E-01  7.63334135E+00
  20   20   6      O    8   --   1.08552127E+02  9.61917045E+00 -7.83629995E-01  7.63050036E+00
  21   21   2      O    8   --   1.10471080E+02  9.48411738E+00 -4.89216043E-01  7.47557753E+00
  22   22   1      O    8   --   1.08253042E+02  9.37526759E+00  1.56950489E-01  7.38427877E+00
  23   23   2      O    8   --   1.10471080E+02  9.48411738E+00 -4.89216043E-01  7.47557753E+00
  24   24   1      O    8   --   1.08253042E+02  9.37526759E+00  1.56950488E-01  7.38427877E+00
  25   25   7      Si   14  --   1.95800791E+01  1.04400734E+01  3.07562028E-01  7.53447548E-01
  26   26   8      Si   14  --   1.94873067E+01  1.06943051E+01  4.75321116E-01  7.49906527E-01
  27   27   7      Si   14  --   1.95800791E+01  1.04400734E+01  3.07562028E-01  7.53447548E-01
  28   28   8      Si   14  --   1.94873067E+01  1.06943051E+01  4.75321116E-01  7.49906527E-01
  29   29   8      Si   14  --   1.94873067E+01  1.06943051E+01  4.75321116E-01  7.49906527E-01
  30   30   7      Si   14  --   1.95800791E+01  1.04400734E+01  3.07562028E-01  7.53447548E-01
  31   31   8      Si   14  --   1.94873067E+01  1.06943051E+01  4.75321116E-01  7.49906527E-01
  32   32   7      Si   14  --   1.95800791E+01  1.04400734E+01  3.07562028E-01  7.53447548E-01
  33   33   9      Sn   50  --   6.81640129E+01  6.05592004E+01 -1.26479937E-01  1.13578400E+01
  34   34   9      Sn   50  --   6.81640129E+01  6.05592004E+01 -1.26479937E-01  1.13578400E+01
  35   35   10     Pb   82  --   9.45055966E+01  8.10017636E+01  1.03371810E-01  1.37474223E+01
  36   36   10     Pb   82  --   9.45055966E+01  8.10017636E+01  1.03371810E-01  1.37474223E+01
------------------------------------------------------------------------------------------------
  Sum                            2.98186257E+03  5.95351018E+02 -2.95101887E-10  2.36000003E+02
```

critic2 took 5.0 s, reading the grids included, with 16 threads (AMD EPYC).

The basins hold 236.000 of the cell's 236 valence electrons, and fill 441.87 of its 441.87 Å³. An atom's charge is the valence count that the calculation gives it, less the electrons N in its basin. Its radius is that of a sphere of the basin's volume.

| Site | Atoms | Fractional position | Valence | N | Charge (e) | Volume (Å³) | Radius (Å) |
| --- | --- | --- | --- | --- | --- | --- | --- |
| Si1 | 4 | 0.089 0.417 0.204 | 4 | 0.753 | +3.247 | 2.90 | 0.88 |
| Si2 | 4 | 0.899 0.085 0.698 | 4 | 0.750 | +3.250 | 2.89 | 0.88 |
| Sn | 2 | 0.250 0.611 0.500 | 14 | 11.358 | +2.642 | 10.10 | 1.34 |
| Pb | 2 | 0.250 0.120 0.000 | 16 | 13.747 | +2.253 | 14.00 | 1.50 |
| O1 | 4 | 0.582 0.756 0.161 | 6 | 7.384 | -1.384 | 16.04 | 1.56 |
| O2 | 4 | 0.396 0.744 0.646 | 6 | 7.476 | -1.476 | 16.37 | 1.58 |
| O3 | 4 | 0.908 0.076 0.877 | 6 | 7.359 | -1.359 | 13.88 | 1.49 |
| O4 | 4 | 0.577 0.568 0.383 | 6 | 7.461 | -1.461 | 13.85 | 1.49 |
| O5 | 4 | 0.658 0.504 0.854 | 6 | 7.633 | -1.633 | 16.39 | 1.58 |
| O6 | 4 | 0.348 0.003 0.357 | 6 | 7.630 | -1.630 | 16.09 | 1.57 |

For an error bar the charges were found again in r²SCAN with lighter settings: 500 eV, a 2×2×2 mesh, a grid of 64×108×120 points and no rVV10.

```
* Integrated atomic properties
# Integrable properties 1 to 4
# Id   cp   ncp   Name  Z   mult     Volume            Pop             Lap          electrons
  1    1    1      O    8   --   1.08444167E+02  9.34024070E+00 -1.82143167E+01  7.38196548E+00
  2    2    2      O    8   --   1.10926460E+02  9.39536127E+00  1.81746250E+00  7.47432931E+00
  3    3    1      O    8   --   1.08444167E+02  9.34024070E+00 -1.82143167E+01  7.38196548E+00
  4    4    2      O    8   --   1.10926460E+02  9.39536127E+00  1.81746236E+00  7.47432931E+00
  5    5    3      O    8   --   9.33344622E+01  9.40759893E+00  1.56377975E+00  7.35785207E+00
  6    6    4      O    8   --   9.32628901E+01  9.55707841E+00  6.37019820E-01  7.45914101E+00
  7    7    3      O    8   --   9.33344622E+01  9.40759893E+00  1.56377924E+00  7.35785207E+00
  8    8    4      O    8   --   9.32628901E+01  9.55707841E+00  6.37019778E-01  7.45914101E+00
  9    9    4      O    8   --   9.32628901E+01  9.55707841E+00  6.37019867E-01  7.45914101E+00
  10   10   3      O    8   --   9.33344622E+01  9.40759893E+00  1.56377963E+00  7.35785207E+00
  11   11   4      O    8   --   9.32628901E+01  9.55707841E+00  6.37019866E-01  7.45914101E+00
  12   12   3      O    8   --   9.33344622E+01  9.40759893E+00  1.56377944E+00  7.35785207E+00
  13   13   5      O    8   --   1.10251143E+02  9.58608708E+00  8.76268444E+00  7.62899733E+00
  14   14   6      O    8   --   1.08204561E+02  9.63434222E+00  1.34855660E+01  7.62612996E+00
  15   15   5      O    8   --   1.10251143E+02  9.58608708E+00  8.76268470E+00  7.62899733E+00
  16   16   6      O    8   --   1.08204561E+02  9.63434222E+00  1.34855664E+01  7.62612996E+00
  17   17   5      O    8   --   1.10251143E+02  9.58608708E+00  8.76268421E+00  7.62899733E+00
  18   18   6      O    8   --   1.08204561E+02  9.63434222E+00  1.34855664E+01  7.62612996E+00
  19   19   5      O    8   --   1.10251143E+02  9.58608708E+00  8.76268504E+00  7.62899733E+00
  20   20   6      O    8   --   1.08204561E+02  9.63434222E+00  1.34855666E+01  7.62612996E+00
  21   21   2      O    8   --   1.10926460E+02  9.39536127E+00  1.81746244E+00  7.47432931E+00
  22   22   1      O    8   --   1.08444167E+02  9.34024070E+00 -1.82143170E+01  7.38196548E+00
  23   23   2      O    8   --   1.10926460E+02  9.39536127E+00  1.81746243E+00  7.47432931E+00
  24   24   1      O    8   --   1.08444167E+02  9.34024070E+00 -1.82143182E+01  7.38196548E+00
  25   25   7      Si   14  --   1.98220310E+01  1.04923501E+01 -5.48460867E-01  7.61685420E-01
  26   26   8      Si   14  --   1.96955264E+01  1.04104730E+01 -8.22320056E-01  7.56723562E-01
  27   27   7      Si   14  --   1.98220310E+01  1.04923501E+01 -5.48460866E-01  7.61685420E-01
  28   28   8      Si   14  --   1.96955264E+01  1.04104730E+01 -8.22320055E-01  7.56723562E-01
  29   29   8      Si   14  --   1.96955264E+01  1.04104730E+01 -8.22320057E-01  7.56723562E-01
  30   30   7      Si   14  --   1.98220310E+01  1.04923501E+01 -5.48460867E-01  7.61685420E-01
  31   31   8      Si   14  --   1.96955264E+01  1.04104730E+01 -8.22320057E-01  7.56723562E-01
  32   32   7      Si   14  --   1.98220310E+01  1.04923501E+01 -5.48460867E-01  7.61685420E-01
  33   33   9      Sn   50  --   6.83736092E+01  2.55824045E+02 -1.29198637E+00  1.13589445E+01
  34   34   9      Sn   50  --   6.83736092E+01  2.55824045E+02 -1.29198635E+00  1.13589445E+01
  35   35   10     Pb   82  --   9.46751977E+01  7.80405777E+02 -1.20708427E+01  1.37474062E+01
  36   36   10     Pb   82  --   9.46751977E+01  7.80405777E+02 -1.20708432E+01  1.37474062E+01
------------------------------------------------------------------------------------------------
  Sum                            2.98186257E+03  2.38375377E+03 -5.60017099E-09  2.35999998E+02
```

critic2 took 2.6 s, reading the grids included, with 16 threads (AMD EPYC).

Then they were found with those settings in the hybrid HSE06.

```
       N       E                     dE             d eps       ncg     rms          rms(c)
DAV:   1    -0.320183922093E+03   -0.32018E+03   -0.54415E+00  3264   0.401E+01    0.281E+00
DAV:   2    -0.320291006454E+03   -0.10708E+00   -0.14003E+00  3984   0.118E+01    0.299E+00
DAV:   3    -0.320257686942E+03    0.33320E-01   -0.11639E-01  3196   0.580E+00    0.232E+00
DAV:   4    -0.320246620834E+03    0.11066E-01   -0.64017E-02  3388   0.332E+00    0.197E+00
DAV:   5    -0.320244854356E+03    0.17665E-02   -0.33525E-02  2952   0.190E+00    0.156E+00
DAV:   6    -0.320243676509E+03    0.11778E-02   -0.72901E-03  1944   0.111E+00    0.122E+00
DAV:   7    -0.320243022167E+03    0.65434E-03   -0.22973E-03  1454   0.708E-01    0.945E-01
DAV:   8    -0.320242722182E+03    0.29999E-03   -0.12238E-03  1224   0.591E-01    0.722E-01
DAV:   9    -0.320242588414E+03    0.13377E-03   -0.81565E-04  1140   0.530E-01    0.557E-01
DAV:  10    -0.320242548030E+03    0.40384E-04   -0.72048E-04  1122   0.519E-01    0.424E-01
DAV:  11    -0.320242557633E+03   -0.96032E-05   -0.64891E-04  1106   0.478E-01    0.330E-01
DAV:  12    -0.320242589144E+03   -0.31510E-04   -0.57359E-04  1092   0.476E-01    0.254E-01
DAV:  13    -0.320242629706E+03   -0.40563E-04   -0.51653E-04  1080   0.438E-01    0.198E-01
DAV:  14    -0.320242671618E+03   -0.41912E-04   -0.45971E-04  1074   0.428E-01
   1 F= -.32024267E+03 E0= -.32024267E+03  d E =-.135154E-32
```

```
* Integrated atomic properties
# Integrable properties 1 to 4
# Id   cp   ncp   Name  Z   mult     Volume            Pop             Lap          electrons
  1    1    1      O    8   --   1.08785048E+02  9.34352482E+00 -1.83653004E+01  7.38508474E+00
  2    2    2      O    8   --   1.10938768E+02  9.39417007E+00  2.39550718E+00  7.47321167E+00
  3    3    1      O    8   --   1.08785019E+02  9.34352471E+00 -1.83643392E+01  7.38508451E+00
  4    4    2      O    8   --   1.10938521E+02  9.39417091E+00  2.39563858E+00  7.47320453E+00
  5    5    3      O    8   --   9.38369285E+01  9.41728184E+00  1.39860088E+00  7.36742494E+00
  6    6    4      O    8   --   9.32977223E+01  9.55678331E+00  7.28375268E-01  7.45894326E+00
  7    7    3      O    8   --   9.38369316E+01  9.41728158E+00  1.39880491E+00  7.36742516E+00
  8    8    4      O    8   --   9.32976424E+01  9.55678231E+00  7.28260422E-01  7.45894212E+00
  9    9    4      O    8   --   9.32976702E+01  9.55678278E+00  7.28077123E-01  7.45894220E+00
  10   10   3      O    8   --   9.38369408E+01  9.41728160E+00  1.39857952E+00  7.36742527E+00
  11   11   4      O    8   --   9.32977234E+01  9.55678430E+00  7.28524583E-01  7.45894426E+00
  12   12   3      O    8   --   9.38369365E+01  9.41728195E+00  1.39895486E+00  7.36742518E+00
  13   13   5      O    8   --   1.10197122E+02  9.57890200E+00  6.85310307E+00  7.62228648E+00
  14   14   6      O    8   --   1.08128591E+02  9.62767032E+00  1.42023411E+01  7.61966478E+00
  15   15   5      O    8   --   1.10197109E+02  9.57890312E+00  6.85253793E+00  7.62228702E+00
  16   16   6      O    8   --   1.08128603E+02  9.62767145E+00  1.42027768E+01  7.61966586E+00
  17   17   5      O    8   --   1.10197128E+02  9.57890348E+00  6.85262584E+00  7.62228705E+00
  18   18   6      O    8   --   1.08128593E+02  9.62767133E+00  1.42022801E+01  7.61966544E+00
  19   19   5      O    8   --   1.10197107E+02  9.57890237E+00  6.85305546E+00  7.62228692E+00
  20   20   6      O    8   --   1.08128595E+02  9.62767036E+00  1.42028706E+01  7.61966463E+00
  21   21   2      O    8   --   1.10938762E+02  9.39416939E+00  2.39557454E+00  7.47321157E+00
  22   22   1      O    8   --   1.08785009E+02  9.34352478E+00 -1.83642311E+01  7.38508425E+00
  23   23   2      O    8   --   1.10938530E+02  9.39417083E+00  2.39572038E+00  7.47320459E+00
  24   24   1      O    8   --   1.08785042E+02  9.34352450E+00 -1.83651729E+01  7.38508461E+00
  25   25   7      Si   14  --   2.00346591E+01  1.05081390E+01 -5.74788874E-01  7.76876179E-01
  26   26   8      Si   14  --   1.99100026E+01  1.04264821E+01 -8.28954266E-01  7.72100936E-01
  27   27   7      Si   14  --   2.00346665E+01  1.05081397E+01 -5.74786654E-01  7.76876247E-01
  28   28   8      Si   14  --   1.99100083E+01  1.04264823E+01 -8.28952519E-01  7.72100900E-01
  29   29   8      Si   14  --   1.99100060E+01  1.04264823E+01 -8.28953512E-01  7.72100955E-01
  30   30   7      Si   14  --   2.00346659E+01  1.05081400E+01 -5.74788207E-01  7.76876477E-01
  31   31   8      Si   14  --   1.99099966E+01  1.04264813E+01 -8.28954242E-01  7.72100346E-01
  32   32   7      Si   14  --   2.00346657E+01  1.05081397E+01 -5.74786221E-01  7.76876353E-01
  33   33   9      Sn   50  --   6.80647699E+01  2.55807891E+02 -1.63166066E+00  1.13474152E+01
  34   34   9      Sn   50  --   6.80661513E+01  2.55808122E+02 -1.63106133E+00  1.13474565E+01
  35   35   10     Pb   82  --   9.26084656E+01  7.80353707E+02 -9.98747289E+00  1.37013831E+01
  36   36   10     Pb   82  --   9.26084716E+01  7.80353699E+02 -9.98800618E+00  1.37013835E+01
------------------------------------------------------------------------------------------------
  Sum                            2.98186257E+03  2.38373524E+03 -5.17658272E-09  2.35999998E+02
```

The error bar is the root of the sum of the squares of the two changes in each element's mean. It covers the settings and the choice between these two functionals, and not the choice of how to divide space.

| Element | First run (e) | Lighter settings (e) | HSE06 (e) | ± |
| --- | --- | --- | --- | --- |
| Si | +3.248 | +3.241 | +3.226 | 0.017 |
| Sn | +2.642 | +2.641 | +2.653 | 0.012 |
| Pb | +2.253 | +2.253 | +2.299 | 0.046 |
| O | -1.491 | -1.488 | -1.488 | 0.003 |

Hirshfeld's rule divides space otherwise. It shares the density at each point among the atoms in proportion to their free, neutral densities, and usually gives smaller charges. Here it was applied to the smooth valence density of the first run.

```
* Integrated atomic properties
# Integrable properties 1 to 4
# Id   cp   ncp   Name  Z   mult     Volume            Pop             Lap          electrons
  1    1    1      O    8   --   6.17283884E+01  8.29506020E+00 -2.49799895E+00  6.28944382E+00
  2    2    2      O    8   --   6.08756153E+01  8.32728249E+00 -2.64591661E+00  6.30478458E+00
  3    3    1      O    8   --   6.17283884E+01  8.29506020E+00 -2.49799895E+00  6.28944382E+00
  4    4    2      O    8   --   6.08756153E+01  8.32728249E+00 -2.64591661E+00  6.30478458E+00
  5    5    3      O    8   --   5.57962889E+01  8.27132673E+00 -2.64240937E+00  6.26706931E+00
  6    6    4      O    8   --   5.37034933E+01  8.28384099E+00 -2.85867736E+00  6.26305112E+00
  7    7    3      O    8   --   5.57962889E+01  8.27132673E+00 -2.64240937E+00  6.26706931E+00
  8    8    4      O    8   --   5.37034933E+01  8.28384099E+00 -2.85867736E+00  6.26305112E+00
  9    9    4      O    8   --   5.37034933E+01  8.28384099E+00 -2.85867736E+00  6.26305112E+00
  10   10   3      O    8   --   5.57962889E+01  8.27132673E+00 -2.64240937E+00  6.26706931E+00
  11   11   4      O    8   --   5.37034933E+01  8.28384099E+00 -2.85867736E+00  6.26305112E+00
  12   12   3      O    8   --   5.57962889E+01  8.27132673E+00 -2.64240937E+00  6.26706931E+00
  13   13   5      O    8   --   5.95444937E+01  8.25402004E+00 -2.96767112E+00  6.24412222E+00
  14   14   6      O    8   --   5.89373909E+01  8.25299098E+00 -2.96299914E+00  6.24422709E+00
  15   15   5      O    8   --   5.95444937E+01  8.25402004E+00 -2.96767112E+00  6.24412222E+00
  16   16   6      O    8   --   5.89373909E+01  8.25299098E+00 -2.96299914E+00  6.24422709E+00
  17   17   5      O    8   --   5.95444937E+01  8.25402004E+00 -2.96767112E+00  6.24412222E+00
  18   18   6      O    8   --   5.89373909E+01  8.25299098E+00 -2.96299914E+00  6.24422709E+00
  19   19   5      O    8   --   5.95444937E+01  8.25402004E+00 -2.96767112E+00  6.24412222E+00
  20   20   6      O    8   --   5.89373909E+01  8.25299098E+00 -2.96299914E+00  6.24422709E+00
  21   21   2      O    8   --   6.08756153E+01  8.32728249E+00 -2.64591661E+00  6.30478458E+00
  22   22   1      O    8   --   6.17283884E+01  8.29506020E+00 -2.49799895E+00  6.28944382E+00
  23   23   2      O    8   --   6.08756153E+01  8.32728249E+00 -2.64591661E+00  6.30478458E+00
  24   24   1      O    8   --   6.17283884E+01  8.29506020E+00 -2.49799895E+00  6.28944382E+00
  25   25   7      Si   14  --   1.19577201E+02  1.32080616E+01  5.95325594E+00  3.56116702E+00
  26   26   8      Si   14  --   1.18908512E+02  1.34679196E+01  6.00394599E+00  3.56320679E+00
  27   27   7      Si   14  --   1.19577201E+02  1.32080616E+01  5.95325594E+00  3.56116702E+00
  28   28   8      Si   14  --   1.18908512E+02  1.34679196E+01  6.00394599E+00  3.56320679E+00
  29   29   8      Si   14  --   1.18908512E+02  1.34679196E+01  6.00394599E+00  3.56320679E+00
  30   30   7      Si   14  --   1.19577201E+02  1.32080616E+01  5.95325594E+00  3.56116702E+00
  31   31   8      Si   14  --   1.18908512E+02  1.34679196E+01  6.00394599E+00  3.56320679E+00
  32   32   7      Si   14  --   1.19577201E+02  1.32080616E+01  5.95325594E+00  3.56116702E+00
  33   33   9      Sn   50  --   1.48282404E+02  6.24542425E+01  4.99354383E+00  1.32646707E+01
  34   34   9      Sn   50  --   1.48282404E+02  6.24542425E+01  4.99354383E+00  1.32646707E+01
  35   35   10     Pb   82  --   1.64506116E+02  8.25002614E+01  4.24339740E+00  1.52611868E+01
  36   36   10     Pb   82  --   1.64506116E+02  8.25002614E+01  4.24339740E+00  1.52611868E+01
------------------------------------------------------------------------------------------------
  Sum                            2.98186257E+03  5.95351018E+02  1.85121252E-10  2.36000003E+02
```

critic2 took 12.3 s, reading the grids included, with 16 threads (AMD EPYC).

| Element | Valence | Mean N | Hirshfeld charge (e) | Bader charge (e) |
| --- | --- | --- | --- | --- |
| Si | 4 | 3.562 | +0.438 | +3.248 |
| Sn | 14 | 13.265 | +0.735 | +2.642 |
| Pb | 16 | 15.261 | +0.739 | +2.253 |
| O | 6 | 6.269 | -0.269 | -1.491 |

The nominal charges are oxidation states that were assumed with the composition, and not calculated, so they need not be this structure's. Against them the mean Bader charges are Si +3.25 for +4 (81%), Sn +2.64 for +4 (66%), Pb +2.25 for +4 (56%) and O -1.49 for -2 (75%).

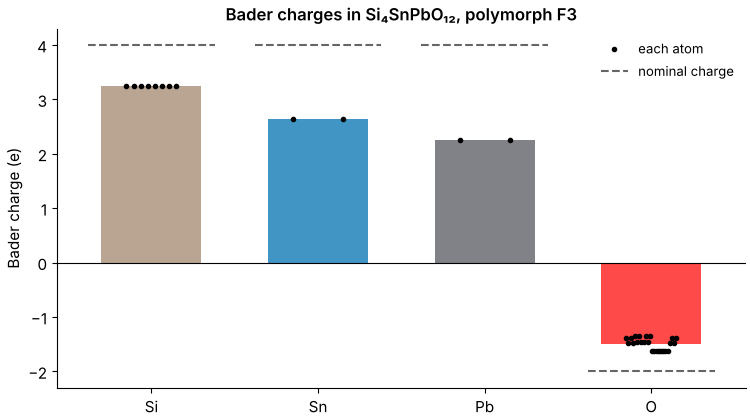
Ordering F3-1 (P2/c). The Bader charge of each atom (dots) and each element's mean (bars), with the assumed nominal charges (dashed).

Neighbours are pairs with no third atom in the sphere that they span, and within 1.2 times either atom's nearest distance, with each distance scaled by the two covalent radii. A contact with under a fifth of the density of the densest one between the same elements is left out, as is one whose line dips twice. Along each pair's straight line the density of all electrons was interpolated, and its least value found. That lies close to the bond critical point of an unbent bond. It is low where closed shells touch, and higher where electrons are shared. Its place divides the distance into two radii.

| Pair | Distance (Å) | In the cell | Least density (e/Å³) | First radius (Å) | Second radius (Å) |
| --- | --- | --- | --- | --- | --- |
| Si1–O1 | 1.602 | 4 | 1.139 | 0.67 | 0.93 |
| Si2–O2 | 1.603 | 4 | 1.120 | 0.67 | 0.93 |
| Si2–O6 | 1.613 | 4 | 1.077 | 0.68 | 0.94 |
| Si1–O5 | 1.614 | 4 | 1.077 | 0.68 | 0.94 |
| Si2–O6 | 1.619 | 4 | 1.063 | 0.68 | 0.94 |
| Si1–O5 | 1.620 | 4 | 1.061 | 0.68 | 0.94 |
| Si2–O3 | 1.664 | 4 | 0.974 | 0.68 | 0.98 |
| Si1–O4 | 1.665 | 4 | 0.971 | 0.68 | 0.98 |
| Sn–O2 | 1.964 | 4 | 0.821 | 1.00 | 0.96 |
| Sn–O4 | 2.091 | 4 | 0.623 | 1.07 | 1.02 |
| Sn–O4 | 2.135 | 4 | 0.563 | 1.09 | 1.05 |
| Pb–O1 | 2.066 | 4 | 0.766 | 1.09 | 0.97 |
| Pb–O3 | 2.178 | 4 | 0.606 | 1.15 | 1.02 |
| Pb–O3 | 2.259 | 4 | 0.504 | 1.20 | 1.06 |

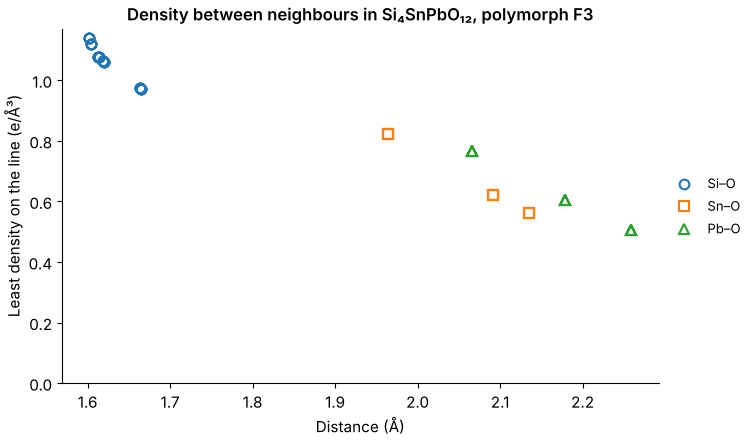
Ordering F3-1 (P2/c). The least electron density on the straight line between each pair of neighbours, against their distance.

This is the density in e/Å³ along the densest contact of each pair of elements, against the share of the way from the first atom to the second.

| Share | Si–O, 1.60 Å | Sn–O, 1.96 Å | Pb–O, 2.07 Å |
| --- | --- | --- | --- |
| 0.15 | 36.6 | 35.7 | 65.5 |
| 0.20 | 15.3 | 23.2 | 24 |
| 0.25 | 6.14 | 13.4 | 12.8 |
| 0.30 | 2.65 | 6.64 | 6.59 |
| 0.35 | 1.46 | 3.18 | 3.33 |
| 0.40 | 1.15 | 1.64 | 1.78 |
| 0.45 | 1.18 | 1.02 | 1.08 |
| 0.50 | 1.37 | 0.828 | 0.81 |
| 0.55 | 1.69 | 0.869 | 0.774 |
| 0.60 | 2.14 | 1.08 | 0.909 |
| 0.65 | 2.76 | 1.5 | 1.24 |
| 0.70 | 3.62 | 2.15 | 1.82 |
| 0.75 | 4.71 | 3.15 | 2.74 |
| 0.80 | 6 | 4.54 | 4.09 |
| 0.85 | 8.3 | 6.29 | 5.82 |

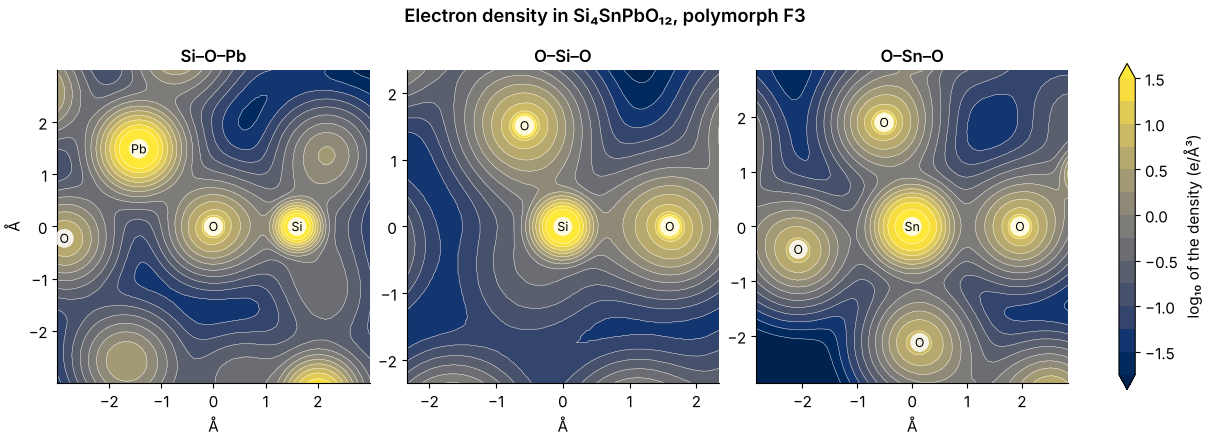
Ordering F3-1 (P2/c). The density of all electrons in planes through Si–O–Pb, O–Si–O and O–Sn–O, with contours a quarter of a decade apart. Atoms within 0.35 Å of a plane are labelled.

The electron localisation function, ELF, is near 1 where electrons pair, 0.5 in a uniform gas, and near 0 between closed shells. It was found from the smooth valence orbitals on a grid of 32×54×56 points, so it is only qualitative near a nucleus, and means nothing inside the cores. These are its values along the same lines.

| Share | Si–O | Sn–O | Pb–O |
| --- | --- | --- | --- |
| 0.25 | 0.37 | 0.03 | 0.19 |
| 0.30 | 0.56 | 0.09 | 0.14 |
| 0.35 | 0.70 | 0.16 | 0.20 |
| 0.40 | 0.78 | 0.22 | 0.29 |
| 0.45 | 0.83 | 0.25 | 0.33 |
| 0.50 | 0.85 | 0.30 | 0.32 |
| 0.55 | 0.86 | 0.43 | 0.35 |
| 0.60 | 0.86 | 0.63 | 0.51 |
| 0.65 | 0.84 | 0.78 | 0.70 |
| 0.70 | 0.81 | 0.81 | 0.79 |
| 0.75 | 0.74 | 0.79 | 0.79 |

| Pair | Mean ELF where the density is least |
| --- | --- |
| Si–O | 0.81 |
| Sn–O | 0.28 |
| Pb–O | 0.27 |

Only the outer shell of Si counts in this ELF, which raises it beside that element even where a bond is ionic. A high value there doesn't show covalent bonding.

Its maxima above 0.6 that lie over 0.45 Å from every nucleus mark bonding pairs, lone pairs, or the closed outer shell of an anion or a cation. One this close to a heavy atom can lie inside its core. In a void with almost no density the function is unreliable. Those over 0.5 Å beyond the nearest atom's covalent radius aren't listed. This is the highest beside each site.

| Nearest site | ELF | Fractional position | Distance (Å) | Next nearest | Its distance (Å) |
| --- | --- | --- | --- | --- | --- |
| O3 | 0.89 | 0.844 0.130 0.893 | 0.61 | Si2 | 1.88 |
| O1 | 0.88 | 0.000 0.796 0.821 | 0.59 | Si1 | 1.98 |
| O4 | 0.88 | 0.656 0.611 0.411 | 0.63 | Si1 | 1.96 |
| O2 | 0.88 | 0.969 0.296 0.679 | 0.61 | Si2 | 1.94 |
| O5 | 0.87 | 0.188 0.519 0.911 | 0.58 | Si1 | 1.84 |
| O6 | 0.87 | 0.188 0.037 0.589 | 0.61 | Si2 | 1.86 |

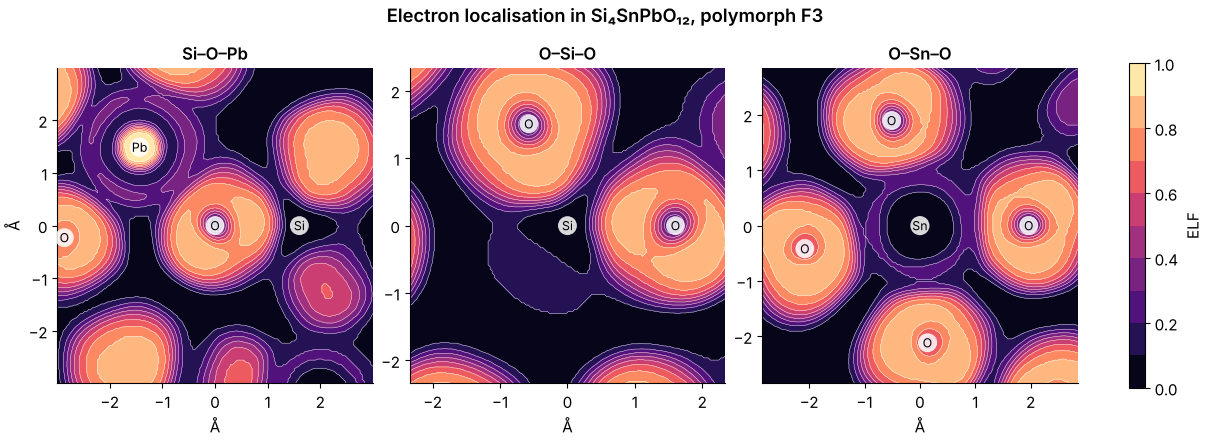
Ordering F3-1 (P2/c). The electron localisation function of the valence electrons in planes through Si–O–Pb, O–Si–O and O–Sn–O. Atoms within 0.35 Å of a plane are labelled, and values inside their cores mean nothing. Any specks or ragged edges where the density is low are numerical noise.

VASP averages an electron's electrostatic energy in the smooth density over a small sphere round each nucleus. Between atoms of one element, a lower energy tends to bind the core electrons more tightly. It isn't a core level, which also feels exchange and correlation, and the true shape of the atom's own shells inside its sphere. So calculated core levels can split by more or less. These are VASP's values in eV, with the atoms in order of atomic number.

```
 average (electrostatic) potential at core
       1-119.6134       2-119.4765       3-119.6134       4-119.4765       5-120.1759
       6-120.4579       7-120.1759       8-120.4579       9-120.4579      10-120.1759
      11-120.4579      12-120.1759      13-120.0806      14-119.8134      15-120.0806
      16-119.8134      17-120.0806      18-119.8134      19-120.0806      20-119.8134
      21-119.4765      22-119.6134      23-119.4765      24-119.6134      25 -88.0645
      26 -87.8595      27 -88.0645      28 -87.8595      29 -87.8595      30 -88.0645
      31 -87.8595      32 -88.0645      33 -82.1927      34 -82.1927      35 -57.1525
      36 -57.1525
```

| Site | Energy at the core (eV) | Below the element's mean (eV) | Madelung potential of the Bader charges (V) | Of the nominal charges (V) |
| --- | --- | --- | --- | --- |
| Si1 | -88.064 | +0.10 | -38.24 | -48.51 |
| Si2 | -87.859 | -0.10 | -38.88 | -49.40 |
| Sn | -82.193 | 0.00 | -27.73 | -40.68 |
| Pb | -57.153 | 0.00 | -23.56 | -38.28 |
| O1 | -119.613 | -0.32 | +18.89 | +26.80 |
| O2 | -119.477 | -0.46 | +20.53 | +27.02 |
| O3 | -120.176 | +0.24 | +18.31 | +27.65 |
| O4 | -120.458 | +0.52 | +21.04 | +28.67 |
| O5 | -120.081 | +0.14 | +25.03 | +30.01 |
| O6 | -119.813 | -0.12 | +24.48 | +29.01 |

The Madelung potentials are Ewald sums over point charges at the other nuclei. A higher one binds electrons more tightly, but it leaves out the atom's own charge and the shapes of its neighbours, so it need not follow small shifts. Their energy, E = ½ Σ qV, is -28.14 eV per atom with the Bader charges and -49.33 with the nominal ones.

### Means over the orderings

The weights are scaled to add to one: 0.606 and 0.394. The spread is the weighted standard deviation.

| Element | Bader charge (e) | Spread between orderings (e) | Volume (Å³) |
| --- | --- | --- | --- |
| Si | +3.250 | 0.001 | 2.89 |
| Sn | +2.646 | 0.003 | 10.05 |
| Pb | +2.253 | 0.000 | 14.01 |
| O | -1.491 | 0.001 | 15.45 |

| Pair | Distance (Å) | Least density (e/Å³) | Orderings that have it |
| --- | --- | --- | --- |
| Si–O | 1.625 | 1.061 | F3-2 (P21212) and F3-1 (P2/c) |
| Sn–O | 2.061 | 0.670 | F3-2 (P21212) and F3-1 (P2/c) |
| Pb–O | 2.169 | 0.624 | F3-2 (P21212) and F3-1 (P2/c) |

## Thermal expansion and heat capacity of polymorph F3

The phonons here are calculated in the learned interatomic potential that was used for the structure search.

A harmonic crystal doesn't expand. A real one does because its frequencies change with strain, so that straining it can lower the phonons' free energy at the cost of some elastic energy. Two routes are taken. The first expands to first order about the static structure, which gives every direction. The second finds the least of the free energy over several volumes, which also gives the bulk modulus against temperature, but it keeps the static shape of the cell at each volume. Neither includes the change of frequency that the phonons' own amplitudes bring.

Polymorph F3 is an ensemble of orderings. The values are for ordering F3-2 (P2_12_12, 36 atoms), ordering F3-1 (P2/c, 36 atoms) and ordering F3-3 (Pnc2, 36 atoms), which stand for 54%, 35% and 11% of its weight at 300 K, each for itself and for any uncalculated orderings that are assigned to it. Its values are their averages with those weights, scaled to add up to one, at every temperature, and a spread is their weighted standard deviation. Each is a periodic ordering, so disorder within a crystal isn't included.

### Ordering F3-2

The ordering (P2_12_12, 36 atoms) was taken from DFT and relaxed again in the learned potential, since phonons need a structure at rest in the forces that are used. Its volume went from 12.281 to 12.131 Å³ per atom, a change of −1.2%, and the furthest that an atom moved within the cell was 0.030 Å. The conventional cell is then a = 5.313, b = 9.210 and c = 8.924 Å, with α = 90.0°, β = 90.0° and γ = 90.0°.

The force constants come from moving each of the 36 atoms of the primitive cell by ±0.02 Å along three axes, in a supercell of 3384 atoms whose shortest repeat is 34.9 Å. On a mesh of 12×6×6 wave vectors, which avoids Γ, the frequencies reach 36.78 THz and average 15.05 THz. The lowest is 0.41 THz, so none is imaginary.

The mesh's modes are spread as follows, per atom of the crystal. Each mode is divided among the elements by their shares of its kinetic energy.

| Frequency (THz) | All | O | Si | Sn | Pb |
| --- | --- | --- | --- | --- | --- |
| 0.00 to 1.23 | 0.0060 | 0.0018 | 0.0010 | 0.0011 | 0.0021 |
| 1.23 to 2.45 | 0.0869 | 0.0236 | 0.0102 | 0.0147 | 0.0384 |
| 2.45 to 3.68 | 0.1687 | 0.0647 | 0.0225 | 0.0210 | 0.0605 |
| 3.68 to 4.90 | 0.2173 | 0.1243 | 0.0345 | 0.0277 | 0.0308 |
| 4.90 to 6.13 | 0.1525 | 0.0667 | 0.0186 | 0.0523 | 0.0150 |
| 6.13 to 7.36 | 0.1524 | 0.1108 | 0.0263 | 0.0125 | 0.0027 |
| 7.36 to 8.58 | 0.1845 | 0.1511 | 0.0249 | 0.0060 | 0.0025 |
| 8.58 to 9.81 | 0.1572 | 0.1251 | 0.0248 | 0.0052 | 0.0020 |
| 9.81 to 11.03 | 0.1102 | 0.0931 | 0.0146 | 0.0015 | 0.0009 |
| 11.03 to 12.26 | 0.2060 | 0.1766 | 0.0210 | 0.0060 | 0.0024 |
| 12.26 to 13.49 | 0.1577 | 0.1154 | 0.0375 | 0.0031 | 0.0018 |
| 13.49 to 14.71 | 0.1647 | 0.1074 | 0.0508 | 0.0038 | 0.0027 |
| 14.71 to 15.94 | 0.1067 | 0.0694 | 0.0319 | 0.0037 | 0.0017 |
| 15.94 to 17.17 | 0.1071 | 0.0780 | 0.0254 | 0.0028 | 0.0010 |
| 17.17 to 18.39 | 0.1295 | 0.1100 | 0.0154 | 0.0030 | 0.0011 |
| 18.39 to 19.62 | 0.0035 | 0.0031 | 0.0003 | 0.0001 | 0.0000 |
| 19.62 to 20.84 | 0.0638 | 0.0337 | 0.0290 | 0.0008 | 0.0003 |
| 20.84 to 22.07 | 0.0589 | 0.0319 | 0.0266 | 0.0003 | 0.0001 |
| 22.07 to 23.30 | 0.0466 | 0.0206 | 0.0258 | 0.0002 | 0.0001 |
| 23.30 to 24.52 | 0.1006 | 0.0478 | 0.0526 | 0.0001 | 0.0000 |
| 24.52 to 25.75 | 0.0823 | 0.0486 | 0.0335 | 0.0001 | 0.0000 |
| 25.75 to 26.97 | 0.0513 | 0.0356 | 0.0157 | 0.0000 | 0.0000 |
| 26.97 to 28.20 | 0.0336 | 0.0230 | 0.0105 | 0.0000 | 0.0000 |
| 28.20 to 29.43 | 0.0459 | 0.0320 | 0.0137 | 0.0000 | 0.0001 |
| 29.43 to 30.65 | 0.0377 | 0.0268 | 0.0108 | 0.0000 | 0.0000 |
| 30.65 to 31.88 | 0.0881 | 0.0627 | 0.0252 | 0.0002 | 0.0000 |
| 31.88 to 33.10 | 0.0782 | 0.0578 | 0.0204 | 0.0001 | 0.0000 |
| 33.10 to 34.33 | 0.1128 | 0.0903 | 0.0223 | 0.0001 | 0.0000 |
| 34.33 to 35.56 | 0.0786 | 0.0606 | 0.0179 | 0.0001 | 0.0000 |
| 35.56 to 36.78 | 0.0107 | 0.0076 | 0.0031 | 0.0000 | 0.0000 |

#### Heat capacity and entropy

With x = hν/kT, a mode adds k·x²eˣ/(eˣ − 1)² to the heat capacity, k[x/(eˣ − 1) − ln(1 − e⁻ˣ)] to the entropy, and hν/2 + kT ln(1 − e⁻ˣ) to the free energy. These are averaged over the mesh, and given per atom. The mean square frequency is 321.87 THz², which corresponds to a Debye temperature of (h/k)·√(5⟨ν²⟩/3) = 1112 K.

| T (K) | Free energy (meV) | Energy (meV) | Entropy (k) | Cv (k) | Cv (J/(g K)) |
| --- | --- | --- | --- | --- | --- |
| 0 | 93.36 | 93.36 | 0.0000 | 0.0000 | 0.0000 |
| 30 | 93.34 | 93.42 | 0.0305 | 0.0895 | 0.0213 |
| 40 | 93.30 | 93.53 | 0.0670 | 0.1703 | 0.0404 |
| 50 | 93.22 | 93.71 | 0.1144 | 0.2590 | 0.0615 |
| 75 | 92.82 | 94.52 | 0.2626 | 0.4877 | 0.1158 |
| 100 | 92.07 | 95.81 | 0.4338 | 0.7111 | 0.1689 |
| 125 | 90.94 | 97.57 | 0.6153 | 0.9209 | 0.2187 |
| 150 | 89.42 | 99.76 | 0.8005 | 1.1129 | 0.2643 |
| 200 | 85.17 | 105.29 | 1.1674 | 1.4420 | 0.3424 |
| 250 | 79.38 | 112.10 | 1.5188 | 1.7080 | 0.4056 |
| 300 | 72.12 | 119.94 | 1.8499 | 1.9233 | 0.4567 |
| 350 | 63.47 | 128.61 | 2.1599 | 2.0975 | 0.4981 |
| 400 | 53.53 | 137.97 | 2.4495 | 2.2383 | 0.5315 |
| 450 | 42.39 | 147.86 | 2.7200 | 2.3522 | 0.5586 |
| 500 | 30.12 | 158.21 | 2.9728 | 2.4448 | 0.5805 |
| 600 | 2.48 | 179.90 | 3.4315 | 2.5826 | 0.6133 |
| 700 | −28.87 | 202.59 | 3.8371 | 2.6772 | 0.6357 |
| 800 | −63.52 | 225.97 | 4.1992 | 2.7441 | 0.6516 |
| 900 | −101.14 | 249.83 | 4.5254 | 2.7928 | 0.6632 |
| 1000 | −141.43 | 274.06 | 4.8216 | 2.8291 | 0.6718 |

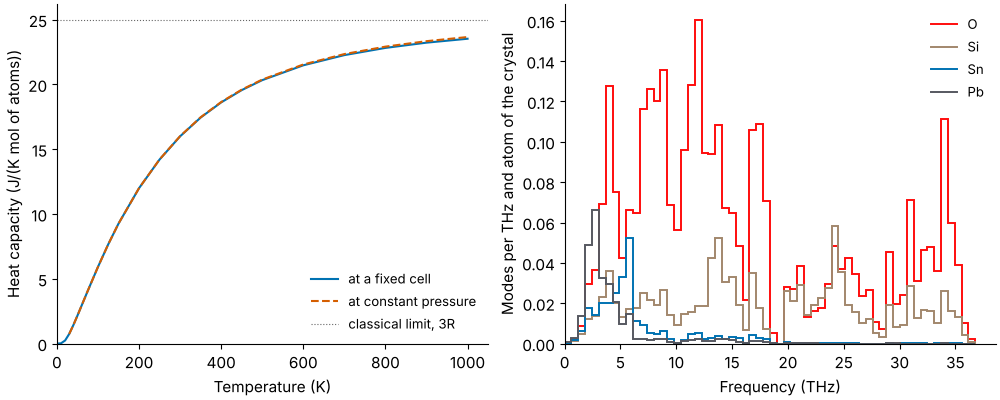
The lattice's heat capacity in ordering F3-2 (left), and the density of the phonons from which it comes, divided among the elements by their shares of each mode's kinetic energy (right).

#### Stiffness

The cell was strained by ±0.6% in each of the six Voigt directions, with shears as engineering strains, and its atoms were relaxed each time. x, y and z are the Cartesian axes in which the conventional cell's unit vectors are a = (1.000, 0.000, 0.000), b = (0.000, 1.000, 0.000), c = (0.000, 0.000, 1.000). Stresses are in GPa, and positive in tension.

| Strain | xx | yy | zz | yz | xz | xy | Energy (meV/atom) | Largest shift (Å) |
| --- | --- | --- | --- | --- | --- | --- | --- | --- |
| +xx | 1.485 | 0.367 | 0.527 | 0.000 | 0.000 | 0.000 | 0.342 | 0.009 |
| −xx | −1.501 | −0.374 | −0.532 | 0.000 | 0.000 | 0.000 | 0.345 | 0.009 |
| +yy | 0.363 | 1.147 | 0.513 | 0.000 | 0.000 | 0.000 | 0.266 | 0.018 |
| −yy | −0.377 | −1.185 | −0.529 | 0.000 | 0.000 | 0.000 | 0.272 | 0.018 |
| +zz | 0.527 | 0.513 | 1.097 | 0.000 | 0.000 | 0.000 | 0.254 | 0.015 |
| −zz | −0.532 | −0.529 | −1.102 | 0.000 | 0.000 | 0.000 | 0.255 | 0.015 |
| +yz | 0.000 | −0.004 | −0.002 | 0.414 | 0.000 | 0.000 | 0.099 | 0.004 |
| −yz | 0.000 | −0.004 | −0.002 | −0.414 | 0.000 | 0.000 | 0.099 | 0.004 |
| +xz | 0.001 | 0.002 | 0.000 | 0.000 | 0.316 | 0.000 | 0.076 | 0.011 |
| −xz | 0.001 | 0.002 | 0.000 | 0.000 | −0.316 | 0.000 | 0.076 | 0.011 |
| +xy | 0.001 | −0.006 | −0.001 | 0.000 | 0.000 | 0.285 | 0.069 | 0.015 |
| −xy | 0.001 | −0.006 | −0.001 | 0.000 | 0.000 | −0.285 | 0.069 | 0.015 |

Each column of the stiffness is the difference between two such stresses over 0.012. So C₁₁ = (1.485 − (−1.501))/0.012 = 248.8 GPa. Making the matrix symmetric and giving it the relaxed structure's symmetry changes no entry by more than 0.1 GPa.

| C (GPa) | xx | yy | zz | yz | xz | xy |
| --- | --- | --- | --- | --- | --- | --- |
| xx | 248.8 | 61.7 | 88.2 | 0.0 | 0.0 | 0.0 |
| yy | 61.7 | 194.3 | 86.8 | 0.0 | 0.0 | 0.0 |
| zz | 88.2 | 86.8 | 183.3 | 0.0 | 0.0 | 0.0 |
| yz | 0.0 | 0.0 | 0.0 | 69.1 | 0.0 | 0.0 |
| xz | 0.0 | 0.0 | 0.0 | 0.0 | 52.6 | 0.0 |
| xy | 0.0 | 0.0 | 0.0 | 0.0 | 0.0 | 47.5 |

Its least eigenvalue is 47.5 GPa, so it resists every strain. Its inverse is the compliance S, and one over the sum of S's upper left nine entries is the static bulk modulus under even pressure, 121.1 GPa.

#### Grüneisen parameters

The force constants were calculated again in each of the twelve strained cells. A mode with eigenvector e and angular frequency ω then has γᵢ = −⟨e|∂D/∂εᵢ|e⟩/(2ω²) = −∂ln ω/∂εᵢ, where D is the dynamical matrix, and its volume parameter is the mean of γ along x, y and z. The optical modes at Γ are these. Each tensor is given the relaxed structure's symmetry, since a supercell can have less. Modes within 0.005 THz share their mean. No separate long-range electric term is added to the phonons, so the splitting of longitudinal from transverse optical modes is missing at Γ and rough near it.

| Mode | THz | Mostly | γ xx | γ yy | γ zz | γ volume |
| --- | --- | --- | --- | --- | --- | --- |
| 4 | 1.90 | O 66% | −5.61 | −4.62 | −3.56 | −4.60 |
| 5 | 1.95 | O 48% | −7.62 | −3.95 | −3.12 | −4.90 |
| 6 | 3.11 | Pb 75% | 0.04 | −0.44 | 0.21 | −0.06 |
| 7 | 3.11 | Pb 70% | 0.04 | −0.44 | 0.21 | −0.06 |
| 8 | 3.24 | O 52% | −2.20 | −0.31 | 1.10 | −0.47 |
| 9 | 3.48 | Pb 45% | −0.11 | 0.77 | 1.20 | 0.62 |
| 10 | 3.54 | O 85% | −5.17 | 1.18 | −0.70 | −1.56 |
| 11 | 3.59 | O 60% | −0.53 | 3.52 | 1.08 | 1.36 |
| 12 | 3.74 | Pb 43% | −1.78 | −0.47 | 0.20 | −0.68 |
| 13 | 3.80 | O 54% | −1.50 | −0.59 | −2.17 | −1.42 |
| 14 | 3.82 | O 71% | −3.48 | −1.55 | 0.75 | −1.43 |
| 15 | 3.97 | O 64% | −0.52 | −1.51 | 1.47 | −0.18 |
| 16 | 4.20 | O 43% | −0.69 | −0.39 | 0.37 | −0.24 |
| 17 | 4.30 | O 88% | −2.66 | −1.31 | 0.30 | −1.22 |
| 18 | 4.43 | O 56% | −0.15 | 0.77 | 0.35 | 0.32 |
| 19 | 4.50 | O 56% | 0.85 | 0.70 | 0.17 | 0.57 |
| 20 | 4.70 | O 52% | 0.34 | 0.47 | 0.77 | 0.53 |
| 21 | 5.46 | Sn 44% | −0.38 | 0.66 | 0.11 | 0.13 |
| 22 | 5.61 | Sn 53% | 0.10 | 0.47 | 0.90 | 0.49 |
| 23 | 5.84 | Sn 44% | 0.15 | 1.33 | 0.57 | 0.68 |
| 24 | 5.87 | Sn 63% | 0.06 | 0.52 | 0.88 | 0.49 |
| 25 | 6.43 | O 70% | 0.89 | 1.01 | 0.65 | 0.85 |
| 26 | 6.43 | O 71% | 0.89 | 1.01 | 0.65 | 0.85 |
| 27 | 6.47 | O 68% | 1.25 | 2.03 | 0.46 | 1.25 |
| 28 | 6.54 | O 52% | 0.59 | −0.49 | 0.55 | 0.22 |
| 29 | 7.11 | O 91% | 0.57 | 0.34 | 0.67 | 0.53 |
| 30 | 7.14 | O 85% | 0.29 | −0.03 | 0.44 | 0.24 |
| 31 | 7.54 | O 85% | 0.44 | −0.23 | 0.10 | 0.10 |
| 32 | 7.67 | O 87% | 0.49 | −0.07 | 0.43 | 0.28 |
| 33 | 7.89 | O 87% | 0.49 | −0.49 | 0.46 | 0.15 |
| 34 | 8.15 | O 87% | 0.51 | −0.66 | 0.39 | 0.08 |
| 35 | 8.96 | O 76% | 1.04 | −0.02 | 0.87 | 0.63 |
| 36 | 9.23 | O 83% | 0.73 | 0.61 | 0.73 | 0.69 |
| 37 | 9.23 | O 84% | 0.73 | 0.61 | 0.73 | 0.69 |
| 38 | 9.31 | O 75% | 0.76 | 0.50 | 1.34 | 0.87 |
| 39 | 9.37 | O 88% | 0.58 | 0.73 | 0.47 | 0.59 |
| 40 | 9.43 | O 85% | 0.39 | 0.84 | 0.44 | 0.55 |
| 41 | 10.60 | O 88% | 0.97 | 0.75 | 0.68 | 0.80 |
| 42 | 10.66 | O 92% | 1.00 | 0.95 | 0.84 | 0.93 |
| 43 | 10.68 | O 79% | 0.75 | 0.35 | 0.46 | 0.52 |
| 44 | 10.79 | O 79% | 0.85 | 0.98 | 0.88 | 0.90 |
| 45 | 10.98 | O 78% | 0.95 | 0.32 | 0.40 | 0.56 |
| 46 | 11.35 | O 82% | 0.84 | 0.51 | 1.04 | 0.80 |
| 47 | 11.38 | O 84% | 0.59 | 1.06 | 0.52 | 0.72 |
| 48 | 11.56 | O 92% | 0.67 | 0.56 | 0.85 | 0.69 |
| 49 | 11.91 | O 86% | 0.68 | 0.70 | 0.66 | 0.68 |
| 50 | 11.95 | O 81% | 0.36 | 0.65 | 0.98 | 0.66 |
| 51 | 12.15 | O 75% | 0.12 | 0.28 | 1.01 | 0.47 |
| 52 | 12.26 | O 87% | 0.49 | 1.21 | 1.17 | 0.96 |
| 53 | 12.31 | O 93% | 0.86 | 1.59 | 1.31 | 1.25 |
| 54 | 12.33 | O 86% | 0.79 | 0.74 | 1.38 | 0.97 |
| 55 | 12.48 | O 80% | 0.05 | 0.59 | 0.95 | 0.53 |
| 56 | 12.71 | O 84% | 0.57 | 1.59 | 1.45 | 1.20 |
| 57 | 12.99 | O 57% | 0.11 | 0.35 | 0.28 | 0.25 |
| 58 | 13.32 | O 51% | −0.17 | 0.06 | 0.30 | 0.06 |
| 59 | 13.58 | O 80% | 0.50 | 0.31 | 0.56 | 0.46 |
| 60 | 13.72 | Si 49% | −0.10 | 0.63 | 0.79 | 0.44 |
| 61 | 13.78 | O 66% | 0.27 | 0.39 | 0.58 | 0.41 |
| 62 | 13.85 | O 69% | 0.18 | 0.35 | 0.57 | 0.37 |
| 63 | 14.00 | O 79% | 0.56 | 0.93 | 1.02 | 0.84 |
| 64 | 14.11 | O 72% | 0.13 | 0.70 | 0.88 | 0.57 |
| 65 | 14.76 | O 61% | 0.43 | 0.80 | 0.56 | 0.60 |
| 66 | 14.76 | O 65% | 0.43 | 0.80 | 0.56 | 0.60 |
| 67 | 15.98 | O 77% | 0.76 | 0.45 | 0.57 | 0.60 |
| 68 | 16.34 | O 73% | 0.56 | 0.60 | 0.51 | 0.56 |
| 69 | 16.63 | O 67% | 0.65 | 0.46 | 0.46 | 0.52 |
| 70 | 16.74 | O 72% | 0.57 | 0.76 | 0.66 | 0.66 |
| 71 | 16.90 | O 67% | 0.54 | 0.56 | 0.23 | 0.44 |
| 72 | 17.06 | O 74% | 0.76 | 0.50 | 0.67 | 0.64 |
| 73 | 17.14 | O 76% | 0.96 | 0.68 | 0.67 | 0.77 |
| 74 | 17.62 | O 79% | 0.88 | 0.80 | 0.74 | 0.81 |
| 75 | 17.72 | O 95% | 0.78 | 0.74 | 0.47 | 0.66 |
| 76 | 18.42 | O 87% | 0.80 | 0.89 | 0.60 | 0.76 |
| 77 | 19.56 | O 53% | 1.46 | 0.16 | 0.58 | 0.73 |
| 78 | 20.10 | Si 51% | 1.55 | 0.31 | 0.66 | 0.84 |
| 79 | 20.71 | O 63% | 1.36 | 0.66 | 0.45 | 0.82 |
| 80 | 21.06 | O 68% | 1.21 | 0.68 | 0.45 | 0.78 |
| 81 | 23.63 | O 66% | 0.74 | 1.37 | 1.03 | 1.05 |
| 82 | 23.67 | O 69% | 0.76 | 1.40 | 1.07 | 1.08 |
| 83 | 24.11 | Si 85% | 0.82 | 0.22 | 0.43 | 0.49 |
| 84 | 24.22 | Si 79% | 0.81 | 0.30 | 0.52 | 0.54 |
| 85 | 24.47 | O 59% | 0.67 | 1.11 | 0.95 | 0.91 |
| 86 | 24.76 | Si 79% | 0.75 | 0.50 | 0.48 | 0.58 |
| 87 | 24.78 | O 70% | 0.68 | 1.14 | 0.97 | 0.93 |
| 88 | 24.87 | Si 80% | 0.73 | 0.42 | 0.48 | 0.54 |
| 89 | 25.25 | O 74% | 0.44 | 1.34 | 0.76 | 0.85 |
| 90 | 25.28 | O 80% | 0.50 | 1.37 | 0.82 | 0.89 |
| 91 | 27.31 | O 66% | 0.46 | 1.14 | 0.66 | 0.75 |
| 92 | 29.18 | O 65% | 0.67 | 1.08 | 0.72 | 0.82 |
| 93 | 29.26 | O 75% | 0.43 | 0.63 | 0.74 | 0.60 |
| 94 | 29.40 | O 72% | 0.39 | 0.61 | 0.74 | 0.58 |
| 95 | 30.32 | O 76% | 0.30 | 0.62 | 0.60 | 0.50 |
| 96 | 30.70 | O 76% | 0.29 | 0.54 | 0.54 | 0.46 |
| 97 | 31.17 | O 73% | 0.41 | 0.62 | 0.75 | 0.59 |
| 98 | 31.65 | O 71% | 0.42 | 0.57 | 0.68 | 0.56 |
| 99 | 32.04 | O 74% | 0.44 | 0.64 | 0.59 | 0.55 |
| 100 | 32.48 | O 75% | 1.17 | 0.18 | 0.41 | 0.58 |
| 101 | 32.49 | O 75% | 1.16 | 0.19 | 0.40 | 0.58 |
| 102 | 32.57 | O 74% | 1.16 | 0.25 | 0.40 | 0.60 |
| 103 | 32.60 | O 75% | 1.13 | 0.29 | 0.42 | 0.61 |
| 104 | 33.94 | O 88% | 1.40 | 0.18 | 0.27 | 0.62 |
| 105 | 33.98 | O 87% | 1.41 | 0.21 | 0.25 | 0.63 |
| 106 | 34.13 | O 87% | 1.43 | 0.17 | 0.26 | 0.62 |
| 107 | 34.60 | O 67% | 0.30 | 0.50 | 0.44 | 0.41 |
| 108 | 34.69 | O 81% | 1.43 | 0.22 | 0.22 | 0.63 |

Over the whole mesh, with the branches numbered by frequency at each wave vector:

| Branch | Range (THz) | Mean γ | Its standard deviation | Heat capacity at 300 K (k) | Mostly |
| --- | --- | --- | --- | --- | --- |
| 1 | 0.41 to 2.49 | −0.75 | 0.43 | 0.993 | Pb 45% |
| 2 | 0.58 to 2.57 | −0.36 | 0.46 | 0.992 | Pb 48% |
| 3 | 0.95 to 2.65 | −0.61 | 0.41 | 0.989 | Pb 48% |
| 4 | 1.96 to 2.76 | −0.93 | 0.74 | 0.988 | Pb 41% |
| 5 | 2.02 to 2.91 | −0.69 | 0.70 | 0.985 | Pb 46% |
| 6 | 2.67 to 3.07 | −0.45 | 0.22 | 0.982 | Pb 55% |
| 7 | 2.95 to 3.35 | −0.61 | 0.25 | 0.980 | O 38% |
| 8 | 3.12 to 3.46 | −0.65 | 0.28 | 0.978 | O 48% |
| 9 | 3.25 to 3.80 | −0.53 | 0.31 | 0.974 | O 51% |
| 10 | 3.38 to 3.94 | −0.40 | 0.20 | 0.971 | O 57% |
| 11 | 3.55 to 4.07 | −0.44 | 0.29 | 0.969 | O 57% |
| 12 | 3.62 to 4.15 | −0.45 | 0.31 | 0.968 | O 61% |
| 13 | 3.73 to 4.34 | −0.34 | 0.36 | 0.965 | O 62% |
| 14 | 3.84 to 4.39 | −0.32 | 0.37 | 0.963 | O 60% |
| 15 | 3.96 to 4.67 | −0.05 | 0.41 | 0.960 | O 56% |
| 16 | 4.04 to 4.89 | 0.08 | 0.32 | 0.956 | O 47% |
| 17 | 4.29 to 5.49 | 0.08 | 0.32 | 0.950 | O 53% |
| 18 | 4.38 to 5.56 | 0.24 | 0.22 | 0.947 | O 49% |
| 19 | 4.54 to 5.84 | 0.35 | 0.15 | 0.942 | O 46% |
| 20 | 4.67 to 5.95 | 0.38 | 0.18 | 0.939 | O 44% |
| 21 | 5.24 to 6.61 | 0.32 | 0.12 | 0.931 | O 52% |
| 22 | 5.39 to 6.75 | 0.35 | 0.15 | 0.928 | O 52% |
| 23 | 5.65 to 6.90 | 0.43 | 0.19 | 0.922 | O 57% |
| 24 | 5.74 to 6.99 | 0.48 | 0.19 | 0.918 | O 57% |
| 25 | 5.92 to 7.25 | 0.44 | 0.12 | 0.913 | O 65% |
| 26 | 6.00 to 7.32 | 0.56 | 0.18 | 0.909 | O 68% |
| 27 | 6.50 to 7.48 | 0.50 | 0.15 | 0.901 | O 72% |
| 28 | 6.67 to 7.53 | 0.55 | 0.16 | 0.898 | O 73% |
| 29 | 7.10 to 8.12 | 0.46 | 0.14 | 0.889 | O 82% |
| 30 | 7.12 to 8.17 | 0.44 | 0.17 | 0.886 | O 82% |
| 31 | 7.39 to 8.28 | 0.40 | 0.20 | 0.882 | O 80% |
| 32 | 7.51 to 8.31 | 0.42 | 0.19 | 0.879 | O 82% |
| 33 | 7.71 to 8.38 | 0.42 | 0.16 | 0.873 | O 85% |
| 34 | 7.98 to 8.63 | 0.48 | 0.16 | 0.867 | O 84% |
| 35 | 8.30 to 9.08 | 0.59 | 0.11 | 0.855 | O 82% |
| 36 | 8.39 to 9.21 | 0.64 | 0.08 | 0.851 | O 82% |
| 37 | 8.51 to 9.23 | 0.62 | 0.13 | 0.848 | O 80% |
| 38 | 8.63 to 9.30 | 0.58 | 0.12 | 0.845 | O 80% |
| 39 | 8.74 to 9.58 | 0.50 | 0.13 | 0.839 | O 78% |
| 40 | 8.89 to 9.71 | 0.49 | 0.11 | 0.836 | O 77% |
| 41 | 9.37 to 10.58 | 0.74 | 0.09 | 0.808 | O 85% |
| 42 | 9.49 to 10.64 | 0.71 | 0.11 | 0.805 | O 86% |
| 43 | 9.73 to 10.99 | 0.62 | 0.13 | 0.795 | O 83% |
| 44 | 9.80 to 11.04 | 0.59 | 0.12 | 0.793 | O 83% |
| 45 | 10.90 to 11.42 | 0.75 | 0.09 | 0.775 | O 84% |
| 46 | 11.07 to 11.46 | 0.80 | 0.03 | 0.769 | O 85% |
| 47 | 11.25 to 11.64 | 0.80 | 0.07 | 0.761 | O 86% |
| 48 | 11.35 to 11.74 | 0.80 | 0.05 | 0.756 | O 86% |
| 49 | 11.62 to 11.96 | 0.82 | 0.05 | 0.750 | O 87% |
| 50 | 11.65 to 12.11 | 0.83 | 0.08 | 0.745 | O 86% |
| 51 | 11.79 to 12.24 | 0.81 | 0.09 | 0.741 | O 85% |
| 52 | 11.85 to 12.29 | 0.86 | 0.08 | 0.738 | O 87% |
| 53 | 12.30 to 13.00 | 0.79 | 0.10 | 0.723 | O 78% |
| 54 | 12.33 to 13.08 | 0.82 | 0.13 | 0.720 | O 78% |
| 55 | 12.51 to 13.24 | 0.80 | 0.15 | 0.709 | O 78% |
| 56 | 12.59 to 13.31 | 0.85 | 0.23 | 0.705 | O 75% |
| 57 | 12.93 to 13.58 | 0.55 | 0.17 | 0.696 | O 64% |
| 58 | 13.13 to 13.61 | 0.52 | 0.17 | 0.690 | O 65% |
| 59 | 13.49 to 13.82 | 0.48 | 0.16 | 0.681 | O 58% |
| 60 | 13.67 to 14.01 | 0.50 | 0.13 | 0.676 | O 64% |
| 61 | 13.77 to 14.52 | 0.58 | 0.11 | 0.666 | O 67% |
| 62 | 13.83 to 14.60 | 0.56 | 0.10 | 0.662 | O 65% |
| 63 | 13.94 to 14.80 | 0.61 | 0.09 | 0.655 | O 67% |
| 64 | 13.98 to 14.89 | 0.54 | 0.07 | 0.650 | O 65% |
| 65 | 14.78 to 15.38 | 0.58 | 0.06 | 0.631 | O 65% |
| 66 | 14.79 to 15.62 | 0.56 | 0.09 | 0.625 | O 65% |
| 67 | 15.23 to 16.16 | 0.62 | 0.05 | 0.607 | O 70% |
| 68 | 15.26 to 16.32 | 0.61 | 0.06 | 0.602 | O 68% |
| 69 | 16.70 to 16.98 | 0.53 | 0.04 | 0.564 | O 71% |
| 70 | 16.76 to 17.07 | 0.55 | 0.05 | 0.561 | O 72% |
| 71 | 16.88 to 17.24 | 0.56 | 0.05 | 0.556 | O 77% |
| 72 | 16.93 to 17.32 | 0.59 | 0.04 | 0.553 | O 80% |
| 73 | 17.15 to 17.64 | 0.64 | 0.08 | 0.544 | O 83% |
| 74 | 17.35 to 17.81 | 0.65 | 0.09 | 0.539 | O 84% |
| 75 | 17.74 to 18.44 | 0.69 | 0.07 | 0.524 | O 88% |
| 76 | 17.78 to 18.63 | 0.69 | 0.07 | 0.519 | O 86% |
| 77 | 19.67 to 20.96 | 0.73 | 0.05 | 0.447 | Si 50% |
| 78 | 20.02 to 21.21 | 0.74 | 0.07 | 0.442 | Si 50% |
| 79 | 20.71 to 21.43 | 0.76 | 0.06 | 0.421 | O 59% |
| 80 | 20.78 to 21.59 | 0.74 | 0.05 | 0.416 | O 61% |
| 81 | 21.78 to 23.67 | 0.77 | 0.18 | 0.365 | Si 50% |
| 82 | 21.82 to 23.69 | 0.77 | 0.19 | 0.361 | Si 50% |
| 83 | 22.12 to 24.22 | 0.60 | 0.07 | 0.352 | Si 63% |
| 84 | 22.21 to 24.29 | 0.61 | 0.05 | 0.347 | Si 63% |
| 85 | 23.93 to 24.70 | 0.86 | 0.20 | 0.324 | Si 52% |
| 86 | 24.04 to 24.80 | 0.87 | 0.17 | 0.318 | Si 53% |
| 87 | 24.24 to 25.47 | 0.93 | 0.09 | 0.309 | O 62% |
| 88 | 24.30 to 25.57 | 0.92 | 0.09 | 0.304 | O 63% |
| 89 | 25.29 to 26.44 | 0.88 | 0.01 | 0.283 | O 71% |
| 90 | 25.33 to 26.83 | 0.89 | 0.03 | 0.278 | O 68% |
| 91 | 26.50 to 28.54 | 0.83 | 0.04 | 0.252 | O 69% |
| 92 | 26.59 to 29.07 | 0.86 | 0.04 | 0.240 | O 68% |
| 93 | 29.22 to 29.46 | 0.62 | 0.02 | 0.205 | O 71% |
| 94 | 29.33 to 29.52 | 0.61 | 0.02 | 0.204 | O 70% |
| 95 | 30.37 to 30.95 | 0.53 | 0.02 | 0.181 | O 71% |
| 96 | 30.53 to 31.25 | 0.55 | 0.04 | 0.177 | O 72% |
| 97 | 31.05 to 31.66 | 0.59 | 0.03 | 0.171 | O 71% |
| 98 | 31.08 to 32.07 | 0.57 | 0.04 | 0.168 | O 71% |
| 99 | 32.05 to 32.55 | 0.54 | 0.02 | 0.155 | O 74% |
| 100 | 32.20 to 32.86 | 0.55 | 0.02 | 0.151 | O 73% |
| 101 | 32.56 to 34.14 | 0.54 | 0.03 | 0.138 | O 77% |
| 102 | 32.63 to 34.16 | 0.54 | 0.03 | 0.137 | O 77% |
| 103 | 32.78 to 34.24 | 0.53 | 0.02 | 0.133 | O 79% |
| 104 | 33.14 to 34.36 | 0.53 | 0.03 | 0.129 | O 81% |
| 105 | 34.00 to 34.84 | 0.56 | 0.04 | 0.125 | O 82% |
| 106 | 34.08 to 34.97 | 0.57 | 0.03 | 0.123 | O 81% |
| 107 | 34.35 to 35.75 | 0.55 | 0.02 | 0.117 | O 76% |
| 108 | 34.63 to 36.78 | 0.54 | 0.02 | 0.112 | O 73% |

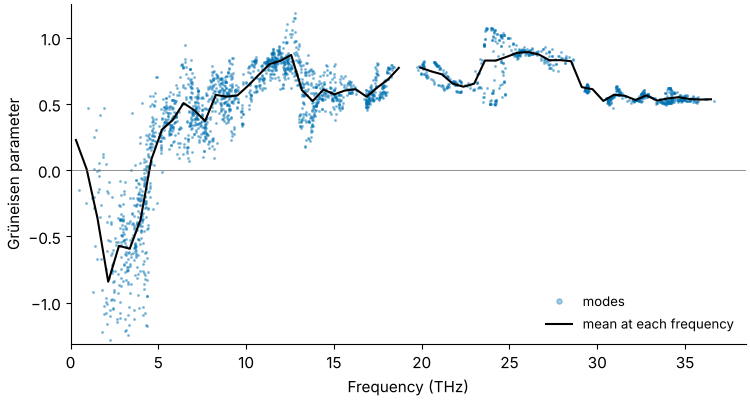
The volume Grüneisen parameters of 2,500 modes of ordering F3-2 picked at random from the mesh, of which 12 lie outside the plot. A positive one softens as the crystal swells. Modes with a negative one hold 20.3% of the heat capacity at 300 K.

#### Expansion to first order

Warming at a fixed cell builds up a thermal pressure, positive in compression, whose slope with temperature is Σ c·γᵢ/V over the modes, where c is a mode's heat capacity. Letting the cell yield turns that into α = S·Σ c·γ/V. At 300 K, Cv = 1.9233 k per atom and V = 12.131 Å³ per atom, so Cv/V = 2.1890 MPa/K.

| Direction | γ, weighted by heat capacity | Thermal pressure's slope (MPa/K) | α (10⁻⁶/K) |
| --- | --- | --- | --- |
| xx | 0.214 | 0.468 | −0.31 |
| yy | 0.370 | 0.809 | 2.18 |
| zz | 0.464 | 1.016 | 4.66 |
| yz | 0.000 | 0.000 | 0.00 |
| xz | 0.000 | 0.000 | 0.00 |
| xy | 0.000 | 0.000 | 0.00 |

The first three add up to a volume coefficient of 6.5×10⁻⁶/K, and the shears are engineering strains. The tensor's principal values are −0.3, 2.2, 4.7×10⁻⁶/K. Zero-point motion alone swells the static cell by 0.61% in volume. The heat capacity at constant pressure adds T·V·α·C·α, which is 0.0017 k per atom at 300 K.

| T (K) | γ = αBV/Cv | α along a (10⁻⁶/K) | along b | along c | α volume | Volume over the static one (%) | Cp (J/(K mol of atoms)) |
| --- | --- | --- | --- | --- | --- | --- | --- |
| 30 | −0.491 | −0.36 | 0.00 | −0.05 | −0.41 | 0.609 | 0.744 |
| 40 | −0.416 | −0.68 | −0.06 | 0.07 | −0.67 | 0.608 | 1.416 |
| 50 | −0.327 | −0.97 | −0.09 | 0.26 | −0.80 | 0.607 | 2.153 |
| 75 | −0.129 | −1.38 | −0.05 | 0.83 | −0.59 | 0.606 | 4.055 |
| 100 | 0.015 | −1.47 | 0.12 | 1.45 | 0.10 | 0.605 | 5.913 |
| 125 | 0.115 | −1.42 | 0.37 | 2.05 | 0.99 | 0.606 | 7.658 |
| 150 | 0.185 | −1.31 | 0.64 | 2.60 | 1.94 | 0.610 | 9.254 |
| 200 | 0.275 | −1.00 | 1.22 | 3.51 | 3.72 | 0.624 | 11.993 |
| 250 | 0.327 | −0.65 | 1.74 | 4.17 | 5.26 | 0.647 | 14.209 |
| 300 | 0.361 | −0.31 | 2.18 | 4.66 | 6.53 | 0.676 | 16.005 |
| 350 | 0.384 | −0.01 | 2.55 | 5.02 | 7.57 | 0.712 | 17.460 |
| 400 | 0.400 | 0.26 | 2.84 | 5.30 | 8.41 | 0.752 | 18.638 |
| 450 | 0.411 | 0.48 | 3.08 | 5.52 | 9.09 | 0.795 | 19.594 |
| 500 | 0.419 | 0.68 | 3.27 | 5.69 | 9.64 | 0.842 | 20.372 |
| 600 | 0.431 | 0.97 | 3.55 | 5.93 | 10.46 | 0.943 | 21.535 |
| 700 | 0.438 | 1.18 | 3.74 | 6.09 | 11.02 | 1.050 | 22.339 |
| 800 | 0.442 | 1.34 | 3.88 | 6.20 | 11.41 | 1.163 | 22.913 |
| 900 | 0.446 | 1.45 | 3.97 | 6.28 | 11.70 | 1.278 | 23.335 |
| 1000 | 0.448 | 1.53 | 4.04 | 6.33 | 11.91 | 1.396 | 23.654 |

Under 30 K the mesh is too coarse for the few modes that count.

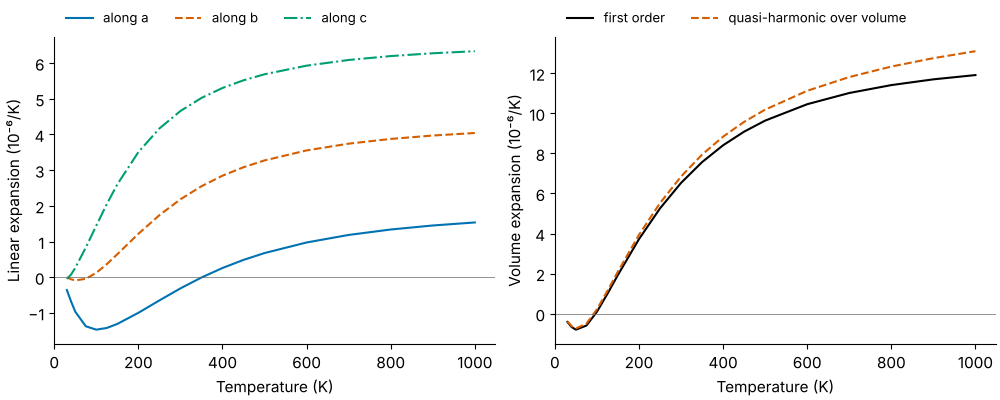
The coefficients of thermal expansion of ordering F3-2, along the conventional cell's axes to first order (left) and of its volume (right). The quasi-harmonic curve ends where its least free energy leaves the volumes in the fit, or at 1,000 K.

#### The quasi-harmonic approximation over volume

At each of these volumes the cell's shape and the atoms were relaxed in the static potential, and the phonons were calculated again. Energies are in meV per atom, the static one being measured from the static minimum.

| Change (%) | Volume (Å³/atom) | Static energy | Static pressure (GPa) | Lowest mode (THz) | Mean (THz) | Phonons' free energy at 0 K | 300 K | 600 K | 900 K | In the fit |
| --- | --- | --- | --- | --- | --- | --- | --- | --- | --- | --- |
| −3.5 | 11.706 | 5.84 | 4.488 | 0.41 | 15.364 | 95.31 | 74.25 | 5.44 | −97.14 | yes |
| −2.0 | 11.888 | 1.88 | 2.504 | 0.41 | 15.229 | 94.47 | 73.34 | 4.18 | −98.85 | yes |
| −1.0 | 12.009 | 0.46 | 1.232 | 0.41 | 15.139 | 93.91 | 72.73 | 3.34 | −99.98 | yes |
| 0.0 | 12.131 | 0.00 | 0.000 | 0.41 | 15.049 | 93.36 | 72.12 | 2.48 | −101.14 | yes |
| 1.0 | 12.252 | 0.45 | −1.190 | 0.41 | 14.959 | 92.80 | 71.50 | 1.62 | −102.31 | yes |
| 2.0 | 12.373 | 1.79 | −2.341 | 0.41 | 14.869 | 92.24 | 70.87 | 0.74 | −103.51 | yes |
| 3.5 | 12.555 | 5.40 | −3.990 | 0.40 | 14.735 | 91.41 | 69.92 | −0.61 | −105.34 | yes |
| 5.0 | 12.737 | 10.82 | −5.546 | 0.40 | 14.600 | 90.57 | 68.96 | −1.98 | −107.22 | yes |
| 7.0 | 12.980 | 20.70 | −7.479 | 0.39 | 14.422 | 89.47 | 67.65 | −3.87 | −109.81 | yes |
| 9.5 | 13.283 | 36.97 | −9.663 | 0.39 | 14.203 | 88.11 | 66.00 | −6.30 | −113.17 | yes |

The static energy is fitted by a third-order Birch–Murnaghan curve, which gives the calculated pressures within 0.04 GPa, and the phonons' free energy by a parabola, which misses it at 300 K by at most 0.004 meV per atom. Their sum F is least at the equilibrium volume. There B = V·∂²F/∂V², α = (∂s/∂V)/B with s the entropy, and Cp = Cv + T·V·B·α².

| T (K) | Volume (Å³/atom) | B (GPa) | α volume (10⁻⁶/K) | The same to first order | Cp (J/(K mol of atoms)) |
| --- | --- | --- | --- | --- | --- |
| 0 | 12.2045 | 119.3 | 0.0 | 0.0 | 0.000 |
| 50 | 12.2041 | 119.3 | −0.7 | −0.8 | 2.151 |
| 75 | 12.2041 | 119.2 | −0.5 | −0.6 | 4.062 |
| 100 | 12.2041 | 119.2 | 0.2 | 0.1 | 5.929 |
| 125 | 12.2041 | 119.1 | 1.1 | 1.0 | 7.681 |
| 150 | 12.2045 | 119.0 | 2.1 | 1.9 | 9.283 |
| 200 | 12.2064 | 118.8 | 3.9 | 3.7 | 12.028 |
| 250 | 12.2092 | 118.5 | 5.5 | 5.3 | 14.248 |
| 300 | 12.2131 | 118.2 | 6.8 | 6.5 | 16.045 |
| 350 | 12.2179 | 117.9 | 7.9 | 7.6 | 17.501 |
| 400 | 12.2230 | 117.6 | 8.8 | 8.4 | 18.678 |
| 450 | 12.2285 | 117.3 | 9.6 | 9.1 | 19.632 |
| 500 | 12.2344 | 117.0 | 10.2 | 9.6 | 20.409 |
| 600 | 12.2474 | 116.3 | 11.1 | 10.5 | 21.571 |
| 700 | 12.2616 | 115.6 | 11.8 | 11.0 | 22.374 |
| 800 | 12.2766 | 114.8 | 12.3 | 11.4 | 22.948 |
| 900 | 12.2920 | 114.1 | 12.8 | 11.7 | 23.370 |
| 1000 | 12.3078 | 113.3 | 13.1 | 11.9 | 23.690 |

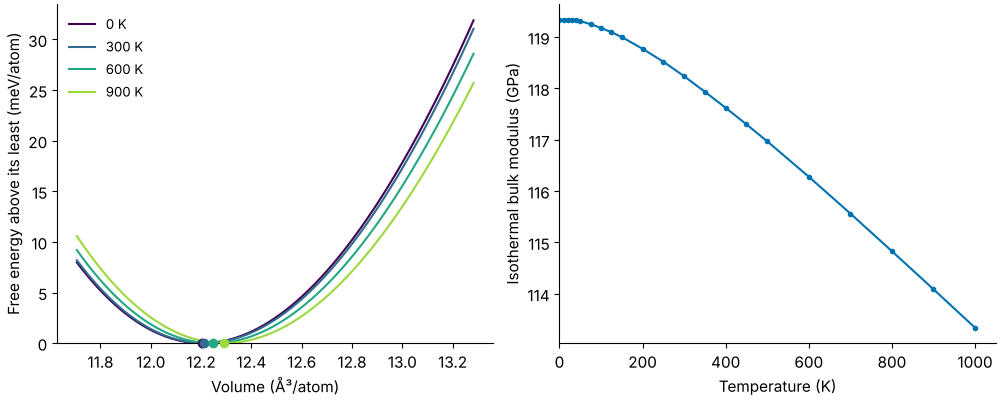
The fitted quasi-harmonic free energy of ordering F3-2 against volume, each curve measured from its own lowest value, with a dot on each minimum that lies inside the range (left). The bulk modulus is the curvature at the minimum (right).

#### Error bars

The first-order calculation was repeated with a supercell of 1548 atoms, a mesh of 8×4×4 and strains of ±1.0%. Its lowest mode is 0.48 THz. At 300 K the two runs give the following.

| Run | α along a (10⁻⁶/K) | along b | along c | α volume | γ = αBV/Cv | Static B (GPa) | Cp (J/(K mol of atoms)) | Entropy (J/(K mol of atoms)) |
| --- | --- | --- | --- | --- | --- | --- | --- | --- |
| Main | −0.31 | 2.18 | 4.66 | 6.53 | 0.36 | 121.08 | 16.01 | 15.38 |
| Repeated | −0.33 | 2.19 | 4.62 | 6.48 | 0.36 | 121.07 | 16.01 | 15.39 |

The fit over volume was repeated without an outer volume.

| Fit | B (GPa) | α volume (10⁻⁶/K) |
| --- | --- | --- |
| All volumes | 118.24 | 6.85 |
| Without the smallest | 118.65 | 6.74 |
| Without the largest | 118.16 | 6.86 |

The potential was tested against r²SCAN+rVV10 in a cell of 36 atoms of ordering F3-2, at rest and with every atom moved at random by about 0.06 Å along each axis, one way and then the opposite way. The part of the forces that changes sign is harmonic, and the part that keeps its sign is anharmonic.

| Part | DFT's rms force (eV/Å) | The potential's over DFT's, by least squares | Rms miss |
| --- | --- | --- | --- |
| Harmonic | 2.5611 | 1.01 | 2% |
| Anharmonic | 0.7751 | 1.03 | 4% |

Scaling each set of constants to match DFT gives a further row. The expansion goes as the cubic constants over the square of the harmonic ones, γ as their plain ratio, B as the harmonic ones, and the entropy as −1.5R times their logarithm.

| Value | Source | Arithmetic | Change |
| --- | --- | --- | --- |
| Volume expansion, first order (10⁻⁶/K) | supercell, mesh and strain | 6.48 − 6.53 | −0.05 |
| Volume expansion, first order (10⁻⁶/K) | the two theories | 6.85 − 6.53 | 0.32 |
| Volume expansion, first order (10⁻⁶/K) | the potential against DFT | 6.53 × (1.01²/1.03 − 1) | −0.06 |
| Volume expansion, quasi-harmonic over volume (10⁻⁶/K) | the two theories | 6.53 − 6.85 | −0.32 |
| Volume expansion, quasi-harmonic over volume (10⁻⁶/K) | the fit's range | 6.74 − 6.85 | −0.11 |
| Volume expansion, quasi-harmonic over volume (10⁻⁶/K) | the potential against DFT | 6.85 × (1.01²/1.03 − 1) | −0.07 |
| Grüneisen parameter, αBV/Cv | supercell, mesh and strain | 0.36 − 0.36 | 0.00 |
| Grüneisen parameter, αBV/Cv | the two theories | 0.32 × 0.0553, which is BV/Cv in 10⁶ K | 0.02 |
| Grüneisen parameter, αBV/Cv | the potential against DFT | 0.36 × (1.01/1.03 − 1) | −0.01 |
| Cp (J/(K mol of atoms)) | supercell, mesh and strain | 16.01 − 16.01 | 0.00 |
| Cp (J/(K mol of atoms)) | the expansion's bar | 2 × 0.33/7.16 × 0.01, which is Cp − Cv; 7.16 is the sum of the principal expansions without their signs | 0.00 |
| Vibrational entropy (J/(K mol of atoms)) | supercell, mesh and strain | 15.39 − 15.38 | 0.01 |
| Vibrational entropy (J/(K mol of atoms)) | the potential against DFT | 1.5R × ln 1.01 | 0.12 |
| Static bulk modulus (GPa) | supercell, mesh and strain | 121.07 − 121.08 | −0.01 |
| Static bulk modulus (GPa) | the potential against DFT | 121.08 × (1/1.01 − 1) | −1.20 |
| Bulk modulus, quasi-harmonic over volume (GPa) | the fit's range | 118.65 − 118.24 | 0.41 |
| Bulk modulus, quasi-harmonic over volume (GPa) | the potential against DFT | 118.24 × (1/1.01 − 1) | −1.17 |

A value's bar is the root of the sum of the squares of its changes, and at least one in the last place that is printed.

### Ordering F3-1

The ordering (P2/c, 36 atoms) was taken from DFT and relaxed again in the learned potential, since phonons need a structure at rest in the forces that are used. Its volume went from 12.274 to 12.126 Å³ per atom, a change of −1.2%, and the furthest that an atom moved within the cell was 0.034 Å. The conventional cell is then a = 9.227, b = 8.911 and c = 5.309 Å, with α = 90.0°, β = 90.3° and γ = 90.0°.

The force constants come from moving each of the 36 atoms of the primitive cell by ±0.02 Å along three axes, in a supercell of 3384 atoms whose shortest repeat is 34.8 Å. On a mesh of 12×6×6 wave vectors, which avoids Γ, the frequencies reach 36.72 THz and average 15.05 THz. The lowest is 0.36 THz, so none is imaginary.

The mesh's modes are spread as follows, per atom of the crystal. Each mode is divided among the elements by their shares of its kinetic energy.

| Frequency (THz) | All | O | Si | Sn | Pb |
| --- | --- | --- | --- | --- | --- |
| 0.00 to 1.22 | 0.0062 | 0.0018 | 0.0010 | 0.0011 | 0.0023 |
| 1.22 to 2.45 | 0.0828 | 0.0212 | 0.0093 | 0.0101 | 0.0422 |
| 2.45 to 3.67 | 0.1793 | 0.0764 | 0.0258 | 0.0286 | 0.0484 |
| 3.67 to 4.90 | 0.2158 | 0.1111 | 0.0312 | 0.0315 | 0.0420 |
| 4.90 to 6.12 | 0.1259 | 0.0637 | 0.0188 | 0.0320 | 0.0114 |
| 6.12 to 7.35 | 0.1838 | 0.1249 | 0.0292 | 0.0257 | 0.0040 |
| 7.35 to 8.57 | 0.1708 | 0.1406 | 0.0226 | 0.0057 | 0.0018 |
| 8.57 to 9.79 | 0.1635 | 0.1301 | 0.0255 | 0.0057 | 0.0021 |
| 9.79 to 11.02 | 0.1083 | 0.0922 | 0.0135 | 0.0014 | 0.0011 |
| 11.02 to 12.24 | 0.2031 | 0.1732 | 0.0218 | 0.0059 | 0.0023 |
| 12.24 to 13.47 | 0.1565 | 0.1144 | 0.0373 | 0.0027 | 0.0021 |
| 13.47 to 14.69 | 0.1658 | 0.1087 | 0.0505 | 0.0042 | 0.0024 |
| 14.69 to 15.91 | 0.1082 | 0.0712 | 0.0314 | 0.0039 | 0.0017 |
| 15.91 to 17.14 | 0.1057 | 0.0774 | 0.0246 | 0.0027 | 0.0011 |
| 17.14 to 18.36 | 0.1196 | 0.1002 | 0.0156 | 0.0027 | 0.0011 |
| 18.36 to 19.59 | 0.0161 | 0.0147 | 0.0008 | 0.0005 | 0.0001 |
| 19.59 to 20.81 | 0.0585 | 0.0303 | 0.0271 | 0.0008 | 0.0003 |
| 20.81 to 22.04 | 0.0640 | 0.0355 | 0.0280 | 0.0004 | 0.0001 |
| 22.04 to 23.26 | 0.0526 | 0.0258 | 0.0265 | 0.0002 | 0.0001 |
| 23.26 to 24.48 | 0.0956 | 0.0432 | 0.0522 | 0.0001 | 0.0001 |
| 24.48 to 25.71 | 0.0788 | 0.0445 | 0.0342 | 0.0001 | 0.0000 |
| 25.71 to 26.93 | 0.0541 | 0.0379 | 0.0162 | 0.0000 | 0.0000 |
| 26.93 to 28.16 | 0.0306 | 0.0212 | 0.0093 | 0.0000 | 0.0000 |
| 28.16 to 29.38 | 0.0157 | 0.0109 | 0.0048 | 0.0000 | 0.0000 |
| 29.38 to 30.61 | 0.0793 | 0.0560 | 0.0231 | 0.0002 | 0.0001 |
| 30.61 to 31.83 | 0.0854 | 0.0608 | 0.0244 | 0.0002 | 0.0000 |
| 31.83 to 33.05 | 0.0719 | 0.0533 | 0.0185 | 0.0001 | 0.0000 |
| 33.05 to 34.28 | 0.1017 | 0.0813 | 0.0203 | 0.0001 | 0.0000 |
| 34.28 to 35.50 | 0.0889 | 0.0690 | 0.0197 | 0.0001 | 0.0000 |
| 35.50 to 36.73 | 0.0117 | 0.0083 | 0.0034 | 0.0000 | 0.0000 |

#### Heat capacity and entropy

With x = hν/kT, a mode adds k·x²eˣ/(eˣ − 1)² to the heat capacity, k[x/(eˣ − 1) − ln(1 − e⁻ˣ)] to the entropy, and hν/2 + kT ln(1 − e⁻ˣ) to the free energy. These are averaged over the mesh, and given per atom. The mean square frequency is 321.83 THz², which corresponds to a Debye temperature of (h/k)·√(5⟨ν²⟩/3) = 1112 K.

| T (K) | Free energy (meV) | Energy (meV) | Entropy (k) | Cv (k) | Cv (J/(g K)) |
| --- | --- | --- | --- | --- | --- |
| 0 | 93.36 | 93.36 | 0.0000 | 0.0000 | 0.0000 |
| 30 | 93.34 | 93.42 | 0.0310 | 0.0899 | 0.0213 |
| 40 | 93.30 | 93.53 | 0.0676 | 0.1703 | 0.0404 |
| 50 | 93.22 | 93.72 | 0.1150 | 0.2588 | 0.0614 |
| 75 | 92.82 | 94.52 | 0.2630 | 0.4872 | 0.1157 |
| 100 | 92.07 | 95.81 | 0.4340 | 0.7106 | 0.1687 |
| 125 | 90.94 | 97.57 | 0.6155 | 0.9205 | 0.2186 |
| 150 | 89.42 | 99.77 | 0.8005 | 1.1124 | 0.2642 |
| 200 | 85.18 | 105.29 | 1.1673 | 1.4417 | 0.3423 |
| 250 | 79.38 | 112.10 | 1.5187 | 1.7078 | 0.4055 |
| 300 | 72.12 | 119.94 | 1.8498 | 1.9232 | 0.4567 |
| 350 | 63.47 | 128.61 | 2.1598 | 2.0974 | 0.4981 |
| 400 | 53.54 | 137.96 | 2.4494 | 2.2382 | 0.5315 |
| 450 | 42.39 | 147.86 | 2.7198 | 2.3522 | 0.5586 |
| 500 | 30.12 | 158.20 | 2.9726 | 2.4448 | 0.5805 |
| 600 | 2.49 | 179.90 | 3.4313 | 2.5826 | 0.6133 |
| 700 | −28.86 | 202.59 | 3.8370 | 2.6772 | 0.6357 |
| 800 | −63.52 | 225.96 | 4.1991 | 2.7441 | 0.6516 |
| 900 | −101.13 | 249.83 | 4.5253 | 2.7928 | 0.6632 |
| 1000 | −141.42 | 274.06 | 4.8215 | 2.8291 | 0.6718 |

#### Stiffness

The cell was strained by ±0.6% in each of the six Voigt directions, with shears as engineering strains, and its atoms were relaxed each time. x, y and z are the Cartesian axes in which the conventional cell's unit vectors are a = (1.000, 0.000, 0.000), b = (0.000, 1.000, 0.000), c = (−0.006, 0.000, 1.000). Stresses are in GPa, and positive in tension.

| Strain | xx | yy | zz | yz | xz | xy | Energy (meV/atom) | Largest shift (Å) |
| --- | --- | --- | --- | --- | --- | --- | --- | --- |
| +xx | 1.144 | 0.510 | 0.367 | 0.000 | 0.031 | 0.000 | 0.266 | 0.019 |
| −xx | −1.184 | −0.526 | −0.380 | 0.000 | −0.033 | 0.000 | 0.272 | 0.019 |
| +yy | 0.510 | 1.107 | 0.534 | 0.000 | 0.012 | 0.000 | 0.256 | 0.014 |
| −yy | −0.526 | −1.111 | −0.541 | 0.000 | −0.011 | 0.000 | 0.257 | 0.014 |
| +zz | 0.370 | 0.534 | 1.489 | 0.000 | 0.012 | 0.000 | 0.343 | 0.010 |
| −zz | −0.377 | −0.540 | −1.505 | 0.000 | −0.013 | 0.000 | 0.346 | 0.011 |
| +yz | 0.002 | 0.000 | 0.001 | 0.329 | 0.000 | 0.000 | 0.079 | 0.010 |
| −yz | 0.001 | 0.000 | 0.001 | −0.329 | 0.000 | 0.000 | 0.079 | 0.010 |
| +xz | 0.025 | 0.011 | 0.013 | 0.000 | 0.279 | 0.000 | 0.068 | 0.016 |
| −xz | −0.038 | −0.013 | −0.012 | 0.000 | −0.275 | 0.000 | 0.067 | 0.017 |
| +xy | −0.005 | −0.002 | 0.000 | 0.000 | 0.001 | 0.397 | 0.095 | 0.008 |
| −xy | −0.005 | −0.002 | 0.000 | 0.000 | 0.001 | −0.397 | 0.095 | 0.008 |

Each column of the stiffness is the difference between two such stresses over 0.012. So C₁₁ = (1.144 − (−1.184))/0.012 = 194.0 GPa. Making the matrix symmetric and giving it the relaxed structure's symmetry changes no entry by more than 0.1 GPa.

| C (GPa) | xx | yy | zz | yz | xz | xy |
| --- | --- | --- | --- | --- | --- | --- |
| xx | 194.0 | 86.3 | 62.2 | 0.0 | 5.3 | 0.0 |
| yy | 86.3 | 184.9 | 89.5 | 0.0 | 2.0 | 0.0 |
| zz | 62.2 | 89.5 | 249.5 | 0.0 | 2.1 | 0.0 |
| yz | 0.0 | 0.0 | 0.0 | 54.8 | 0.0 | 0.0 |
| xz | 5.3 | 2.0 | 2.1 | 0.0 | 46.1 | 0.0 |
| xy | 0.0 | 0.0 | 0.0 | 0.0 | 0.0 | 66.2 |

Its least eigenvalue is 45.9 GPa, so it resists every strain. Its inverse is the compliance S, and one over the sum of S's upper left nine entries is the static bulk modulus under even pressure, 121.3 GPa.

#### Grüneisen parameters

The force constants were calculated again in each of the twelve strained cells. A mode with eigenvector e and angular frequency ω then has γᵢ = −⟨e|∂D/∂εᵢ|e⟩/(2ω²) = −∂ln ω/∂εᵢ, where D is the dynamical matrix, and its volume parameter is the mean of γ along x, y and z. The optical modes at Γ are these. Each tensor is given the relaxed structure's symmetry, since a supercell can have less. Modes within 0.005 THz share their mean. No separate long-range electric term is added to the phonons, so the splitting of longitudinal from transverse optical modes is missing at Γ and rough near it.

| Mode | THz | Mostly | γ xx | γ yy | γ zz | γ volume |
| --- | --- | --- | --- | --- | --- | --- |
| 4 | 1.91 | O 68% | −5.28 | −4.37 | −4.68 | −4.77 |
| 5 | 1.95 | O 49% | −3.54 | −2.76 | −8.32 | −4.88 |
| 6 | 2.92 | Pb 85% | −0.33 | 0.79 | 0.55 | 0.34 |
| 7 | 3.23 | Pb 51% | −0.19 | 0.04 | −1.15 | −0.43 |
| 8 | 3.24 | O 49% | −0.19 | 0.04 | −1.15 | −0.43 |
| 9 | 3.34 | O 63% | 1.46 | −0.45 | −3.71 | −0.90 |
| 10 | 3.55 | O 67% | 3.27 | 1.38 | −1.87 | 0.93 |
| 11 | 3.65 | O 79% | −1.43 | 1.19 | −4.62 | −1.62 |
| 12 | 3.80 | O 42% | −0.82 | 0.14 | −0.45 | −0.38 |
| 13 | 3.80 | O 55% | −0.82 | 0.14 | −0.45 | −0.38 |
| 14 | 3.93 | Pb 54% | 1.03 | −0.70 | −0.53 | −0.07 |
| 15 | 3.95 | O 58% | −1.44 | 1.68 | −0.24 | 0.00 |
| 16 | 4.25 | Sn 63% | 0.51 | 0.76 | 0.40 | 0.55 |
| 17 | 4.32 | O 69% | −0.15 | −0.51 | −0.84 | −0.50 |
| 18 | 4.35 | O 82% | −0.64 | 0.58 | −1.96 | −0.67 |
| 19 | 4.58 | O 71% | 0.30 | −0.01 | −0.56 | −0.09 |
| 20 | 4.71 | Pb 65% | 0.38 | 0.99 | −0.02 | 0.45 |
| 21 | 4.99 | O 53% | 0.50 | 0.62 | −0.37 | 0.25 |
| 22 | 5.53 | O 54% | −0.07 | −0.22 | −0.67 | −0.32 |
| 23 | 6.08 | Sn 64% | 1.37 | 0.47 | 0.34 | 0.73 |
| 24 | 6.09 | O 61% | −0.44 | 0.44 | 0.53 | 0.18 |
| 25 | 6.27 | O 71% | 2.52 | 0.63 | 1.53 | 1.56 |
| 26 | 6.44 | Sn 78% | 0.48 | 0.99 | 0.28 | 0.58 |
| 27 | 6.57 | O 64% | 1.99 | 0.34 | 1.17 | 1.16 |
| 28 | 6.75 | O 63% | −0.19 | 0.66 | 0.45 | 0.31 |
| 29 | 7.01 | O 90% | 0.19 | 0.61 | 0.63 | 0.48 |
| 30 | 7.05 | O 87% | −0.03 | 0.59 | 0.44 | 0.33 |
| 31 | 7.61 | O 89% | −0.25 | 0.11 | 0.30 | 0.05 |
| 32 | 7.75 | O 83% | −0.07 | 0.49 | 0.35 | 0.26 |
| 33 | 7.86 | O 91% | −0.38 | 0.39 | 0.48 | 0.16 |
| 34 | 8.31 | O 86% | −0.72 | 0.15 | 0.50 | −0.02 |
| 35 | 8.96 | O 74% | −0.01 | 0.96 | 1.07 | 0.67 |
| 36 | 9.11 | O 88% | 1.12 | 0.60 | 0.46 | 0.73 |
| 37 | 9.20 | O 83% | 0.47 | 0.97 | 1.00 | 0.81 |
| 38 | 9.37 | O 75% | 0.50 | 1.31 | 0.73 | 0.85 |
| 39 | 9.39 | O 84% | 0.40 | 0.59 | 0.66 | 0.55 |
| 40 | 9.54 | O 86% | 0.91 | 0.26 | 0.37 | 0.51 |
| 41 | 10.38 | O 91% | 1.02 | 0.65 | 0.79 | 0.82 |
| 42 | 10.58 | O 82% | 0.44 | 0.39 | 0.65 | 0.49 |
| 43 | 10.65 | O 81% | 0.99 | 0.91 | 0.74 | 0.88 |
| 44 | 10.87 | O 90% | 0.69 | 0.84 | 1.13 | 0.89 |
| 45 | 11.03 | O 77% | 0.31 | 0.45 | 0.98 | 0.58 |
| 46 | 11.32 | O 85% | 1.17 | 0.57 | 0.61 | 0.78 |
| 47 | 11.44 | O 82% | 0.45 | 0.99 | 0.91 | 0.78 |
| 48 | 11.54 | O 91% | 0.52 | 0.82 | 0.69 | 0.68 |
| 49 | 11.85 | O 82% | 0.64 | 0.98 | 0.28 | 0.63 |
| 50 | 11.97 | O 83% | 0.65 | 0.65 | 0.67 | 0.66 |
| 51 | 12.13 | O 88% | 1.05 | 1.10 | 0.35 | 0.83 |
| 52 | 12.25 | O 89% | 1.50 | 1.15 | 0.67 | 1.11 |
| 53 | 12.26 | O 76% | 0.40 | 0.98 | 0.17 | 0.52 |
| 54 | 12.33 | O 85% | 0.72 | 1.30 | 0.78 | 0.93 |
| 55 | 12.61 | O 81% | 0.75 | 0.98 | 0.21 | 0.65 |
| 56 | 12.73 | O 86% | 1.60 | 1.42 | 0.67 | 1.23 |
| 57 | 13.01 | O 59% | 0.47 | 0.35 | 0.15 | 0.32 |
| 58 | 13.18 | O 50% | 0.30 | 0.56 | −0.07 | 0.26 |
| 59 | 13.51 | O 81% | 0.29 | 0.52 | 0.43 | 0.41 |
| 60 | 13.71 | O 71% | 0.36 | 0.47 | 0.14 | 0.33 |
| 61 | 13.78 | Si 50% | 0.41 | 0.48 | −0.16 | 0.24 |
| 62 | 13.81 | O 68% | 0.37 | 0.66 | 0.38 | 0.47 |
| 63 | 14.16 | O 74% | 0.85 | 1.04 | 0.52 | 0.80 |
| 64 | 14.26 | O 71% | 0.69 | 0.93 | 0.20 | 0.61 |
| 65 | 14.77 | O 61% | 0.93 | 0.40 | 0.38 | 0.57 |
| 66 | 14.80 | O 62% | 0.71 | 0.72 | 0.49 | 0.64 |
| 67 | 15.97 | O 84% | 0.53 | 0.60 | 0.76 | 0.63 |
| 68 | 16.44 | O 83% | 0.72 | 0.55 | 0.59 | 0.62 |
| 69 | 16.53 | O 63% | 0.46 | 0.50 | 0.69 | 0.55 |
| 70 | 16.68 | O 76% | 0.65 | 0.59 | 0.66 | 0.64 |
| 71 | 16.85 | O 60% | 0.63 | 0.34 | 0.53 | 0.50 |
| 72 | 17.07 | O 68% | 0.48 | 0.76 | 0.78 | 0.68 |
| 73 | 17.14 | O 77% | 0.72 | 0.72 | 0.89 | 0.78 |
| 74 | 17.57 | O 87% | 0.77 | 0.54 | 0.75 | 0.68 |
| 75 | 17.77 | O 84% | 0.74 | 0.69 | 0.92 | 0.78 |
| 76 | 18.64 | O 91% | 0.83 | 0.61 | 0.87 | 0.77 |
| 77 | 19.56 | O 52% | 0.19 | 0.62 | 1.45 | 0.75 |
| 78 | 20.17 | Si 49% | 0.29 | 0.62 | 1.55 | 0.82 |
| 79 | 20.69 | O 63% | 0.70 | 0.49 | 1.37 | 0.85 |
| 80 | 21.11 | O 69% | 0.64 | 0.41 | 1.19 | 0.75 |
| 81 | 23.25 | O 69% | 1.60 | 1.15 | 0.77 | 1.17 |
| 82 | 23.83 | O 66% | 1.25 | 0.96 | 0.71 | 0.97 |
| 83 | 24.11 | Si 85% | 0.24 | 0.50 | 0.84 | 0.53 |
| 84 | 24.27 | O 66% | 1.25 | 1.01 | 0.69 | 0.98 |
| 85 | 24.27 | Si 84% | 0.24 | 0.42 | 0.78 | 0.48 |
| 86 | 24.60 | O 72% | 1.37 | 0.85 | 0.56 | 0.93 |
| 87 | 24.65 | Si 83% | 0.40 | 0.54 | 0.78 | 0.57 |
| 88 | 24.80 | O 69% | 1.11 | 0.95 | 0.68 | 0.91 |
| 89 | 24.95 | Si 78% | 0.48 | 0.41 | 0.71 | 0.54 |
| 90 | 25.84 | O 80% | 1.28 | 0.70 | 0.41 | 0.80 |
| 91 | 27.18 | O 65% | 1.20 | 0.69 | 0.49 | 0.79 |
| 92 | 29.22 | O 65% | 1.05 | 0.72 | 0.66 | 0.81 |
| 93 | 29.31 | O 73% | 0.67 | 0.69 | 0.39 | 0.58 |
| 94 | 30.29 | O 76% | 0.60 | 0.52 | 0.23 | 0.45 |
| 95 | 30.32 | O 76% | 0.66 | 0.93 | 0.41 | 0.67 |
| 96 | 30.50 | O 71% | 0.55 | 0.61 | 0.46 | 0.54 |
| 97 | 31.23 | O 80% | 0.54 | 0.72 | 0.30 | 0.52 |
| 98 | 31.51 | O 71% | 0.53 | 0.75 | 0.47 | 0.58 |
| 99 | 31.66 | O 71% | 0.66 | 0.53 | 0.51 | 0.57 |
| 100 | 32.45 | O 74% | 0.16 | 0.30 | 1.04 | 0.50 |
| 101 | 32.53 | O 74% | 0.23 | 0.31 | 1.05 | 0.53 |
| 102 | 32.55 | O 75% | 0.22 | 0.52 | 1.25 | 0.66 |
| 103 | 32.63 | O 75% | 0.29 | 0.52 | 1.23 | 0.68 |
| 104 | 33.90 | O 88% | 0.15 | 0.21 | 1.35 | 0.57 |
| 105 | 33.96 | O 87% | 0.19 | 0.23 | 1.38 | 0.60 |
| 106 | 34.16 | O 87% | 0.18 | 0.30 | 1.47 | 0.65 |
| 107 | 34.52 | O 67% | 0.49 | 0.46 | 0.33 | 0.43 |
| 108 | 34.71 | O 81% | 0.23 | 0.23 | 1.44 | 0.63 |

Over the whole mesh, with the branches numbered by frequency at each wave vector:

| Branch | Range (THz) | Mean γ | Its standard deviation | Heat capacity at 300 K (k) | Mostly |
| --- | --- | --- | --- | --- | --- |
| 1 | 0.36 to 2.26 | −0.65 | 0.36 | 0.994 | Pb 59% |
| 2 | 0.57 to 2.28 | −0.47 | 0.56 | 0.992 | Pb 60% |
| 3 | 0.93 to 2.69 | −0.43 | 0.50 | 0.989 | Pb 41% |
| 4 | 1.94 to 2.83 | −0.87 | 0.96 | 0.987 | O 37% |
| 5 | 2.04 to 3.12 | −0.79 | 0.62 | 0.984 | Pb 38% |
| 6 | 2.61 to 3.36 | −0.59 | 0.40 | 0.982 | O 38% |
| 7 | 2.82 to 3.46 | −0.48 | 0.31 | 0.979 | O 42% |
| 8 | 2.99 to 3.52 | −0.62 | 0.33 | 0.977 | O 50% |
| 9 | 3.14 to 3.69 | −0.56 | 0.33 | 0.974 | O 50% |
| 10 | 3.40 to 3.87 | −0.46 | 0.35 | 0.972 | O 51% |
| 11 | 3.58 to 4.06 | −0.25 | 0.32 | 0.969 | O 49% |
| 12 | 3.69 to 4.18 | −0.29 | 0.27 | 0.967 | O 54% |
| 13 | 3.86 to 4.34 | −0.34 | 0.30 | 0.964 | O 58% |
| 14 | 3.97 to 4.50 | −0.20 | 0.35 | 0.962 | O 54% |
| 15 | 3.99 to 4.80 | −0.05 | 0.30 | 0.959 | O 50% |
| 16 | 4.19 to 4.94 | 0.06 | 0.27 | 0.956 | O 47% |
| 17 | 4.24 to 5.20 | 0.11 | 0.27 | 0.953 | O 47% |
| 18 | 4.28 to 5.26 | 0.00 | 0.33 | 0.950 | O 50% |
| 19 | 4.53 to 6.03 | 0.18 | 0.34 | 0.942 | O 50% |
| 20 | 4.69 to 6.19 | 0.38 | 0.23 | 0.938 | O 52% |
| 21 | 4.84 to 6.66 | 0.32 | 0.21 | 0.932 | O 56% |
| 22 | 4.90 to 6.80 | 0.27 | 0.31 | 0.928 | O 57% |
| 23 | 5.53 to 6.88 | 0.44 | 0.19 | 0.921 | O 63% |
| 24 | 5.79 to 7.02 | 0.52 | 0.22 | 0.917 | O 60% |
| 25 | 6.13 to 7.27 | 0.48 | 0.27 | 0.911 | O 60% |
| 26 | 6.26 to 7.34 | 0.52 | 0.16 | 0.907 | O 63% |
| 27 | 6.44 to 7.43 | 0.53 | 0.18 | 0.904 | O 66% |
| 28 | 6.79 to 7.65 | 0.43 | 0.12 | 0.897 | O 77% |
| 29 | 7.01 to 8.08 | 0.46 | 0.09 | 0.890 | O 81% |
| 30 | 7.06 to 8.22 | 0.48 | 0.12 | 0.887 | O 80% |
| 31 | 7.42 to 8.28 | 0.38 | 0.21 | 0.881 | O 82% |
| 32 | 7.64 to 8.34 | 0.40 | 0.19 | 0.877 | O 82% |
| 33 | 7.74 to 8.50 | 0.41 | 0.19 | 0.872 | O 86% |
| 34 | 8.04 to 8.72 | 0.45 | 0.18 | 0.866 | O 85% |
| 35 | 8.33 to 9.09 | 0.60 | 0.09 | 0.856 | O 83% |
| 36 | 8.41 to 9.22 | 0.58 | 0.14 | 0.851 | O 81% |
| 37 | 8.50 to 9.30 | 0.63 | 0.16 | 0.848 | O 80% |
| 38 | 8.60 to 9.36 | 0.61 | 0.15 | 0.844 | O 79% |
| 39 | 8.71 to 9.58 | 0.51 | 0.13 | 0.839 | O 78% |
| 40 | 8.90 to 9.80 | 0.49 | 0.09 | 0.834 | O 78% |
| 41 | 9.31 to 10.35 | 0.69 | 0.13 | 0.813 | O 87% |
| 42 | 9.50 to 10.84 | 0.65 | 0.10 | 0.802 | O 84% |
| 43 | 9.57 to 10.89 | 0.68 | 0.16 | 0.798 | O 85% |
| 44 | 9.88 to 10.97 | 0.68 | 0.17 | 0.792 | O 84% |
| 45 | 10.78 to 11.27 | 0.75 | 0.08 | 0.777 | O 84% |
| 46 | 11.07 to 11.38 | 0.80 | 0.08 | 0.769 | O 85% |
| 47 | 11.23 to 11.59 | 0.81 | 0.07 | 0.763 | O 85% |
| 48 | 11.41 to 11.76 | 0.76 | 0.06 | 0.757 | O 86% |
| 49 | 11.53 to 11.92 | 0.79 | 0.07 | 0.750 | O 86% |
| 50 | 11.64 to 12.14 | 0.76 | 0.10 | 0.745 | O 84% |
| 51 | 11.86 to 12.20 | 0.82 | 0.07 | 0.740 | O 86% |
| 52 | 11.93 to 12.40 | 0.80 | 0.09 | 0.736 | O 84% |
| 53 | 12.24 to 12.83 | 0.84 | 0.10 | 0.726 | O 80% |
| 54 | 12.32 to 13.00 | 0.82 | 0.16 | 0.720 | O 78% |
| 55 | 12.52 to 13.18 | 0.77 | 0.15 | 0.710 | O 76% |
| 56 | 12.61 to 13.40 | 0.77 | 0.23 | 0.704 | O 73% |
| 57 | 12.91 to 13.63 | 0.61 | 0.19 | 0.697 | O 66% |
| 58 | 13.16 to 13.67 | 0.53 | 0.17 | 0.690 | O 62% |
| 59 | 13.40 to 13.87 | 0.57 | 0.20 | 0.682 | O 68% |
| 60 | 13.59 to 14.25 | 0.52 | 0.18 | 0.673 | O 66% |
| 61 | 13.67 to 14.61 | 0.48 | 0.15 | 0.665 | O 62% |
| 62 | 13.80 to 14.69 | 0.47 | 0.14 | 0.659 | O 62% |
| 63 | 14.07 to 14.85 | 0.61 | 0.07 | 0.654 | O 66% |
| 64 | 14.15 to 14.94 | 0.60 | 0.06 | 0.649 | O 66% |
| 65 | 14.77 to 15.42 | 0.59 | 0.05 | 0.630 | O 66% |
| 66 | 14.86 to 15.65 | 0.56 | 0.10 | 0.624 | O 66% |
| 67 | 15.12 to 16.14 | 0.64 | 0.07 | 0.608 | O 72% |
| 68 | 15.26 to 16.42 | 0.63 | 0.06 | 0.601 | O 70% |
| 69 | 16.61 to 16.92 | 0.58 | 0.06 | 0.567 | O 73% |
| 70 | 16.69 to 17.01 | 0.58 | 0.06 | 0.564 | O 73% |
| 71 | 16.84 to 17.29 | 0.57 | 0.05 | 0.556 | O 76% |
| 72 | 16.93 to 17.34 | 0.60 | 0.05 | 0.553 | O 76% |
| 73 | 17.13 to 17.49 | 0.67 | 0.07 | 0.547 | O 80% |
| 74 | 17.34 to 17.73 | 0.68 | 0.06 | 0.539 | O 86% |
| 75 | 17.60 to 18.26 | 0.67 | 0.09 | 0.526 | O 84% |
| 76 | 18.15 to 19.06 | 0.70 | 0.06 | 0.507 | O 91% |
| 77 | 19.67 to 21.01 | 0.76 | 0.06 | 0.446 | Si 51% |
| 78 | 20.06 to 21.24 | 0.71 | 0.05 | 0.440 | O 49% |
| 79 | 20.68 to 21.57 | 0.77 | 0.08 | 0.421 | O 59% |
| 80 | 20.87 to 21.69 | 0.73 | 0.03 | 0.414 | O 62% |
| 81 | 21.61 to 23.27 | 0.86 | 0.24 | 0.370 | O 54% |
| 82 | 21.68 to 23.85 | 0.73 | 0.13 | 0.360 | Si 51% |
| 83 | 22.03 to 24.16 | 0.61 | 0.07 | 0.353 | Si 65% |
| 84 | 22.14 to 24.37 | 0.60 | 0.07 | 0.347 | Si 62% |
| 85 | 23.57 to 24.54 | 0.88 | 0.18 | 0.328 | Si 53% |
| 86 | 23.78 to 24.85 | 0.89 | 0.19 | 0.320 | O 51% |
| 87 | 24.25 to 25.17 | 0.91 | 0.11 | 0.312 | O 57% |
| 88 | 24.42 to 25.93 | 0.91 | 0.09 | 0.305 | O 61% |
| 89 | 24.94 to 26.06 | 0.92 | 0.07 | 0.290 | O 66% |
| 90 | 25.86 to 26.75 | 0.86 | 0.06 | 0.274 | O 71% |
| 91 | 26.40 to 28.50 | 0.85 | 0.03 | 0.256 | O 69% |
| 92 | 27.03 to 29.12 | 0.80 | 0.02 | 0.234 | O 70% |
| 93 | 29.32 to 29.84 | 0.60 | 0.02 | 0.201 | O 70% |
| 94 | 29.81 to 30.33 | 0.63 | 0.02 | 0.191 | O 70% |
| 95 | 30.31 to 30.69 | 0.62 | 0.06 | 0.184 | O 72% |
| 96 | 30.46 to 31.16 | 0.60 | 0.07 | 0.179 | O 72% |
| 97 | 30.73 to 31.70 | 0.55 | 0.05 | 0.174 | O 70% |
| 98 | 31.01 to 32.19 | 0.54 | 0.02 | 0.167 | O 72% |
| 99 | 31.51 to 32.51 | 0.55 | 0.02 | 0.159 | O 73% |
| 100 | 32.00 to 32.85 | 0.54 | 0.02 | 0.152 | O 73% |
| 101 | 32.53 to 34.25 | 0.51 | 0.03 | 0.138 | O 76% |
| 102 | 32.63 to 34.28 | 0.56 | 0.06 | 0.136 | O 77% |
| 103 | 32.77 to 34.38 | 0.52 | 0.03 | 0.132 | O 80% |
| 104 | 33.02 to 34.47 | 0.54 | 0.03 | 0.130 | O 80% |
| 105 | 33.95 to 34.76 | 0.53 | 0.03 | 0.126 | O 82% |
| 106 | 34.10 to 34.89 | 0.58 | 0.06 | 0.124 | O 81% |
| 107 | 34.29 to 35.79 | 0.55 | 0.02 | 0.117 | O 76% |
| 108 | 34.65 to 36.72 | 0.54 | 0.03 | 0.113 | O 73% |

#### Expansion to first order

Warming at a fixed cell builds up a thermal pressure, positive in compression, whose slope with temperature is Σ c·γᵢ/V over the modes, where c is a mode's heat capacity. Letting the cell yield turns that into α = S·Σ c·γ/V. At 300 K, Cv = 1.9232 k per atom and V = 12.126 Å³ per atom, so Cv/V = 2.1898 MPa/K.

| Direction | γ, weighted by heat capacity | Thermal pressure's slope (MPa/K) | α (10⁻⁶/K) |
| --- | --- | --- | --- |
| xx | 0.374 | 0.820 | 2.34 |
| yy | 0.464 | 1.016 | 4.60 |
| zz | 0.210 | 0.461 | −0.38 |
| yz | 0.000 | 0.000 | 0.00 |
| xz | −0.024 | −0.052 | −1.57 |
| xy | 0.000 | 0.000 | 0.00 |

The first three add up to a volume coefficient of 6.6×10⁻⁶/K, and the shears are engineering strains. The tensor's principal values are −0.6, 2.6, 4.6×10⁻⁶/K. Zero-point motion alone swells the static cell by 0.61% in volume. The heat capacity at constant pressure adds T·V·α·C·α, which is 0.0017 k per atom at 300 K.

| T (K) | γ = αBV/Cv | α along a (10⁻⁶/K) | along b | along c | α volume | Volume over the static one (%) | Cp (J/(K mol of atoms)) |
| --- | --- | --- | --- | --- | --- | --- | --- |
| 30 | −0.456 | 0.02 | −0.01 | −0.39 | −0.38 | 0.608 | 0.747 |
| 40 | −0.386 | −0.03 | 0.13 | −0.72 | −0.62 | 0.608 | 1.416 |
| 50 | −0.302 | −0.06 | 0.34 | −1.01 | −0.73 | 0.607 | 2.152 |
| 75 | −0.114 | 0.00 | 0.90 | −1.42 | −0.52 | 0.605 | 4.051 |
| 100 | 0.024 | 0.19 | 1.49 | −1.52 | 0.16 | 0.605 | 5.909 |
| 125 | 0.122 | 0.46 | 2.07 | −1.47 | 1.05 | 0.606 | 7.654 |
| 150 | 0.190 | 0.75 | 2.60 | −1.36 | 1.99 | 0.610 | 9.251 |
| 200 | 0.278 | 1.35 | 3.48 | −1.05 | 3.77 | 0.624 | 11.991 |
| 250 | 0.330 | 1.89 | 4.12 | −0.70 | 5.30 | 0.647 | 14.208 |
| 300 | 0.364 | 2.34 | 4.60 | −0.37 | 6.57 | 0.677 | 16.005 |
| 350 | 0.386 | 2.71 | 4.96 | −0.06 | 7.61 | 0.712 | 17.460 |
| 400 | 0.402 | 3.01 | 5.24 | 0.20 | 8.45 | 0.753 | 18.639 |
| 450 | 0.413 | 3.25 | 5.45 | 0.43 | 9.12 | 0.797 | 19.594 |
| 500 | 0.421 | 3.44 | 5.62 | 0.62 | 9.68 | 0.844 | 20.372 |
| 600 | 0.433 | 3.72 | 5.86 | 0.92 | 10.49 | 0.945 | 21.536 |
| 700 | 0.440 | 3.91 | 6.02 | 1.13 | 11.05 | 1.053 | 22.340 |
| 800 | 0.444 | 4.05 | 6.13 | 1.28 | 11.45 | 1.165 | 22.914 |
| 900 | 0.447 | 4.14 | 6.21 | 1.39 | 11.73 | 1.281 | 23.336 |
| 1000 | 0.450 | 4.21 | 6.26 | 1.48 | 11.95 | 1.400 | 23.655 |

Under 30 K the mesh is too coarse for the few modes that count.

#### The quasi-harmonic approximation over volume

At each of these volumes the cell's shape and the atoms were relaxed in the static potential, and the phonons were calculated again. Energies are in meV per atom, the static one being measured from the static minimum.

| Change (%) | Volume (Å³/atom) | Static energy | Static pressure (GPa) | Lowest mode (THz) | Mean (THz) | Phonons' free energy at 0 K | 300 K | 600 K | 900 K | In the fit |
| --- | --- | --- | --- | --- | --- | --- | --- | --- | --- | --- |
| −3.5 | 11.701 | 5.85 | 4.504 | 0.37 | 15.366 | 95.32 | 74.28 | 5.48 | −97.08 | yes |
| −2.0 | 11.883 | 1.88 | 2.510 | 0.37 | 15.229 | 94.48 | 73.34 | 4.19 | −98.83 | yes |
| −1.0 | 12.004 | 0.46 | 1.234 | 0.37 | 15.140 | 93.92 | 72.74 | 3.35 | −99.96 | yes |
| 0.0 | 12.126 | 0.00 | 0.000 | 0.36 | 15.050 | 93.36 | 72.12 | 2.49 | −101.13 | yes |
| 1.0 | 12.247 | 0.45 | −1.191 | 0.36 | 14.960 | 92.80 | 71.50 | 1.62 | −102.31 | yes |
| 2.0 | 12.368 | 1.79 | −2.342 | 0.37 | 14.870 | 92.25 | 70.87 | 0.75 | −103.49 | yes |
| 3.5 | 12.550 | 5.40 | −3.990 | 0.37 | 14.736 | 91.41 | 69.92 | −0.60 | −105.33 | yes |
| 5.0 | 12.732 | 10.82 | −5.543 | 0.37 | 14.602 | 90.58 | 68.96 | −1.97 | −107.21 | yes |
| 7.0 | 12.974 | 20.68 | −7.465 | 0.36 | 14.425 | 89.49 | 67.65 | −3.87 | −109.81 | yes |
| 9.5 | 13.278 | 36.89 | −9.621 | 0.35 | 14.208 | 88.14 | 65.99 | −6.34 | −113.24 | yes |

The static energy is fitted by a third-order Birch–Murnaghan curve, which gives the calculated pressures within 0.05 GPa, and the phonons' free energy by a parabola, which misses it at 300 K by at most 0.013 meV per atom. Their sum F is least at the equilibrium volume. There B = V·∂²F/∂V², α = (∂s/∂V)/B with s the entropy, and Cp = Cv + T·V·B·α².

| T (K) | Volume (Å³/atom) | B (GPa) | α volume (10⁻⁶/K) | The same to first order | Cp (J/(K mol of atoms)) |
| --- | --- | --- | --- | --- | --- |
| 0 | 12.1990 | 119.6 | 0.0 | 0.0 | 0.000 |
| 50 | 12.1990 | 119.5 | −0.7 | −0.7 | 2.149 |
| 75 | 12.1990 | 119.5 | −0.4 | −0.5 | 4.057 |
| 100 | 12.1986 | 119.4 | 0.3 | 0.2 | 5.924 |
| 125 | 12.1990 | 119.3 | 1.2 | 1.1 | 7.677 |
| 150 | 12.1994 | 119.2 | 2.2 | 2.0 | 9.279 |
| 200 | 12.2013 | 118.9 | 4.0 | 3.8 | 12.026 |
| 250 | 12.2045 | 118.7 | 5.6 | 5.3 | 14.247 |
| 300 | 12.2080 | 118.4 | 6.9 | 6.6 | 16.045 |
| 350 | 12.2128 | 118.1 | 8.0 | 7.6 | 17.500 |
| 400 | 12.2179 | 117.7 | 8.9 | 8.4 | 18.678 |
| 450 | 12.2234 | 117.4 | 9.6 | 9.1 | 19.633 |
| 500 | 12.2297 | 117.0 | 10.3 | 9.7 | 20.410 |
| 600 | 12.2427 | 116.3 | 11.2 | 10.5 | 21.572 |
| 700 | 12.2569 | 115.6 | 11.9 | 11.1 | 22.376 |
| 800 | 12.2719 | 114.8 | 12.4 | 11.4 | 22.949 |
| 900 | 12.2872 | 114.0 | 12.8 | 11.7 | 23.372 |
| 1000 | 12.3034 | 113.3 | 13.2 | 11.9 | 23.693 |

#### Error bars

The first-order calculation was repeated with a supercell of 1548 atoms, a mesh of 8×4×4 and strains of ±1.0%. Its lowest mode is 0.62 THz. At 300 K the two runs give the following.

| Run | α along a (10⁻⁶/K) | along b | along c | α volume | γ = αBV/Cv | Static B (GPa) | Cp (J/(K mol of atoms)) | Entropy (J/(K mol of atoms)) |
| --- | --- | --- | --- | --- | --- | --- | --- | --- |
| Main | 2.34 | 4.60 | −0.37 | 6.57 | 0.36 | 121.26 | 16.00 | 15.38 |
| Repeated | 2.25 | 4.63 | −0.36 | 6.52 | 0.36 | 121.25 | 16.01 | 15.38 |

The fit over volume was repeated without an outer volume.

| Fit | B (GPa) | α volume (10⁻⁶/K) |
| --- | --- | --- |
| All volumes | 118.38 | 6.91 |
| Without the smallest | 118.78 | 6.73 |
| Without the largest | 118.37 | 6.93 |

The potential was tested against r²SCAN+rVV10 in a cell of 36 atoms of ordering F3-1, at rest and with every atom moved at random by about 0.06 Å along each axis, one way and then the opposite way. The part of the forces that changes sign is harmonic, and the part that keeps its sign is anharmonic.

| Part | DFT's rms force (eV/Å) | The potential's over DFT's, by least squares | Rms miss |
| --- | --- | --- | --- |
| Harmonic | 2.0044 | 1.00 | 3% |
| Anharmonic | 0.5175 | 1.02 | 2% |

Scaling each set of constants to match DFT gives a further row. The expansion goes as the cubic constants over the square of the harmonic ones, γ as their plain ratio, B as the harmonic ones, and the entropy as −1.5R times their logarithm.

| Value | Source | Arithmetic | Change |
| --- | --- | --- | --- |
| Volume expansion, first order (10⁻⁶/K) | supercell, mesh and strain | 6.52 − 6.57 | −0.05 |
| Volume expansion, first order (10⁻⁶/K) | the two theories | 6.91 − 6.57 | 0.34 |
| Volume expansion, first order (10⁻⁶/K) | the potential against DFT | 6.57 × (1.00²/1.02 − 1) | −0.13 |
| Volume expansion, quasi-harmonic over volume (10⁻⁶/K) | the two theories | 6.57 − 6.91 | −0.34 |
| Volume expansion, quasi-harmonic over volume (10⁻⁶/K) | the fit's range | 6.73 − 6.91 | −0.18 |
| Volume expansion, quasi-harmonic over volume (10⁻⁶/K) | the potential against DFT | 6.91 × (1.00²/1.02 − 1) | −0.14 |
| Grüneisen parameter, αBV/Cv | supercell, mesh and strain | 0.36 − 0.36 | 0.00 |
| Grüneisen parameter, αBV/Cv | the two theories | 0.34 × 0.0554, which is BV/Cv in 10⁶ K | 0.02 |
| Grüneisen parameter, αBV/Cv | the potential against DFT | 0.36 × (1.00/1.02 − 1) | −0.01 |
| Cp (J/(K mol of atoms)) | supercell, mesh and strain | 16.01 − 16.00 | 0.01 |
| Cp (J/(K mol of atoms)) | the expansion's bar | 2 × 0.37/7.74 × 0.01, which is Cp − Cv; 7.74 is the sum of the principal expansions without their signs | 0.00 |
| Vibrational entropy (J/(K mol of atoms)) | supercell, mesh and strain | 15.38 − 15.38 | 0.00 |
| Vibrational entropy (J/(K mol of atoms)) | the potential against DFT | 1.5R × ln 1.00 | 0.00 |
| Static bulk modulus (GPa) | supercell, mesh and strain | 121.25 − 121.26 | −0.01 |
| Static bulk modulus (GPa) | the potential against DFT | 121.26 × (1/1.00 − 1) | 0.00 |
| Bulk modulus, quasi-harmonic over volume (GPa) | the fit's range | 118.78 − 118.38 | 0.40 |
| Bulk modulus, quasi-harmonic over volume (GPa) | the potential against DFT | 118.38 × (1/1.00 − 1) | 0.00 |

A value's bar is the root of the sum of the squares of its changes, and at least one in the last place that is printed.

### Ordering F3-3

The ordering (Pnc2, 36 atoms) was taken from DFT and relaxed again in the learned potential, since phonons need a structure at rest in the forces that are used. Its volume went from 12.264 to 12.116 Å³ per atom, a change of −1.2%, and the furthest that an atom moved within the cell was 0.031 Å. The conventional cell is then a = 5.312, b = 9.223 and c = 8.903 Å, with α = 90.0°, β = 90.0° and γ = 90.0°.

The force constants come from moving each of the 36 atoms of the primitive cell by ±0.02 Å along three axes, in a supercell of 3384 atoms whose shortest repeat is 34.9 Å. On a mesh of 12×6×6 wave vectors, which avoids Γ, the frequencies reach 36.62 THz and average 15.05 THz. The lowest is 0.40 THz, so none is imaginary.

The mesh's modes are spread as follows, per atom of the crystal. Each mode is divided among the elements by their shares of its kinetic energy.

| Frequency (THz) | All | O | Si | Sn | Pb |
| --- | --- | --- | --- | --- | --- |
| 0.00 to 1.22 | 0.0058 | 0.0017 | 0.0010 | 0.0011 | 0.0021 |
| 1.22 to 2.44 | 0.0872 | 0.0232 | 0.0100 | 0.0142 | 0.0398 |
| 2.44 to 3.66 | 0.1692 | 0.0658 | 0.0228 | 0.0232 | 0.0575 |
| 3.66 to 4.88 | 0.2121 | 0.1206 | 0.0341 | 0.0246 | 0.0327 |
| 4.88 to 6.10 | 0.1538 | 0.0669 | 0.0192 | 0.0532 | 0.0145 |
| 6.10 to 7.32 | 0.1467 | 0.1041 | 0.0262 | 0.0134 | 0.0031 |
| 7.32 to 8.54 | 0.1821 | 0.1502 | 0.0241 | 0.0058 | 0.0020 |
| 8.54 to 9.77 | 0.1649 | 0.1315 | 0.0256 | 0.0058 | 0.0019 |
| 9.77 to 10.99 | 0.1026 | 0.0867 | 0.0138 | 0.0013 | 0.0008 |
| 10.99 to 12.21 | 0.2011 | 0.1722 | 0.0206 | 0.0058 | 0.0025 |
| 12.21 to 13.43 | 0.1638 | 0.1227 | 0.0362 | 0.0029 | 0.0020 |
| 13.43 to 14.65 | 0.1658 | 0.1077 | 0.0515 | 0.0041 | 0.0024 |
| 14.65 to 15.87 | 0.1066 | 0.0690 | 0.0321 | 0.0039 | 0.0017 |
| 15.87 to 17.09 | 0.1034 | 0.0749 | 0.0249 | 0.0022 | 0.0014 |
| 17.09 to 18.31 | 0.1394 | 0.1178 | 0.0172 | 0.0031 | 0.0012 |
| 18.31 to 19.53 | 0.0066 | 0.0059 | 0.0005 | 0.0001 | 0.0001 |
| 19.53 to 20.75 | 0.0523 | 0.0264 | 0.0250 | 0.0006 | 0.0003 |
| 20.75 to 21.97 | 0.0682 | 0.0388 | 0.0289 | 0.0004 | 0.0001 |
| 21.97 to 23.19 | 0.0439 | 0.0195 | 0.0241 | 0.0002 | 0.0001 |
| 23.19 to 24.41 | 0.1007 | 0.0487 | 0.0519 | 0.0001 | 0.0000 |
| 24.41 to 25.63 | 0.0712 | 0.0387 | 0.0325 | 0.0001 | 0.0000 |
| 25.63 to 26.86 | 0.0598 | 0.0415 | 0.0182 | 0.0001 | 0.0000 |
| 26.86 to 28.08 | 0.0396 | 0.0270 | 0.0125 | 0.0000 | 0.0000 |
| 28.08 to 29.30 | 0.0099 | 0.0067 | 0.0032 | 0.0000 | 0.0000 |
| 29.30 to 30.52 | 0.0580 | 0.0413 | 0.0165 | 0.0000 | 0.0001 |
| 30.52 to 31.74 | 0.1087 | 0.0773 | 0.0311 | 0.0002 | 0.0000 |
| 31.74 to 32.96 | 0.0725 | 0.0535 | 0.0190 | 0.0001 | 0.0000 |
| 32.96 to 34.18 | 0.0995 | 0.0794 | 0.0200 | 0.0001 | 0.0000 |
| 34.18 to 35.40 | 0.0914 | 0.0710 | 0.0203 | 0.0001 | 0.0000 |
| 35.40 to 36.62 | 0.0131 | 0.0093 | 0.0038 | 0.0000 | 0.0000 |

#### Heat capacity and entropy

With x = hν/kT, a mode adds k·x²eˣ/(eˣ − 1)² to the heat capacity, k[x/(eˣ − 1) − ln(1 − e⁻ˣ)] to the entropy, and hν/2 + kT ln(1 − e⁻ˣ) to the free energy. These are averaged over the mesh, and given per atom. The mean square frequency is 321.49 THz², which corresponds to a Debye temperature of (h/k)·√(5⟨ν²⟩/3) = 1111 K.

| T (K) | Free energy (meV) | Energy (meV) | Entropy (k) | Cv (k) | Cv (J/(g K)) |
| --- | --- | --- | --- | --- | --- |
| 0 | 93.38 | 93.38 | 0.0000 | 0.0000 | 0.0000 |
| 30 | 93.36 | 93.44 | 0.0303 | 0.0890 | 0.0211 |
| 40 | 93.32 | 93.55 | 0.0666 | 0.1694 | 0.0402 |
| 50 | 93.24 | 93.73 | 0.1138 | 0.2578 | 0.0612 |
| 75 | 92.84 | 94.53 | 0.2614 | 0.4858 | 0.1154 |
| 100 | 92.10 | 95.82 | 0.4319 | 0.7088 | 0.1683 |
| 125 | 90.97 | 97.58 | 0.6129 | 0.9185 | 0.2181 |
| 150 | 89.45 | 99.76 | 0.7976 | 1.1105 | 0.2637 |
| 200 | 85.23 | 105.28 | 1.1639 | 1.4402 | 0.3420 |
| 250 | 79.45 | 112.08 | 1.5150 | 1.7068 | 0.4053 |
| 300 | 72.20 | 119.92 | 1.8459 | 1.9226 | 0.4566 |
| 350 | 63.57 | 128.59 | 2.1559 | 2.0971 | 0.4980 |
| 400 | 53.65 | 137.94 | 2.4454 | 2.2381 | 0.5315 |
| 450 | 42.52 | 147.84 | 2.7159 | 2.3522 | 0.5586 |
| 500 | 30.27 | 158.18 | 2.9687 | 2.4448 | 0.5806 |
| 600 | 2.67 | 179.88 | 3.4274 | 2.5828 | 0.6133 |
| 700 | −28.65 | 202.57 | 3.8331 | 2.6774 | 0.6358 |
| 800 | −63.27 | 225.95 | 4.1952 | 2.7443 | 0.6517 |
| 900 | −100.85 | 249.82 | 4.5214 | 2.7929 | 0.6632 |
| 1000 | −141.10 | 274.05 | 4.8176 | 2.8292 | 0.6718 |

#### Stiffness

The cell was strained by ±0.6% in each of the six Voigt directions, with shears as engineering strains, and its atoms were relaxed each time. x, y and z are the Cartesian axes in which the conventional cell's unit vectors are a = (−1.000, 0.000, 0.000), b = (0.000, 1.000, 0.000), c = (0.000, 0.000, −1.000). Stresses are in GPa, and positive in tension.

| Strain | xx | yy | zz | yz | xz | xy | Energy (meV/atom) | Largest shift (Å) |
| --- | --- | --- | --- | --- | --- | --- | --- | --- |
| +xx | 1.475 | 0.373 | 0.509 | 0.000 | 0.000 | 0.000 | 0.340 | 0.011 |
| −xx | −1.490 | −0.380 | −0.512 | 0.000 | 0.000 | 0.000 | 0.342 | 0.011 |
| +yy | 0.369 | 1.156 | 0.517 | 0.000 | 0.000 | 0.000 | 0.268 | 0.018 |
| −yy | −0.383 | −1.195 | −0.532 | 0.000 | 0.000 | 0.000 | 0.275 | 0.018 |
| +zz | 0.509 | 0.517 | 1.078 | 0.000 | 0.000 | 0.000 | 0.249 | 0.015 |
| −zz | −0.512 | −0.533 | −1.079 | 0.000 | 0.000 | 0.000 | 0.249 | 0.015 |
| +yz | 0.000 | −0.004 | −0.001 | 0.422 | 0.000 | 0.000 | 0.100 | 0.004 |
| −yz | 0.001 | −0.004 | −0.001 | −0.422 | 0.000 | 0.000 | 0.100 | 0.004 |
| +xz | 0.001 | 0.002 | 0.000 | 0.000 | 0.321 | 0.000 | 0.077 | 0.010 |
| −xz | 0.001 | 0.002 | 0.000 | 0.000 | −0.321 | 0.000 | 0.077 | 0.010 |
| +xy | 0.001 | −0.006 | 0.000 | 0.000 | 0.000 | 0.288 | 0.070 | 0.015 |
| −xy | 0.001 | −0.006 | 0.000 | 0.000 | 0.000 | −0.288 | 0.070 | 0.015 |

Each column of the stiffness is the difference between two such stresses over 0.012. So C₁₁ = (1.475 − (−1.490))/0.012 = 247.0 GPa. Making the matrix symmetric and giving it the relaxed structure's symmetry changes no entry by more than 0.1 GPa.

| C (GPa) | xx | yy | zz | yz | xz | xy |
| --- | --- | --- | --- | --- | --- | --- |
| xx | 247.0 | 62.7 | 85.0 | 0.0 | 0.0 | 0.0 |
| yy | 62.7 | 195.9 | 87.5 | 0.0 | 0.0 | 0.0 |
| zz | 85.0 | 87.5 | 179.7 | 0.0 | 0.0 | 0.0 |
| yz | 0.0 | 0.0 | 0.0 | 70.3 | 0.0 | 0.0 |
| xz | 0.0 | 0.0 | 0.0 | 0.0 | 53.4 | 0.0 |
| xy | 0.0 | 0.0 | 0.0 | 0.0 | 0.0 | 48.0 |

Its least eigenvalue is 48.0 GPa, so it resists every strain. Its inverse is the compliance S, and one over the sum of S's upper left nine entries is the static bulk modulus under even pressure, 120.5 GPa.

#### Grüneisen parameters

The force constants were calculated again in each of the twelve strained cells. A mode with eigenvector e and angular frequency ω then has γᵢ = −⟨e|∂D/∂εᵢ|e⟩/(2ω²) = −∂ln ω/∂εᵢ, where D is the dynamical matrix, and its volume parameter is the mean of γ along x, y and z. The optical modes at Γ are these. Each tensor is given the relaxed structure's symmetry, since a supercell can have less. Modes within 0.005 THz share their mean. No separate long-range electric term is added to the phonons, so the splitting of longitudinal from transverse optical modes is missing at Γ and rough near it.

| Mode | THz | Mostly | γ xx | γ yy | γ zz | γ volume |
| --- | --- | --- | --- | --- | --- | --- |
| 4 | 1.91 | O 68% | −5.06 | −5.32 | −4.26 | −4.88 |
| 5 | 1.97 | O 44% | −7.73 | −3.59 | −2.53 | −4.62 |
| 6 | 3.19 | Pb 44% | 0.43 | −1.33 | 0.67 | −0.07 |
| 7 | 3.24 | Pb 55% | −0.56 | −0.18 | −0.32 | −0.35 |
| 8 | 3.24 | O 39% | −0.77 | −0.38 | 0.82 | −0.11 |
| 9 | 3.40 | Pb 48% | −0.76 | −0.48 | −2.07 | −1.10 |
| 10 | 3.55 | Pb 49% | −2.13 | 0.19 | 1.43 | −0.17 |
| 11 | 3.58 | O 59% | −0.45 | 3.60 | 1.26 | 1.47 |
| 12 | 3.59 | O 44% | −2.08 | −0.30 | 0.79 | −0.53 |
| 13 | 3.64 | O 80% | −4.26 | 1.12 | −0.32 | −1.15 |
| 14 | 3.92 | O 61% | −2.68 | −1.09 | 0.60 | −1.06 |
| 15 | 4.11 | O 56% | 0.04 | −0.91 | 1.29 | 0.14 |
| 16 | 4.30 | O 90% | −3.70 | −1.08 | 0.71 | −1.36 |
| 17 | 4.41 | O 66% | −0.34 | −0.11 | 0.46 | 0.00 |
| 18 | 4.49 | O 56% | 0.81 | 0.76 | 0.34 | 0.64 |
| 19 | 4.61 | O 48% | 0.42 | 0.69 | 0.75 | 0.62 |
| 20 | 4.81 | Sn 47% | −0.17 | −0.07 | −0.69 | −0.31 |
| 21 | 4.83 | O 51% | −0.42 | −0.07 | 0.46 | −0.01 |
| 22 | 5.60 | Sn 58% | −0.10 | 0.27 | 0.69 | 0.28 |
| 23 | 5.88 | Sn 56% | 0.12 | 0.79 | 1.18 | 0.69 |
| 24 | 6.16 | Sn 52% | 0.39 | 1.43 | 0.93 | 0.92 |
| 25 | 6.40 | O 71% | 1.45 | 2.29 | 0.61 | 1.45 |
| 26 | 6.46 | O 68% | 0.33 | −0.17 | 0.68 | 0.28 |
| 27 | 6.51 | O 60% | 1.12 | 1.86 | 0.37 | 1.12 |
| 28 | 6.57 | O 49% | 0.64 | −0.49 | 0.47 | 0.21 |
| 29 | 7.15 | O 92% | 0.48 | 0.27 | 0.56 | 0.44 |
| 30 | 7.19 | O 88% | 0.21 | −0.06 | 0.47 | 0.21 |
| 31 | 7.55 | O 88% | 0.48 | −0.26 | 0.18 | 0.13 |
| 32 | 7.73 | O 86% | 0.45 | −0.09 | 0.50 | 0.29 |
| 33 | 7.91 | O 87% | 0.47 | −0.48 | 0.44 | 0.14 |
| 34 | 8.23 | O 89% | 0.49 | −0.59 | 0.27 | 0.06 |
| 35 | 9.00 | O 75% | 1.12 | −0.03 | 0.99 | 0.70 |
| 36 | 9.25 | O 86% | 0.51 | 0.64 | 0.46 | 0.54 |
| 37 | 9.32 | O 83% | 0.73 | 0.57 | 0.75 | 0.68 |
| 38 | 9.38 | O 75% | 0.73 | 0.47 | 1.29 | 0.83 |
| 39 | 9.39 | O 86% | 0.71 | 0.60 | 0.69 | 0.67 |
| 40 | 9.43 | O 85% | 0.48 | 0.96 | 0.57 | 0.67 |
| 41 | 10.61 | O 88% | 0.98 | 0.82 | 0.75 | 0.85 |
| 42 | 10.70 | O 87% | 0.83 | 0.84 | 0.68 | 0.78 |
| 43 | 10.71 | O 81% | 0.74 | 0.37 | 0.47 | 0.53 |
| 44 | 10.79 | O 83% | 0.96 | 0.95 | 0.98 | 0.96 |
| 45 | 10.98 | O 78% | 0.91 | 0.33 | 0.40 | 0.54 |
| 46 | 11.29 | O 86% | 0.69 | 0.43 | 0.90 | 0.67 |
| 47 | 11.38 | O 83% | 0.54 | 1.03 | 0.47 | 0.68 |
| 48 | 11.69 | O 89% | 0.78 | 0.61 | 1.05 | 0.81 |
| 49 | 11.94 | O 87% | 0.66 | 0.72 | 0.64 | 0.67 |
| 50 | 12.00 | O 82% | 0.31 | 0.68 | 0.96 | 0.65 |
| 51 | 12.16 | O 75% | 0.13 | 0.28 | 0.95 | 0.45 |
| 52 | 12.31 | O 88% | 0.51 | 1.24 | 1.18 | 0.98 |
| 53 | 12.32 | O 84% | 0.80 | 0.70 | 1.30 | 0.94 |
| 54 | 12.38 | O 91% | 0.84 | 1.43 | 1.35 | 1.21 |
| 55 | 12.48 | O 80% | 0.11 | 0.55 | 0.97 | 0.54 |
| 56 | 12.68 | O 83% | 0.51 | 1.65 | 1.37 | 1.18 |
| 57 | 13.01 | O 57% | 0.09 | 0.37 | 0.27 | 0.24 |
| 58 | 13.25 | O 59% | −0.08 | 0.05 | 0.21 | 0.06 |
| 59 | 13.68 | O 75% | 0.42 | 0.26 | 0.61 | 0.43 |
| 60 | 13.70 | Si 49% | −0.13 | 0.65 | 0.74 | 0.42 |
| 61 | 13.74 | O 72% | 0.29 | 0.43 | 0.48 | 0.40 |
| 62 | 13.87 | O 66% | 0.10 | 0.34 | 0.48 | 0.30 |
| 63 | 14.05 | O 78% | 0.73 | 0.94 | 1.29 | 0.98 |
| 64 | 14.18 | O 69% | 0.12 | 0.75 | 0.95 | 0.61 |
| 65 | 14.77 | O 64% | 0.57 | 0.74 | 0.75 | 0.69 |
| 66 | 14.83 | O 62% | 0.40 | 0.94 | 0.48 | 0.61 |
| 67 | 16.12 | O 82% | 0.75 | 0.44 | 0.61 | 0.60 |
| 68 | 16.51 | O 63% | 0.72 | 0.49 | 0.43 | 0.55 |
| 69 | 16.52 | O 80% | 0.61 | 0.69 | 0.57 | 0.62 |
| 70 | 16.74 | O 63% | 0.55 | 0.62 | 0.41 | 0.53 |
| 71 | 16.74 | O 70% | 0.55 | 0.62 | 0.41 | 0.53 |
| 72 | 17.05 | O 66% | 0.79 | 0.47 | 0.74 | 0.67 |
| 73 | 17.10 | O 86% | 0.94 | 0.72 | 0.58 | 0.75 |
| 74 | 17.66 | O 78% | 0.86 | 0.81 | 0.73 | 0.80 |
| 75 | 17.70 | O 95% | 0.76 | 0.78 | 0.45 | 0.66 |
| 76 | 18.43 | O 89% | 0.80 | 0.90 | 0.60 | 0.77 |
| 77 | 19.60 | O 54% | 1.44 | 0.15 | 0.60 | 0.73 |
| 78 | 20.10 | Si 50% | 1.55 | 0.31 | 0.66 | 0.84 |
| 79 | 20.72 | O 63% | 1.35 | 0.66 | 0.46 | 0.82 |
| 80 | 21.07 | O 68% | 1.20 | 0.67 | 0.47 | 0.78 |
| 81 | 23.60 | O 66% | 0.71 | 1.42 | 1.06 | 1.07 |
| 82 | 23.65 | O 69% | 0.73 | 1.46 | 1.08 | 1.09 |
| 83 | 24.13 | Si 81% | 0.78 | 0.29 | 0.44 | 0.50 |
| 84 | 24.21 | O 63% | 0.55 | 1.25 | 0.94 | 0.91 |
| 85 | 24.25 | Si 85% | 0.82 | 0.20 | 0.46 | 0.49 |
| 86 | 24.51 | O 73% | 0.45 | 1.37 | 0.92 | 0.91 |
| 87 | 24.75 | Si 79% | 0.75 | 0.49 | 0.46 | 0.56 |
| 88 | 24.85 | Si 80% | 0.73 | 0.41 | 0.45 | 0.53 |
| 89 | 25.50 | O 73% | 0.67 | 1.16 | 0.87 | 0.90 |
| 90 | 25.53 | O 77% | 0.70 | 1.23 | 0.90 | 0.94 |
| 91 | 27.34 | O 66% | 0.50 | 1.13 | 0.66 | 0.76 |
| 92 | 29.22 | O 65% | 0.70 | 1.06 | 0.73 | 0.83 |
| 93 | 29.24 | O 76% | 0.33 | 0.66 | 0.57 | 0.52 |
| 94 | 29.67 | O 72% | 0.27 | 0.66 | 0.62 | 0.52 |
| 95 | 30.49 | O 75% | 0.21 | 0.59 | 0.35 | 0.38 |
| 96 | 30.52 | O 78% | 0.16 | 0.58 | 0.54 | 0.43 |
| 97 | 30.83 | O 73% | 0.49 | 0.60 | 0.83 | 0.64 |
| 98 | 31.49 | O 70% | 0.46 | 0.57 | 0.77 | 0.60 |
| 99 | 31.88 | O 73% | 0.52 | 0.63 | 0.67 | 0.61 |
| 100 | 32.43 | O 75% | 1.14 | 0.19 | 0.37 | 0.57 |
| 101 | 32.44 | O 74% | 1.14 | 0.19 | 0.38 | 0.57 |
| 102 | 32.52 | O 74% | 1.14 | 0.25 | 0.37 | 0.59 |
| 103 | 32.54 | O 75% | 1.11 | 0.29 | 0.39 | 0.60 |
| 104 | 33.87 | O 88% | 1.38 | 0.19 | 0.24 | 0.60 |
| 105 | 33.91 | O 87% | 1.40 | 0.21 | 0.22 | 0.61 |
| 106 | 34.07 | O 87% | 1.41 | 0.16 | 0.21 | 0.59 |
| 107 | 34.44 | O 68% | 0.31 | 0.47 | 0.41 | 0.40 |
| 108 | 34.64 | O 80% | 1.38 | 0.24 | 0.21 | 0.61 |

Over the whole mesh, with the branches numbered by frequency at each wave vector:

| Branch | Range (THz) | Mean γ | Its standard deviation | Heat capacity at 300 K (k) | Mostly |
| --- | --- | --- | --- | --- | --- |
| 1 | 0.40 to 2.51 | −0.67 | 0.40 | 0.993 | Pb 47% |
| 2 | 0.57 to 2.55 | −0.33 | 0.48 | 0.992 | Pb 51% |
| 3 | 0.95 to 2.62 | −0.58 | 0.38 | 0.989 | Pb 48% |
| 4 | 1.97 to 2.75 | −0.96 | 0.78 | 0.988 | Pb 41% |
| 5 | 2.04 to 2.91 | −0.72 | 0.65 | 0.985 | Pb 43% |
| 6 | 2.68 to 3.22 | −0.52 | 0.26 | 0.982 | Pb 44% |
| 7 | 3.05 to 3.33 | −0.59 | 0.29 | 0.979 | O 42% |
| 8 | 3.12 to 3.45 | −0.62 | 0.32 | 0.977 | O 41% |
| 9 | 3.26 to 3.73 | −0.47 | 0.28 | 0.974 | O 50% |
| 10 | 3.35 to 3.84 | −0.28 | 0.24 | 0.972 | O 53% |
| 11 | 3.49 to 4.00 | −0.28 | 0.24 | 0.969 | O 55% |
| 12 | 3.58 to 4.13 | −0.31 | 0.34 | 0.967 | O 57% |
| 13 | 3.75 to 4.32 | −0.18 | 0.38 | 0.965 | O 57% |
| 14 | 3.87 to 4.46 | −0.18 | 0.32 | 0.963 | O 60% |
| 15 | 3.94 to 4.64 | −0.15 | 0.23 | 0.960 | O 57% |
| 16 | 4.01 to 5.06 | −0.03 | 0.34 | 0.955 | O 52% |
| 17 | 4.30 to 5.31 | 0.10 | 0.30 | 0.950 | O 53% |
| 18 | 4.38 to 5.58 | 0.30 | 0.15 | 0.946 | O 47% |
| 19 | 4.53 to 5.87 | 0.32 | 0.15 | 0.943 | O 46% |
| 20 | 4.59 to 6.03 | 0.43 | 0.18 | 0.939 | O 46% |
| 21 | 4.93 to 6.57 | 0.30 | 0.18 | 0.931 | O 54% |
| 22 | 5.34 to 6.73 | 0.40 | 0.15 | 0.928 | O 50% |
| 23 | 5.66 to 6.93 | 0.50 | 0.22 | 0.921 | O 56% |
| 24 | 5.79 to 7.01 | 0.51 | 0.21 | 0.918 | O 58% |
| 25 | 5.91 to 7.23 | 0.45 | 0.15 | 0.912 | O 63% |
| 26 | 5.99 to 7.28 | 0.54 | 0.17 | 0.908 | O 66% |
| 27 | 6.53 to 7.55 | 0.51 | 0.11 | 0.900 | O 72% |
| 28 | 6.68 to 7.66 | 0.54 | 0.16 | 0.897 | O 73% |
| 29 | 7.15 to 8.09 | 0.43 | 0.11 | 0.888 | O 82% |
| 30 | 7.19 to 8.17 | 0.39 | 0.15 | 0.885 | O 83% |
| 31 | 7.42 to 8.25 | 0.41 | 0.19 | 0.881 | O 81% |
| 32 | 7.57 to 8.38 | 0.42 | 0.18 | 0.877 | O 82% |
| 33 | 7.76 to 8.56 | 0.41 | 0.16 | 0.871 | O 85% |
| 34 | 7.99 to 8.66 | 0.48 | 0.16 | 0.866 | O 85% |
| 35 | 8.36 to 9.13 | 0.60 | 0.12 | 0.854 | O 82% |
| 36 | 8.45 to 9.26 | 0.60 | 0.10 | 0.850 | O 82% |
| 37 | 8.56 to 9.29 | 0.65 | 0.10 | 0.846 | O 80% |
| 38 | 8.66 to 9.35 | 0.58 | 0.11 | 0.844 | O 81% |
| 39 | 8.73 to 9.63 | 0.55 | 0.14 | 0.838 | O 77% |
| 40 | 8.96 to 9.77 | 0.55 | 0.13 | 0.834 | O 77% |
| 41 | 9.38 to 10.60 | 0.73 | 0.08 | 0.807 | O 86% |
| 42 | 9.51 to 10.64 | 0.70 | 0.10 | 0.805 | O 86% |
| 43 | 9.76 to 11.01 | 0.60 | 0.11 | 0.795 | O 82% |
| 44 | 9.83 to 11.06 | 0.59 | 0.10 | 0.792 | O 83% |
| 45 | 10.93 to 11.46 | 0.78 | 0.07 | 0.774 | O 84% |
| 46 | 11.06 to 11.51 | 0.82 | 0.05 | 0.769 | O 85% |
| 47 | 11.26 to 11.63 | 0.78 | 0.06 | 0.761 | O 86% |
| 48 | 11.38 to 11.78 | 0.82 | 0.06 | 0.755 | O 86% |
| 49 | 11.65 to 11.99 | 0.83 | 0.04 | 0.749 | O 87% |
| 50 | 11.72 to 12.15 | 0.82 | 0.08 | 0.744 | O 86% |
| 51 | 11.77 to 12.27 | 0.79 | 0.07 | 0.740 | O 84% |
| 52 | 11.84 to 12.34 | 0.82 | 0.07 | 0.737 | O 85% |
| 53 | 12.30 to 12.96 | 0.75 | 0.10 | 0.723 | O 77% |
| 54 | 12.32 to 13.07 | 0.80 | 0.16 | 0.720 | O 79% |
| 55 | 12.49 to 13.31 | 0.77 | 0.18 | 0.709 | O 80% |
| 56 | 12.58 to 13.39 | 0.85 | 0.19 | 0.704 | O 75% |
| 57 | 12.94 to 13.50 | 0.52 | 0.15 | 0.696 | O 62% |
| 58 | 13.11 to 13.63 | 0.49 | 0.16 | 0.690 | O 65% |
| 59 | 13.44 to 13.86 | 0.47 | 0.18 | 0.681 | O 58% |
| 60 | 13.56 to 14.07 | 0.50 | 0.18 | 0.675 | O 61% |
| 61 | 13.79 to 14.60 | 0.61 | 0.08 | 0.665 | O 69% |
| 62 | 13.88 to 14.67 | 0.57 | 0.08 | 0.661 | O 67% |
| 63 | 13.96 to 14.84 | 0.61 | 0.10 | 0.653 | O 66% |
| 64 | 14.04 to 14.87 | 0.63 | 0.09 | 0.649 | O 64% |
| 65 | 14.81 to 15.45 | 0.64 | 0.08 | 0.630 | O 66% |
| 66 | 14.84 to 15.70 | 0.57 | 0.11 | 0.622 | O 65% |
| 67 | 15.22 to 16.31 | 0.64 | 0.06 | 0.605 | O 71% |
| 68 | 15.27 to 16.49 | 0.64 | 0.05 | 0.600 | O 69% |
| 69 | 16.61 to 16.93 | 0.54 | 0.03 | 0.567 | O 71% |
| 70 | 16.67 to 16.97 | 0.58 | 0.06 | 0.564 | O 73% |
| 71 | 16.77 to 17.26 | 0.56 | 0.04 | 0.556 | O 77% |
| 72 | 16.87 to 17.32 | 0.58 | 0.05 | 0.553 | O 78% |
| 73 | 17.11 to 17.59 | 0.63 | 0.09 | 0.545 | O 84% |
| 74 | 17.34 to 17.81 | 0.64 | 0.08 | 0.539 | O 84% |
| 75 | 17.77 to 18.45 | 0.70 | 0.06 | 0.524 | O 89% |
| 76 | 17.85 to 18.64 | 0.70 | 0.06 | 0.518 | O 87% |
| 77 | 19.71 to 20.90 | 0.73 | 0.05 | 0.447 | Si 49% |
| 78 | 19.95 to 21.24 | 0.74 | 0.07 | 0.442 | Si 50% |
| 79 | 20.71 to 21.53 | 0.76 | 0.06 | 0.421 | O 60% |
| 80 | 20.79 to 21.68 | 0.75 | 0.05 | 0.415 | O 62% |
| 81 | 21.63 to 23.64 | 0.78 | 0.19 | 0.366 | O 50% |
| 82 | 21.72 to 23.67 | 0.78 | 0.20 | 0.362 | O 50% |
| 83 | 22.16 to 24.22 | 0.59 | 0.08 | 0.352 | Si 64% |
| 84 | 22.26 to 24.27 | 0.61 | 0.05 | 0.347 | Si 62% |
| 85 | 23.73 to 24.51 | 0.86 | 0.18 | 0.326 | O 51% |
| 86 | 23.92 to 24.70 | 0.87 | 0.15 | 0.321 | O 50% |
| 87 | 24.24 to 25.26 | 0.92 | 0.12 | 0.312 | O 59% |
| 88 | 24.34 to 25.39 | 0.91 | 0.12 | 0.307 | O 59% |
| 89 | 25.53 to 26.53 | 0.92 | 0.02 | 0.279 | O 70% |
| 90 | 25.62 to 26.90 | 0.92 | 0.03 | 0.273 | O 69% |
| 91 | 26.59 to 28.59 | 0.85 | 0.04 | 0.251 | O 69% |
| 92 | 26.69 to 29.10 | 0.87 | 0.05 | 0.239 | O 68% |
| 93 | 29.27 to 29.58 | 0.53 | 0.01 | 0.204 | O 72% |
| 94 | 29.46 to 29.80 | 0.52 | 0.01 | 0.200 | O 70% |
| 95 | 30.35 to 30.94 | 0.57 | 0.06 | 0.182 | O 72% |
| 96 | 30.57 to 31.08 | 0.58 | 0.06 | 0.179 | O 71% |
| 97 | 30.77 to 31.76 | 0.53 | 0.06 | 0.175 | O 71% |
| 98 | 30.99 to 31.87 | 0.52 | 0.05 | 0.170 | O 70% |
| 99 | 31.61 to 32.49 | 0.58 | 0.02 | 0.158 | O 73% |
| 100 | 32.02 to 32.77 | 0.56 | 0.02 | 0.152 | O 73% |
| 101 | 32.50 to 34.11 | 0.53 | 0.03 | 0.139 | O 77% |
| 102 | 32.57 to 34.17 | 0.53 | 0.03 | 0.137 | O 77% |
| 103 | 32.78 to 34.30 | 0.52 | 0.02 | 0.133 | O 80% |
| 104 | 32.94 to 34.41 | 0.52 | 0.02 | 0.131 | O 80% |
| 105 | 33.93 to 34.72 | 0.54 | 0.04 | 0.126 | O 82% |
| 106 | 34.00 to 34.88 | 0.55 | 0.03 | 0.125 | O 81% |
| 107 | 34.19 to 35.73 | 0.54 | 0.02 | 0.118 | O 76% |
| 108 | 34.54 to 36.62 | 0.52 | 0.02 | 0.113 | O 73% |

#### Expansion to first order

Warming at a fixed cell builds up a thermal pressure, positive in compression, whose slope with temperature is Σ c·γᵢ/V over the modes, where c is a mode's heat capacity. Letting the cell yield turns that into α = S·Σ c·γ/V. At 300 K, Cv = 1.9226 k per atom and V = 12.116 Å³ per atom, so Cv/V = 2.1909 MPa/K.

| Direction | γ, weighted by heat capacity | Thermal pressure's slope (MPa/K) | α (10⁻⁶/K) |
| --- | --- | --- | --- |
| xx | 0.231 | 0.506 | −0.18 |
| yy | 0.369 | 0.808 | 1.93 |
| zz | 0.484 | 1.060 | 5.04 |
| yz | 0.000 | 0.000 | 0.00 |
| xz | 0.000 | 0.000 | 0.00 |
| xy | 0.000 | 0.000 | 0.00 |

The first three add up to a volume coefficient of 6.8×10⁻⁶/K, and the shears are engineering strains. The tensor's principal values are −0.2, 1.9, 5.0×10⁻⁶/K. Zero-point motion alone swells the static cell by 0.61% in volume. The heat capacity at constant pressure adds T·V·α·C·α, which is 0.0018 k per atom at 300 K.

| T (K) | γ = αBV/Cv | α along a (10⁻⁶/K) | along b | along c | α volume | Volume over the static one (%) | Cp (J/(K mol of atoms)) |
| --- | --- | --- | --- | --- | --- | --- | --- |
| 30 | −0.462 | −0.33 | −0.01 | −0.05 | −0.39 | 0.613 | 0.740 |
| 40 | −0.386 | −0.63 | −0.09 | 0.09 | −0.62 | 0.612 | 1.409 |
| 50 | −0.297 | −0.90 | −0.14 | 0.31 | −0.72 | 0.611 | 2.143 |
| 75 | −0.102 | −1.28 | −0.15 | 0.96 | −0.47 | 0.610 | 4.039 |
| 100 | 0.038 | −1.36 | −0.03 | 1.64 | 0.25 | 0.609 | 5.893 |
| 125 | 0.135 | −1.31 | 0.18 | 2.30 | 1.17 | 0.611 | 7.637 |
| 150 | 0.203 | −1.19 | 0.44 | 2.89 | 2.14 | 0.615 | 9.235 |
| 200 | 0.290 | −0.87 | 0.98 | 3.84 | 3.95 | 0.631 | 11.979 |
| 250 | 0.341 | −0.52 | 1.49 | 4.53 | 5.51 | 0.654 | 14.200 |
| 300 | 0.374 | −0.18 | 1.93 | 5.04 | 6.79 | 0.685 | 16.000 |
| 350 | 0.395 | 0.13 | 2.29 | 5.42 | 7.84 | 0.722 | 17.458 |
| 400 | 0.410 | 0.40 | 2.59 | 5.70 | 8.69 | 0.763 | 18.639 |
| 450 | 0.421 | 0.63 | 2.82 | 5.92 | 9.37 | 0.809 | 19.596 |
| 500 | 0.429 | 0.82 | 3.02 | 6.09 | 9.93 | 0.857 | 20.375 |
| 600 | 0.440 | 1.12 | 3.30 | 6.34 | 10.75 | 0.960 | 21.540 |
| 700 | 0.447 | 1.33 | 3.49 | 6.50 | 11.31 | 1.071 | 22.345 |
| 800 | 0.451 | 1.48 | 3.62 | 6.61 | 11.70 | 1.186 | 22.919 |
| 900 | 0.454 | 1.59 | 3.72 | 6.68 | 11.99 | 1.305 | 23.341 |
| 1000 | 0.456 | 1.68 | 3.79 | 6.74 | 12.20 | 1.426 | 23.661 |

Under 30 K the mesh is too coarse for the few modes that count.

#### The quasi-harmonic approximation over volume

At each of these volumes the cell's shape and the atoms were relaxed in the static potential, and the phonons were calculated again. Energies are in meV per atom, the static one being measured from the static minimum.

| Change (%) | Volume (Å³/atom) | Static energy | Static pressure (GPa) | Lowest mode (THz) | Mean (THz) | Phonons' free energy at 0 K | 300 K | 600 K | 900 K | In the fit |
| --- | --- | --- | --- | --- | --- | --- | --- | --- | --- | --- |
| −3.5 | 11.692 | 5.80 | 4.471 | 0.41 | 15.369 | 95.34 | 74.37 | 5.71 | −96.73 | yes |
| −2.0 | 11.873 | 1.86 | 2.491 | 0.40 | 15.233 | 94.50 | 73.44 | 4.41 | −98.49 | yes |
| −1.0 | 11.995 | 0.46 | 1.225 | 0.41 | 15.142 | 93.94 | 72.82 | 3.54 | −99.66 | yes |
| 0.0 | 12.116 | 0.00 | 0.000 | 0.40 | 15.052 | 93.38 | 72.20 | 2.67 | −100.85 | yes |
| 1.0 | 12.237 | 0.45 | −1.185 | 0.40 | 14.963 | 92.82 | 71.58 | 1.80 | −102.03 | yes |
| 2.0 | 12.358 | 1.78 | −2.331 | 0.40 | 14.873 | 92.26 | 70.95 | 0.91 | −103.23 | yes |
| 3.5 | 12.540 | 5.37 | −3.974 | 0.40 | 14.738 | 91.43 | 69.99 | −0.44 | −105.09 | yes |
| 5.0 | 12.722 | 10.76 | −5.526 | 0.40 | 14.604 | 90.60 | 69.03 | −1.82 | −106.97 | yes |
| 7.0 | 12.964 | 20.60 | −7.457 | 0.40 | 14.427 | 89.50 | 67.73 | −3.70 | −109.55 | yes |
| 9.5 | 13.267 | 36.80 | −9.642 | 0.39 | 14.207 | 88.14 | 66.07 | −6.15 | −112.94 | yes |

The static energy is fitted by a third-order Birch–Murnaghan curve, which gives the calculated pressures within 0.04 GPa, and the phonons' free energy by a parabola, which misses it at 300 K by at most 0.008 meV per atom. Their sum F is least at the equilibrium volume. There B = V·∂²F/∂V², α = (∂s/∂V)/B with s the entropy, and Cp = Cv + T·V·B·α².

| T (K) | Volume (Å³/atom) | B (GPa) | α volume (10⁻⁶/K) | The same to first order | Cp (J/(K mol of atoms)) |
| --- | --- | --- | --- | --- | --- |
| 0 | 12.1898 | 118.9 | 0.0 | 0.0 | 0.000 |
| 50 | 12.1898 | 118.8 | −0.6 | −0.7 | 2.141 |
| 75 | 12.1894 | 118.8 | −0.4 | −0.5 | 4.046 |
| 100 | 12.1894 | 118.7 | 0.4 | 0.3 | 5.910 |
| 125 | 12.1898 | 118.6 | 1.3 | 1.2 | 7.661 |
| 150 | 12.1902 | 118.5 | 2.3 | 2.1 | 9.264 |
| 200 | 12.1921 | 118.3 | 4.2 | 4.0 | 12.014 |
| 250 | 12.1953 | 118.1 | 5.8 | 5.5 | 14.239 |
| 300 | 12.1992 | 117.8 | 7.1 | 6.8 | 16.041 |
| 350 | 12.2040 | 117.6 | 8.2 | 7.8 | 17.499 |
| 400 | 12.2095 | 117.3 | 9.1 | 8.7 | 18.679 |
| 450 | 12.2150 | 117.0 | 9.9 | 9.4 | 19.635 |
| 500 | 12.2213 | 116.7 | 10.5 | 9.9 | 20.413 |
| 600 | 12.2347 | 116.0 | 11.4 | 10.7 | 21.576 |
| 700 | 12.2492 | 115.3 | 12.1 | 11.3 | 22.380 |
| 800 | 12.2646 | 114.6 | 12.6 | 11.7 | 22.954 |
| 900 | 12.2800 | 114.0 | 13.0 | 12.0 | 23.377 |
| 1000 | 12.2965 | 113.2 | 13.4 | 12.2 | 23.698 |

#### Error bars

The first-order calculation was repeated with a supercell of 1548 atoms, a mesh of 8×4×4 and strains of ±1.0%. Its lowest mode is 0.65 THz. At 300 K the two runs give the following.

| Run | α along a (10⁻⁶/K) | along b | along c | α volume | γ = αBV/Cv | Static B (GPa) | Cp (J/(K mol of atoms)) | Entropy (J/(K mol of atoms)) |
| --- | --- | --- | --- | --- | --- | --- | --- | --- |
| Main | −0.18 | 1.93 | 5.04 | 6.79 | 0.37 | 120.48 | 16.00 | 15.35 |
| Repeated | −0.23 | 1.82 | 5.19 | 6.79 | 0.37 | 120.48 | 16.00 | 15.35 |

The fit over volume was repeated without an outer volume.

| Fit | B (GPa) | α volume (10⁻⁶/K) |
| --- | --- | --- |
| All volumes | 117.84 | 7.13 |
| Without the smallest | 118.15 | 7.00 |
| Without the largest | 117.85 | 7.15 |

The potential was tested against r²SCAN+rVV10 in a cell of 36 atoms of ordering F3-3, at rest and with every atom moved at random by about 0.06 Å along each axis, one way and then the opposite way. The part of the forces that changes sign is harmonic, and the part that keeps its sign is anharmonic.

| Part | DFT's rms force (eV/Å) | The potential's over DFT's, by least squares | Rms miss |
| --- | --- | --- | --- |
| Harmonic | 2.5338 | 1.01 | 2% |
| Anharmonic | 0.7502 | 1.03 | 4% |

Scaling each set of constants to match DFT gives a further row. The expansion goes as the cubic constants over the square of the harmonic ones, γ as their plain ratio, B as the harmonic ones, and the entropy as −1.5R times their logarithm.

| Value | Source | Arithmetic | Change |
| --- | --- | --- | --- |
| Volume expansion, first order (10⁻⁶/K) | supercell, mesh and strain | 6.79 − 6.79 | 0.00 |
| Volume expansion, first order (10⁻⁶/K) | the two theories | 7.13 − 6.79 | 0.34 |
| Volume expansion, first order (10⁻⁶/K) | the potential against DFT | 6.79 × (1.01²/1.03 − 1) | −0.07 |
| Volume expansion, quasi-harmonic over volume (10⁻⁶/K) | the two theories | 6.79 − 7.13 | −0.34 |
| Volume expansion, quasi-harmonic over volume (10⁻⁶/K) | the fit's range | 7.00 − 7.13 | −0.13 |
| Volume expansion, quasi-harmonic over volume (10⁻⁶/K) | the potential against DFT | 7.13 × (1.01²/1.03 − 1) | −0.07 |
| Grüneisen parameter, αBV/Cv | supercell, mesh and strain | 0.37 − 0.37 | 0.00 |
| Grüneisen parameter, αBV/Cv | the two theories | 0.34 × 0.0550, which is BV/Cv in 10⁶ K | 0.02 |
| Grüneisen parameter, αBV/Cv | the potential against DFT | 0.37 × (1.01/1.03 − 1) | −0.01 |
| Cp (J/(K mol of atoms)) | supercell, mesh and strain | 16.00 − 16.00 | 0.00 |
| Cp (J/(K mol of atoms)) | the expansion's bar | 2 × 0.35/7.15 × 0.01, which is Cp − Cv; 7.15 is the sum of the principal expansions without their signs | 0.00 |
| Vibrational entropy (J/(K mol of atoms)) | supercell, mesh and strain | 15.35 − 15.35 | 0.00 |
| Vibrational entropy (J/(K mol of atoms)) | the potential against DFT | 1.5R × ln 1.01 | 0.12 |
| Static bulk modulus (GPa) | supercell, mesh and strain | 120.48 − 120.48 | 0.00 |
| Static bulk modulus (GPa) | the potential against DFT | 120.48 × (1/1.01 − 1) | −1.19 |
| Bulk modulus, quasi-harmonic over volume (GPa) | the fit's range | 118.15 − 117.84 | 0.31 |
| Bulk modulus, quasi-harmonic over volume (GPa) | the potential against DFT | 117.84 × (1/1.01 − 1) | −1.17 |

A value's bar is the root of the sum of the squares of its changes, and at least one in the last place that is printed.

### The polymorph's values

| At 300 K | Value | Error bar | The bar covers | Spread among orderings |
| --- | --- | --- | --- | --- |
| Volume expansion, first order (10⁻⁶/K) | 6.6 | ±0.3 | supercell, mesh and strain; the two theories; the potential against DFT | 0.1 |
| Volume expansion, quasi-harmonic over volume (10⁻⁶/K) | 6.9 | ±0.4 | the two theories; the fit's range; the potential against DFT | 0.1 |
| Grüneisen parameter, αBV/Cv | 0.36 | ±0.02 | supercell, mesh and strain; the two theories; the potential against DFT | 0.00 |
| Cp (J/(K mol of atoms)) | 16.00 | ±0.01 | supercell, mesh and strain; the expansion's bar | 0.00 |
| Vibrational entropy (J/(K mol of atoms)) | 15.38 | ±0.08 | supercell, mesh and strain; the potential against DFT | 0.01 |
| Static bulk modulus (GPa) | 121.1 | ±0.8 | supercell, mesh and strain; the potential against DFT | 0.2 |
| Bulk modulus, quasi-harmonic over volume (GPa) | 118.2 | ±0.9 | the fit's range; the potential against DFT | 0.2 |
| Cp (J/(g K)) | 0.457 | ±0.001 | supercell, mesh and strain; the expansion's bar | 0.000 |
| Debye temperature of the hot limit, from the mean square frequency (K) | 1111 | not calculated | nothing | 0 |

The linear expansion of ordering F3-2 at 300 K, to first order and in 10⁻⁶/K, is:

| Run | Along a | Along b | Along c | Least principal value | Middle | Greatest |
| --- | --- | --- | --- | --- | --- | --- |
| Main | −0.3 | 2.2 | 4.7 | −0.3 | 2.2 | 4.7 |
| Repeated with other settings | −0.3 | 2.2 | 4.6 | −0.3 | 2.2 | 4.6 |

Each error bar is the weighted mean of the orderings' own. No bar covers anharmonicity beyond the quasi-harmonic level or the functional's error. The test against DFT enters only as overall ratios of the forces in a fixed cell, and strains nothing, so the potential's error can be far over these bars, most of all in the bulk modulus. No separate long-range electric term is added to the phonons, so the splitting of longitudinal from transverse optical modes is missing at Γ and rough near it. Values above room temperature assume that the phase survives.

## Inelastic neutron scattering of polymorph F3

The phonons here are calculated in the learned interatomic potential that was used for the structure search.

A neutron that creates a phonon loses that phonon's energy, so the scattering at each momentum transfer Q maps the spectrum. For one mode of angular frequency ω and eigenvector e, the strength is |Σ b·exp(−Q·U·Q/2)·(Q·e)/√m|²·(n + 1)·ħ/(2ω). Σ runs over the primitive cell's N atoms, b is the natural element's coherent scattering length in pymatgen's table, U the atom's mean square displacement, m its mass and n the mode's occupation. The dynamical matrix is taken at Q with the atoms' positions in its phases, so e already holds the phase factor through which the atoms interfere. S(Q, E) is the sum of the strengths in an energy bin, averaged over the directions of Q, and divided by N and by the bin's width. Modes under 0.1 THz are left out.

Polymorph F3 is an ensemble of orderings. This covers ordering F3-2 (P2_12_12, 36 atoms), ordering F3-1 (P2/c, 36 atoms) and ordering F3-3 (Pnc2, 36 atoms), which stand for 54%, 35% and 11% of its weight at 300 K, each for itself and for any uncalculated orderings that are assigned to it.

### Ordering F3-2

The phonons are the learned potential's, from a supercell of 3384 atoms. In each of 40 shells of Q, 0.25 1/Å thick, 100 vectors were drawn at random. The table gives S(Q, E) in thousandths of fm² per meV and atom, averaged over ranges of Q in 1/Å. Empty rows are skipped. Below the optical modes the scattering comes from few of the vectors, and is the least sure. Warming fills the low modes, but its thermal factor also weakens every one-phonon line, so the warm spectrum can lie under the cold one at high energies.

| Energy (meV) | 20 K, Q 0 to 2 | 20 K, Q 2 to 4 | 20 K, Q 4 to 6 | 20 K, Q 6 to 8 | 20 K, Q 8 to 10 | 300 K, Q 2 to 10 |
| --- | --- | --- | --- | --- | --- | --- |
| 0.0 to 2.6 | 0.1 | 2.0 | 3.6 | 1.0 | 9.4 | 33.4 |
| 2.6 to 5.2 | 0.2 | 2.3 | 12.1 | 14.6 | 34.6 | 80.9 |
| 5.2 to 7.8 | 0.5 | 6.6 | 20.3 | 34.2 | 65.6 | 108.4 |
| 7.8 to 10.4 | 1.3 | 15.9 | 49.2 | 84.0 | 127.0 | 180.5 |
| 10.4 to 13.0 | 1.4 | 16.2 | 45.4 | 79.7 | 127.6 | 140.6 |
| 13.0 to 15.6 | 1.8 | 18.0 | 56.3 | 89.3 | 134.4 | 130.3 |
| 15.6 to 18.2 | 2.8 | 27.5 | 76.9 | 127.4 | 200.3 | 163.4 |
| 18.2 to 20.7 | 1.1 | 12.1 | 32.7 | 54.1 | 85.8 | 65.3 |
| 20.7 to 23.3 | 0.9 | 8.8 | 23.1 | 43.0 | 64.6 | 46.5 |
| 23.3 to 25.9 | 1.0 | 10.2 | 27.5 | 48.3 | 72.1 | 50.1 |
| 25.9 to 28.5 | 1.0 | 9.6 | 27.8 | 43.2 | 70.4 | 45.1 |
| 28.5 to 31.1 | 1.8 | 15.2 | 43.1 | 68.4 | 102.2 | 62.2 |
| 31.1 to 33.7 | 1.5 | 12.1 | 32.7 | 54.0 | 81.7 | 46.7 |
| 33.7 to 36.3 | 1.3 | 11.2 | 31.4 | 53.2 | 75.6 | 43.2 |
| 36.3 to 38.9 | 1.5 | 11.2 | 32.1 | 51.9 | 81.9 | 43.2 |
| 38.9 to 41.5 | 0.4 | 3.9 | 10.6 | 16.9 | 25.4 | 13.7 |
| 41.5 to 44.1 | 0.8 | 6.2 | 15.9 | 28.6 | 39.5 | 21.4 |
| 44.1 to 46.7 | 1.0 | 6.2 | 17.8 | 33.0 | 49.7 | 25.0 |
| 46.7 to 49.3 | 1.6 | 10.7 | 28.2 | 46.8 | 75.1 | 37.4 |
| 49.3 to 51.9 | 1.4 | 8.0 | 23.1 | 41.2 | 64.3 | 30.5 |
| 51.9 to 54.5 | 0.8 | 5.3 | 14.8 | 25.3 | 40.6 | 19.2 |
| 54.5 to 57.0 | 0.9 | 5.9 | 17.9 | 30.3 | 50.4 | 23.6 |
| 57.0 to 59.6 | 0.6 | 5.0 | 16.2 | 26.0 | 41.8 | 20.3 |
| 59.6 to 62.2 | 0.5 | 3.8 | 11.3 | 17.5 | 29.5 | 13.7 |
| 62.2 to 64.8 | 0.6 | 2.5 | 8.5 | 14.1 | 21.9 | 10.3 |
| 64.8 to 67.4 | 0.4 | 1.8 | 5.4 | 8.8 | 15.2 | 6.8 |
| 67.4 to 70.0 | 0.4 | 2.2 | 6.5 | 10.8 | 17.5 | 8.1 |
| 70.0 to 72.6 | 1.3 | 6.0 | 17.5 | 29.0 | 49.7 | 22.4 |
| 72.6 to 75.2 | 0.8 | 3.8 | 10.8 | 17.4 | 26.5 | 13.0 |
| 75.2 to 77.8 | 0.2 | 0.5 | 1.9 | 3.7 | 5.5 | 2.6 |
| 80.4 to 83.0 | 0.1 | 0.6 | 1.8 | 3.0 | 6.0 | 2.3 |
| 83.0 to 85.6 | 0.2 | 1.0 | 2.7 | 5.5 | 7.9 | 3.6 |
| 85.6 to 88.2 | 0.5 | 2.1 | 5.1 | 10.2 | 17.4 | 7.2 |
| 88.2 to 90.8 | 0.2 | 0.8 | 2.0 | 3.4 | 5.0 | 2.3 |
| 90.8 to 93.3 | 0.2 | 0.8 | 2.1 | 3.0 | 5.2 | 2.3 |
| 93.3 to 95.9 | 0.1 | 0.7 | 2.1 | 4.0 | 5.1 | 2.5 |
| 95.9 to 98.5 | 0.2 | 1.3 | 3.0 | 6.7 | 10.4 | 4.6 |
| 98.5 to 101.1 | 0.2 | 2.1 | 4.5 | 8.3 | 12.0 | 5.9 |
| 101.1 to 103.7 | 0.2 | 2.2 | 4.3 | 9.2 | 12.5 | 6.1 |
| 103.7 to 106.3 | 0.2 | 1.5 | 2.9 | 6.9 | 10.5 | 4.8 |
| 106.3 to 108.9 | 0.3 | 1.4 | 3.2 | 6.3 | 7.4 | 4.0 |
| 108.9 to 111.5 | 0.2 | 0.9 | 1.6 | 3.9 | 4.6 | 2.4 |
| 111.5 to 114.1 | 0.2 | 1.0 | 1.9 | 4.5 | 6.1 | 2.9 |
| 114.1 to 116.7 | 0.1 | 0.3 | 0.9 | 1.6 | 2.4 | 1.1 |
| 116.7 to 119.3 | 0.0 | 0.2 | 0.4 | 0.9 | 1.1 | 0.6 |
| 119.3 to 121.9 | 0.3 | 2.0 | 3.8 | 9.8 | 12.0 | 5.5 |
| 121.9 to 124.5 | 0.0 | 0.1 | 0.3 | 0.7 | 0.8 | 0.4 |
| 124.5 to 127.1 | 0.2 | 1.2 | 2.3 | 5.1 | 7.9 | 3.3 |
| 127.1 to 129.7 | 0.3 | 2.3 | 4.5 | 10.8 | 13.5 | 6.2 |
| 129.7 to 132.2 | 0.1 | 0.6 | 1.2 | 2.5 | 4.0 | 1.6 |
| 132.2 to 134.8 | 0.3 | 2.1 | 3.8 | 8.7 | 10.9 | 5.1 |
| 134.8 to 137.4 | 0.1 | 1.0 | 1.8 | 4.5 | 5.3 | 2.5 |
| 137.4 to 140.0 | 0.2 | 1.2 | 2.2 | 5.7 | 7.2 | 3.3 |
| 140.0 to 142.6 | 0.6 | 3.2 | 5.9 | 13.5 | 17.8 | 8.1 |
| 142.6 to 145.2 | 0.3 | 1.8 | 3.3 | 7.3 | 9.6 | 4.4 |
| 145.2 to 147.8 | 0.1 | 0.9 | 1.6 | 4.0 | 4.6 | 2.3 |
| 147.8 to 150.4 | 0.0 | 0.2 | 0.3 | 0.8 | 1.0 | 0.5 |
| 150.4 to 153.0 | 0.0 | 0.0 | 0.1 | 0.1 | 0.2 | 0.1 |
| 153.0 to 155.6 | 0.0 | 0.0 | 0.0 | 0.0 | 0.0 | 0.0 |

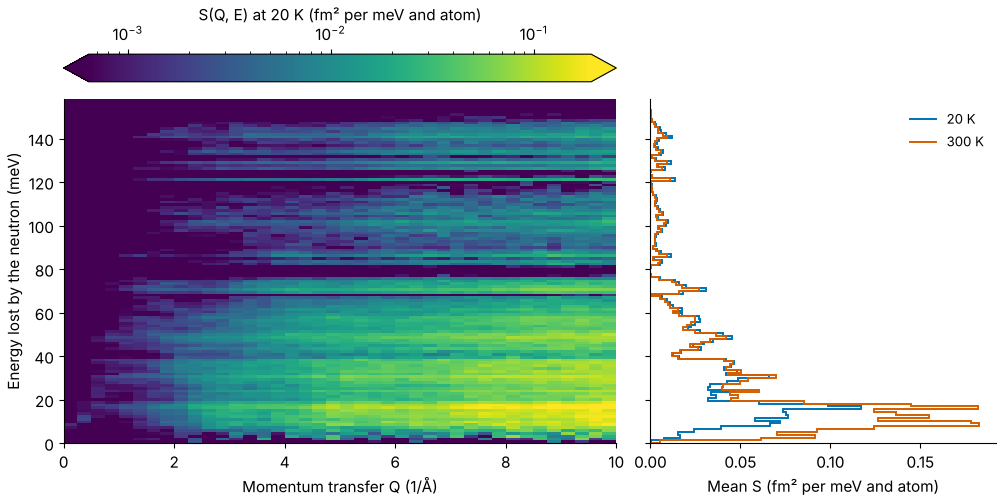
The coherent one-phonon scattering by a powder of ordering F3-2 at 20 K (left, on a logarithmic scale), and its mean over Q from 2 to 10 1/Å at two temperatures (right). The speckle comes from sampling 100 vectors in each shell of Q.

These are the peaks of the mean spectrum at 20 K. A peak is a bin, 1.30 meV wide, that stands over three combined standard errors above the dip between it and any higher one. The search starts after the first bin that lies wholly above 0.1 THz, and at most the ten highest are listed.

| Energy (meV) | THz | S (fm² per meV and atom) | Standard error of S over ten batches of directions |
| --- | --- | --- | --- |
| 9.7 | 2.35 | 0.0718 | ±0.0025 |
| 16.2 | 3.92 | 0.1171 | ±0.0029 |
| 24.0 | 5.80 | 0.0471 | ±0.0013 |
| 30.5 | 7.37 | 0.0657 | ±0.0015 |
| 33.1 | 7.99 | 0.0483 | ±0.0012 |
| 37.0 | 8.93 | 0.0467 | ±0.0010 |
| 43.4 | 10.50 | 0.0281 | ±0.0008 |
| 48.6 | 11.76 | 0.0455 | ±0.0009 |
| 56.4 | 13.64 | 0.0274 | ±0.0006 |
| 70.7 | 17.09 | 0.0311 | ±0.0005 |

### Ordering F3-1

The phonons are the learned potential's, from a supercell of 3384 atoms. In each of 40 shells of Q, 0.25 1/Å thick, 100 vectors were drawn at random. The table gives S(Q, E) in thousandths of fm² per meV and atom, averaged over ranges of Q in 1/Å. Empty rows are skipped. Below the optical modes the scattering comes from few of the vectors, and is the least sure. Warming fills the low modes, but its thermal factor also weakens every one-phonon line, so the warm spectrum can lie under the cold one at high energies.

| Energy (meV) | 20 K, Q 0 to 2 | 20 K, Q 2 to 4 | 20 K, Q 4 to 6 | 20 K, Q 6 to 8 | 20 K, Q 8 to 10 | 300 K, Q 2 to 10 |
| --- | --- | --- | --- | --- | --- | --- |
| 0.0 to 2.6 | 0.1 | 4.9 | 3.5 | 5.1 | 27.5 | 91.1 |
| 2.6 to 5.2 | 0.2 | 3.4 | 5.5 | 15.1 | 21.7 | 56.6 |
| 5.2 to 7.8 | 0.5 | 7.6 | 20.9 | 36.6 | 65.9 | 111.1 |
| 7.8 to 10.4 | 1.1 | 14.1 | 41.1 | 71.7 | 127.6 | 167.5 |
| 10.4 to 12.9 | 1.7 | 18.1 | 51.8 | 90.4 | 134.5 | 152.9 |
| 12.9 to 15.5 | 2.2 | 21.0 | 56.8 | 98.9 | 157.7 | 145.7 |
| 15.5 to 18.1 | 2.1 | 23.6 | 61.9 | 101.6 | 168.9 | 136.0 |
| 18.1 to 20.7 | 1.4 | 15.5 | 41.3 | 66.5 | 107.6 | 81.2 |
| 20.7 to 23.3 | 0.8 | 8.1 | 21.1 | 35.4 | 56.3 | 40.3 |
| 23.3 to 25.9 | 0.9 | 8.8 | 24.0 | 41.0 | 65.1 | 44.5 |
| 25.9 to 28.5 | 1.2 | 10.6 | 29.1 | 50.1 | 78.7 | 50.5 |
| 28.5 to 31.1 | 1.8 | 13.6 | 40.0 | 67.0 | 102.8 | 60.1 |
| 31.1 to 33.7 | 1.4 | 11.7 | 34.5 | 56.6 | 80.1 | 47.8 |
| 33.7 to 36.2 | 1.5 | 11.8 | 33.6 | 53.7 | 85.9 | 46.4 |
| 36.2 to 38.8 | 1.5 | 10.5 | 30.7 | 48.4 | 79.7 | 41.0 |
| 38.8 to 41.4 | 0.6 | 4.1 | 13.3 | 21.0 | 30.4 | 16.7 |
| 41.4 to 44.0 | 0.6 | 4.8 | 13.1 | 23.4 | 36.9 | 18.4 |
| 44.0 to 46.6 | 1.1 | 7.7 | 20.6 | 35.9 | 54.5 | 27.9 |
| 46.6 to 49.2 | 1.5 | 9.6 | 26.5 | 45.1 | 70.4 | 35.1 |
| 49.2 to 51.8 | 1.4 | 8.7 | 25.1 | 43.3 | 64.6 | 31.9 |
| 51.8 to 54.4 | 0.9 | 5.1 | 15.8 | 27.1 | 43.2 | 20.4 |
| 54.4 to 57.0 | 0.9 | 6.2 | 18.7 | 29.6 | 47.2 | 22.9 |
| 57.0 to 59.6 | 0.6 | 4.7 | 15.5 | 23.6 | 41.0 | 19.3 |
| 59.6 to 62.1 | 0.5 | 3.3 | 12.0 | 18.1 | 28.1 | 13.7 |
| 62.1 to 64.7 | 0.6 | 3.0 | 9.1 | 15.9 | 26.5 | 11.9 |
| 64.7 to 67.3 | 0.3 | 2.0 | 5.5 | 9.8 | 13.6 | 6.8 |
| 67.3 to 69.9 | 0.5 | 3.0 | 7.6 | 14.1 | 23.0 | 10.4 |
| 69.9 to 72.5 | 1.1 | 5.6 | 16.6 | 29.1 | 46.9 | 21.5 |
| 72.5 to 75.1 | 0.5 | 2.5 | 6.6 | 12.2 | 17.5 | 8.6 |
| 75.1 to 77.7 | 0.4 | 1.5 | 4.3 | 8.0 | 12.5 | 5.8 |
| 77.7 to 80.3 | 0.0 | 0.2 | 0.3 | 0.7 | 1.1 | 0.5 |
| 80.3 to 82.9 | 0.1 | 0.5 | 1.0 | 2.3 | 2.8 | 1.4 |
| 82.9 to 85.4 | 0.2 | 1.4 | 3.7 | 5.8 | 9.3 | 4.2 |
| 85.4 to 88.0 | 0.5 | 1.8 | 5.3 | 9.5 | 15.6 | 6.7 |
| 88.0 to 90.6 | 0.2 | 1.0 | 2.6 | 4.0 | 6.2 | 2.9 |
| 90.6 to 93.2 | 0.2 | 0.7 | 2.3 | 3.5 | 5.5 | 2.5 |
| 93.2 to 95.8 | 0.2 | 0.9 | 2.2 | 4.0 | 6.8 | 2.9 |
| 95.8 to 98.4 | 0.2 | 1.3 | 3.2 | 5.8 | 8.7 | 4.1 |
| 98.4 to 101.0 | 0.2 | 2.2 | 4.7 | 9.8 | 13.7 | 6.6 |
| 101.0 to 103.6 | 0.3 | 2.5 | 5.2 | 9.9 | 12.6 | 6.6 |
| 103.6 to 106.2 | 0.2 | 1.1 | 2.1 | 4.4 | 6.2 | 3.0 |
| 106.2 to 108.7 | 0.2 | 1.4 | 2.8 | 5.7 | 8.0 | 3.9 |
| 108.7 to 111.3 | 0.2 | 0.9 | 2.1 | 4.6 | 5.3 | 2.8 |
| 111.3 to 113.9 | 0.2 | 0.7 | 1.6 | 4.0 | 4.9 | 2.4 |
| 113.9 to 116.5 | 0.1 | 0.4 | 0.9 | 2.4 | 2.9 | 1.4 |
| 116.5 to 119.1 | 0.1 | 0.3 | 0.6 | 1.1 | 2.0 | 0.9 |
| 119.1 to 121.7 | 0.1 | 0.4 | 0.6 | 1.7 | 2.0 | 0.9 |
| 121.7 to 124.3 | 0.2 | 1.1 | 2.3 | 4.9 | 6.2 | 2.8 |
| 124.3 to 126.9 | 0.3 | 2.1 | 3.9 | 9.3 | 11.1 | 5.2 |
| 126.9 to 129.5 | 0.3 | 2.0 | 3.7 | 8.5 | 11.2 | 5.0 |
| 129.5 to 132.0 | 0.2 | 1.5 | 2.6 | 5.9 | 8.3 | 3.6 |
| 132.0 to 134.6 | 0.2 | 1.5 | 2.7 | 6.1 | 8.1 | 3.7 |
| 134.6 to 137.2 | 0.1 | 1.1 | 2.0 | 4.6 | 5.7 | 2.7 |
| 137.2 to 139.8 | 0.1 | 1.1 | 2.0 | 5.4 | 6.0 | 2.9 |
| 139.8 to 142.4 | 0.7 | 3.2 | 6.1 | 15.4 | 20.1 | 8.9 |
| 142.4 to 145.0 | 0.2 | 1.7 | 3.2 | 7.1 | 9.6 | 4.3 |
| 145.0 to 147.6 | 0.1 | 0.9 | 1.5 | 4.1 | 4.5 | 2.2 |
| 147.6 to 150.2 | 0.0 | 0.2 | 0.2 | 0.5 | 0.8 | 0.4 |
| 150.2 to 152.8 | 0.0 | 0.0 | 0.0 | 0.1 | 0.0 | 0.1 |
| 152.8 to 155.3 | 0.0 | 0.0 | 0.0 | 0.0 | 0.0 | 0.0 |

These are the peaks of the mean spectrum at 20 K. A peak is a bin, 1.29 meV wide, that stands over three combined standard errors above the dip between it and any higher one. The search starts after the first bin that lies wholly above 0.1 THz, and at most the ten highest are listed.

| Energy (meV) | THz | S (fm² per meV and atom) | Standard error of S over ten batches of directions |
| --- | --- | --- | --- |
| 8.4 | 2.03 | 0.0772 | ±0.0024 |
| 17.5 | 4.23 | 0.0987 | ±0.0023 |
| 29.1 | 7.04 | 0.0615 | ±0.0016 |
| 35.6 | 8.61 | 0.0506 | ±0.0010 |
| 42.1 | 10.17 | 0.0214 | ±0.0009 |
| 49.8 | 12.05 | 0.0427 | ±0.0009 |
| 53.7 | 12.99 | 0.0252 | ±0.0005 |
| 56.3 | 13.62 | 0.0286 | ±0.0005 |
| 58.9 | 14.24 | 0.0256 | ±0.0007 |
| 71.8 | 17.37 | 0.0258 | ±0.0008 |

### Ordering F3-3

The phonons are the learned potential's, from a supercell of 3384 atoms. In each of 40 shells of Q, 0.25 1/Å thick, 100 vectors were drawn at random. The table gives S(Q, E) in thousandths of fm² per meV and atom, averaged over ranges of Q in 1/Å. Empty rows are skipped. Below the optical modes the scattering comes from few of the vectors, and is the least sure. Warming fills the low modes, but its thermal factor also weakens every one-phonon line, so the warm spectrum can lie under the cold one at high energies.

| Energy (meV) | 20 K, Q 0 to 2 | 20 K, Q 2 to 4 | 20 K, Q 4 to 6 | 20 K, Q 6 to 8 | 20 K, Q 8 to 10 | 300 K, Q 2 to 10 |
| --- | --- | --- | --- | --- | --- | --- |
| 0.0 to 2.6 | 0.1 | 2.0 | 5.4 | 2.2 | 9.6 | 40.6 |
| 2.6 to 5.2 | 0.2 | 2.3 | 11.6 | 13.5 | 35.9 | 80.0 |
| 5.2 to 7.7 | 0.5 | 6.5 | 19.6 | 33.0 | 64.0 | 105.8 |
| 7.7 to 10.3 | 1.3 | 15.6 | 48.7 | 84.0 | 129.5 | 181.8 |
| 10.3 to 12.9 | 1.4 | 14.3 | 41.9 | 70.2 | 110.9 | 124.6 |
| 12.9 to 15.5 | 1.9 | 20.7 | 62.3 | 104.2 | 152.0 | 150.1 |
| 15.5 to 18.1 | 2.5 | 25.3 | 70.7 | 116.3 | 180.4 | 149.8 |
| 18.1 to 20.7 | 1.3 | 13.5 | 36.6 | 58.7 | 101.1 | 73.6 |
| 20.7 to 23.2 | 0.9 | 9.3 | 25.0 | 45.0 | 68.2 | 49.4 |
| 23.2 to 25.8 | 1.0 | 9.4 | 25.6 | 46.1 | 67.5 | 47.1 |
| 25.8 to 28.4 | 1.0 | 9.1 | 26.8 | 41.1 | 66.8 | 43.1 |
| 28.4 to 31.0 | 1.6 | 14.2 | 39.1 | 62.2 | 97.1 | 58.4 |
| 31.0 to 33.6 | 1.5 | 12.3 | 34.8 | 56.5 | 82.7 | 48.5 |
| 33.6 to 36.1 | 1.3 | 11.6 | 31.6 | 53.6 | 77.7 | 44.3 |
| 36.1 to 38.7 | 1.6 | 11.6 | 33.2 | 54.7 | 83.8 | 44.8 |
| 38.7 to 41.3 | 0.5 | 4.3 | 12.6 | 20.2 | 30.4 | 16.3 |
| 41.3 to 43.9 | 0.7 | 6.2 | 16.0 | 28.5 | 39.4 | 21.5 |
| 43.9 to 46.5 | 0.9 | 6.0 | 16.9 | 31.4 | 47.8 | 24.0 |
| 46.5 to 49.1 | 1.6 | 10.2 | 27.7 | 45.4 | 72.5 | 36.5 |
| 49.1 to 51.6 | 1.4 | 8.4 | 24.1 | 43.0 | 66.5 | 31.9 |
| 51.6 to 54.2 | 0.8 | 5.4 | 14.7 | 25.3 | 41.3 | 19.4 |
| 54.2 to 56.8 | 0.9 | 5.8 | 17.5 | 29.1 | 48.6 | 22.8 |
| 56.8 to 59.4 | 0.6 | 5.2 | 16.8 | 28.0 | 44.0 | 21.5 |
| 59.4 to 62.0 | 0.5 | 3.9 | 11.2 | 17.2 | 29.2 | 13.7 |
| 62.0 to 64.5 | 0.6 | 2.8 | 9.7 | 15.9 | 25.5 | 11.8 |
| 64.5 to 67.1 | 0.4 | 1.7 | 5.4 | 8.7 | 14.7 | 6.6 |
| 67.1 to 69.7 | 0.4 | 2.3 | 6.7 | 11.6 | 19.3 | 8.7 |
| 69.7 to 72.3 | 1.3 | 6.1 | 17.8 | 29.1 | 49.1 | 22.4 |
| 72.3 to 74.9 | 0.8 | 3.6 | 10.3 | 16.5 | 25.3 | 12.3 |
| 74.9 to 77.5 | 0.3 | 0.9 | 3.2 | 5.8 | 9.1 | 4.2 |
| 80.0 to 82.6 | 0.0 | 0.2 | 0.7 | 1.1 | 2.5 | 0.9 |
| 82.6 to 85.2 | 0.3 | 1.3 | 3.7 | 7.3 | 11.3 | 4.9 |
| 85.2 to 87.8 | 0.4 | 2.0 | 4.7 | 9.9 | 16.5 | 6.9 |
| 87.8 to 90.4 | 0.2 | 0.9 | 2.4 | 4.0 | 6.2 | 2.9 |
| 90.4 to 92.9 | 0.1 | 0.7 | 1.8 | 2.5 | 4.3 | 2.0 |
| 92.9 to 95.5 | 0.2 | 0.8 | 2.1 | 4.0 | 5.0 | 2.5 |
| 95.5 to 98.1 | 0.3 | 1.4 | 3.2 | 7.3 | 11.3 | 5.0 |
| 98.1 to 100.7 | 0.2 | 2.0 | 4.3 | 7.9 | 11.2 | 5.5 |
| 100.7 to 103.3 | 0.2 | 2.4 | 4.9 | 10.5 | 14.5 | 7.0 |
| 103.3 to 105.9 | 0.1 | 0.8 | 1.5 | 3.8 | 5.0 | 2.4 |
| 105.9 to 108.4 | 0.3 | 1.3 | 3.2 | 6.2 | 9.4 | 4.4 |
| 108.4 to 111.0 | 0.2 | 1.2 | 2.3 | 5.0 | 6.0 | 3.2 |
| 111.0 to 113.6 | 0.2 | 1.1 | 2.1 | 5.0 | 6.5 | 3.2 |
| 113.6 to 116.2 | 0.1 | 0.5 | 1.1 | 2.5 | 3.1 | 1.5 |
| 116.2 to 118.8 | 0.0 | 0.2 | 0.5 | 1.0 | 1.1 | 0.6 |
| 118.8 to 121.3 | 0.1 | 0.3 | 0.5 | 1.0 | 1.8 | 0.7 |
| 121.3 to 123.9 | 0.3 | 1.9 | 3.7 | 9.6 | 11.8 | 5.3 |
| 123.9 to 126.5 | 0.1 | 0.4 | 1.0 | 2.2 | 2.9 | 1.3 |
| 126.5 to 129.1 | 0.4 | 3.0 | 5.7 | 13.4 | 17.9 | 8.0 |
| 129.1 to 131.7 | 0.1 | 0.9 | 1.9 | 3.7 | 5.6 | 2.4 |
| 131.7 to 134.3 | 0.2 | 1.6 | 2.8 | 6.7 | 8.2 | 3.9 |
| 134.3 to 136.8 | 0.1 | 1.2 | 2.3 | 5.4 | 6.3 | 3.1 |
| 136.8 to 139.4 | 0.1 | 1.0 | 1.8 | 4.8 | 6.1 | 2.8 |
| 139.4 to 142.0 | 0.7 | 3.3 | 6.3 | 14.6 | 19.1 | 8.7 |
| 142.0 to 144.6 | 0.3 | 1.8 | 3.0 | 7.1 | 9.5 | 4.3 |
| 144.6 to 147.2 | 0.1 | 1.0 | 1.9 | 4.4 | 5.1 | 2.5 |
| 147.2 to 149.7 | 0.0 | 0.2 | 0.3 | 0.9 | 1.2 | 0.5 |
| 149.7 to 152.3 | 0.0 | 0.0 | 0.1 | 0.2 | 0.2 | 0.1 |
| 152.3 to 154.9 | 0.0 | 0.0 | 0.0 | 0.0 | 0.0 | 0.0 |

These are the peaks of the mean spectrum at 20 K. A peak is a bin, 1.29 meV wide, that stands over three combined standard errors above the dip between it and any higher one. The search starts after the first bin that lies wholly above 0.1 THz, and at most the ten highest are listed.

| Energy (meV) | THz | S (fm² per meV and atom) | Standard error of S over ten batches of directions |
| --- | --- | --- | --- |
| 9.7 | 2.34 | 0.0746 | ±0.0027 |
| 13.6 | 3.28 | 0.0888 | ±0.0021 |
| 16.1 | 3.90 | 0.1017 | ±0.0026 |
| 22.6 | 5.46 | 0.0409 | ±0.0013 |
| 25.2 | 6.09 | 0.0396 | ±0.0011 |
| 30.3 | 7.34 | 0.0621 | ±0.0011 |
| 38.1 | 9.21 | 0.0481 | ±0.0013 |
| 43.2 | 10.46 | 0.0292 | ±0.0009 |
| 48.4 | 11.71 | 0.0451 | ±0.0011 |
| 57.4 | 13.89 | 0.0290 | ±0.0006 |

### Limits

The bars cover the sampling alone. Incoherent scattering, absorption, scattering by several phonons and the modes' widths are left out, as is which Q and E an instrument can reach. No separate long-range electric term is added to the phonons, so the splitting of longitudinal from transverse optical modes is missing at Γ and rough near it.

## Powder patterns and thermal motion of polymorph F3

DFT here is VASP in r²SCAN+rVV10.

The phonons here are calculated in the learned interatomic potential that was used for the structure search.

A powder pattern is how a laboratory would recognise the phase. The lines' places follow from the cell by Bragg's law, λ = 2d sin θ, and their strengths from the structure factor F = Σ f·exp(−2π² g·U·g)·exp(2πi g·r), summed over the atoms. Here g is the reciprocal vector of length 1/d, r an atom's place, U its tensor of mean square displacements, and f its scattering strength. For X-rays f starts at the atomic number and falls with sin θ/λ, and for neutrons it's a fixed length, which doesn't grow with the atomic number. Both come from standard tables for neutral, natural atoms. The wavelength is set to λ = 1.5406 Å (copper Kα₁) throughout.

Polymorph F3 is an ensemble of orderings. Patterns were simulated for ordering F3-2 (P2_12_12, 36 atoms), ordering F3-1 (P2/c, 36 atoms) and ordering F3-3 (Pnc2, 36 atoms), which stand for 54%, 35% and 11% of its weight at 300 K, each for itself and for any uncalculated orderings that are assigned to it. The drawn pattern is their sum with those weights. Each is a periodic ordering, so disorder within a crystal isn't included.

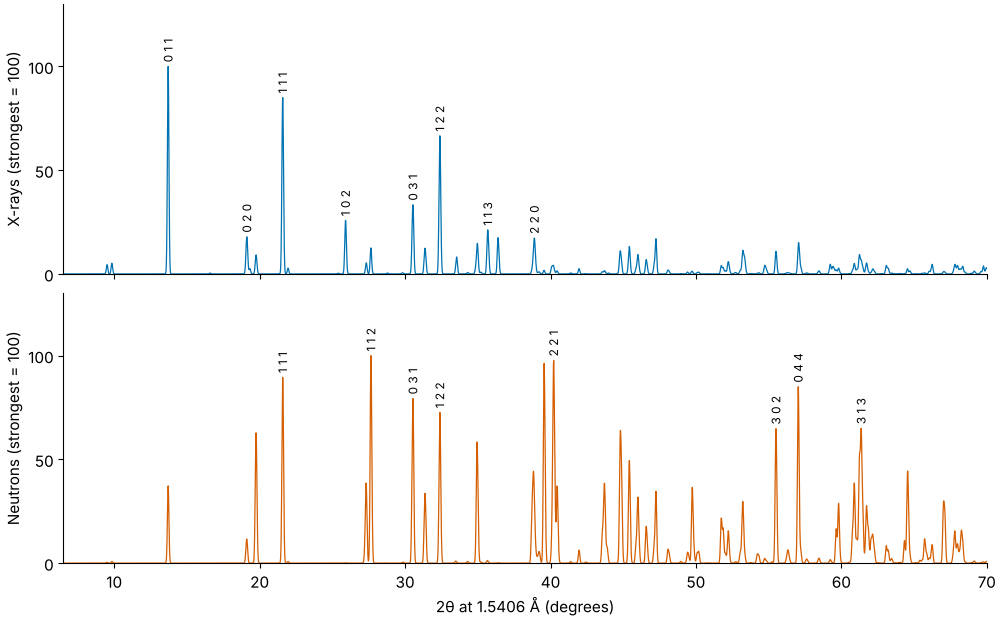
The calculated powder pattern of ordering F3-2, ordering F3-1 and ordering F3-3, added by their weights as separate crystallites, for X-rays (top) and neutrons (bottom). Lines are given a full width of 0.12°, and some strong peaks are labelled, in the conventional cell of ordering F3-2, by the reflection that adds the most at their top.

### Ordering F3-2

DFT's static cell, in P2_12_12, has a = 5.330, b = 9.250 and c = 8.967 Å, with α = 90.0°, β = 90.0° and γ = 90.0°. The thermal strain comes from the learned potential's phonons in twelve strained cells. To first order it is the elastic compliance times Σ E·γ/V, where E is a mode's energy with its zero-point part, γ its Grüneisen tensor and V the volume. At 300 K that gives 0.17%, 0.23% and 0.28% along a, b and c. The cell then has a = 5.340, b = 9.271 and c = 8.992 Å, with α = 90.0°, β = 90.0° and γ = 90.0°, which is 0.7% larger in volume. The fractional coordinates are left as DFT's.

#### Thermal motion

An atom of mass m has U = Σ E·e·e*/(m·ω²), averaged over the mesh's wave vectors and summed over the branches, where E is a mode's energy with its zero-point part and e the atom's part of its eigenvector. These come from the learned potential's harmonic phonons, on a mesh of 12×6×6. A finite mesh misses a little of the longest waves' motion. At 300 K the distinct sites have the following, in Å², with B = 8π²U for the mean.

| Element and Wyckoff letter | x | y | z | Least U | Middle | Greatest | Mean U | B |
| --- | --- | --- | --- | --- | --- | --- | --- | --- |
| O c | 0.3385 | 0.8410 | 0.5039 | 0.0042 | 0.0094 | 0.0160 | 0.0099 | 0.78 |
| O c | 0.8465 | 0.8535 | 0.9942 | 0.0039 | 0.0098 | 0.0141 | 0.0093 | 0.73 |
| O c | 0.6751 | 0.1205 | 0.8267 | 0.0039 | 0.0052 | 0.0073 | 0.0055 | 0.43 |
| O c | 0.3430 | 0.6194 | 0.3162 | 0.0039 | 0.0051 | 0.0076 | 0.0055 | 0.44 |
| O c | 0.4031 | 0.1411 | 0.2501 | 0.0043 | 0.0063 | 0.0147 | 0.0084 | 0.67 |
| O c | 0.9049 | 0.1468 | 0.2478 | 0.0043 | 0.0069 | 0.0147 | 0.0087 | 0.68 |
| Si c | 0.8436 | 0.7999 | 0.1635 | 0.0033 | 0.0040 | 0.0060 | 0.0044 | 0.35 |
| Si c | 0.3470 | 0.7986 | 0.3301 | 0.0034 | 0.0041 | 0.0060 | 0.0045 | 0.35 |
| Sn a | 0.0000 | 0.0000 | 0.8635 | 0.0036 | 0.0038 | 0.0041 | 0.0038 | 0.30 |
| Pb b | 0.9999 | 0.5000 | 0.3673 | 0.0040 | 0.0042 | 0.0043 | 0.0042 | 0.33 |

| T (K) | Mean U of O | Mean U of Si | Mean U of Sn | Mean U of Pb |
| --- | --- | --- | --- | --- |
| 0 | 0.0032 | 0.0016 | 0.0009 | 0.0008 |
| 100 | 0.0040 | 0.0022 | 0.0015 | 0.0015 |
| 200 | 0.0058 | 0.0033 | 0.0026 | 0.0028 |
| 300 | 0.0079 | 0.0045 | 0.0038 | 0.0042 |
| 400 | 0.0101 | 0.0057 | 0.0050 | 0.0055 |
| 600 | 0.0147 | 0.0083 | 0.0074 | 0.0082 |
| 900 | 0.0217 | 0.0122 | 0.0111 | 0.0123 |

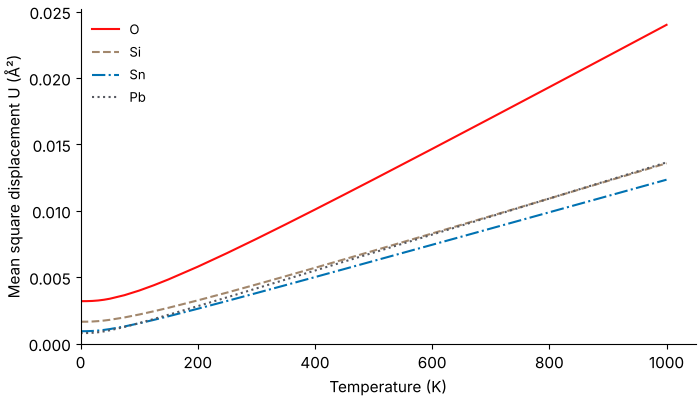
The harmonic mean square displacement along one direction in ordering F3-2, averaged over directions and over each element's atoms. What remains at 0 K is zero-point motion.

#### The strongest X-ray line, worked through

For 0 1 1, d = 6.4547 Å, so 2θ = 13.71° and sin θ/λ = 0.0775 per Å. Each element's sum is over its atoms in the calculated cell of 36, and holds their phases and thermal factors.

| Element | f (electrons) | Sum, real part | Imaginary part |
| --- | --- | --- | --- |
| O | 7.53 | −0.001 | −0.446 |
| Si | 12.77 | 0.003 | 2.107 |
| Sn | 47.64 | −0.002 | −1.510 |
| Pb | 79.23 | −0.002 | −1.478 |

Adding f times each sum gives |F| = 165.5 electrons. The line's strength is |F|² times the number of equivalent reflections, 4, times the Lorentz and polarisation factor (1 + cos²2θ)/(sin²θ·cos θ) = 137.5. Neutrons have the same form without the factor 1 + cos²2θ.

#### Lines

From 2θ = 3.1° to 70°, 95 distinct reflections reach 1% of the strongest for X-rays or for neutrons. Reflections that overlap are listed apart.

| h k l | d (Å) | 2θ (°) | Equivalents | X-ray F (electrons) | X-ray strength (strongest = 100) | Neutron F (fm) | Neutron strength (strongest = 100) |
| --- | --- | --- | --- | --- | --- | --- | --- |
| 0 0 1 | 8.9916 | 9.83 | 2 | 40.3 | 5.8 | 2.2 | 0.5 |
| 0 1 1 | 6.4547 | 13.71 | 4 | 165.5 | 100.0 | 17.2 | 29.6 |
| 0 2 0 | 4.6357 | 19.13 | 2 | 138.7 | 17.8 | 19.4 | 9.8 |
| 1 1 0 | 4.6270 | 19.17 | 4 | 58.9 | 6.4 | 3.7 | 0.7 |
| 1 0 1 | 4.5909 | 19.32 | 4 | 40.3 | 2.9 | 1.6 | 0.1 |
| 0 0 2 | 4.4958 | 19.73 | 2 | 109.7 | 10.4 | 48.6 | 57.9 |
| 0 2 1 | 4.1203 | 21.55 | 4 | 40.1 | 2.3 | 1.6 | 0.1 |
| 1 1 1 | 4.1142 | 21.58 | 8 | 176.7 | 89.8 | 30.7 | 77.7 |
| 0 1 2 | 4.0453 | 21.95 | 4 | 60.9 | 5.1 | 5.3 | 1.1 |
| 1 0 2 | 3.4390 | 25.89 | 4 | 170.9 | 28.7 | 2.0 | 0.1 |
| 1 2 1 | 3.2620 | 27.32 | 8 | 58.6 | 6.0 | 26.3 | 36.2 |
| 1 1 2 | 3.2243 | 27.64 | 8 | 78.2 | 10.4 | 41.2 | 87.0 |
| 0 3 1 | 2.9227 | 30.56 | 4 | 239.4 | 39.5 | 59.6 | 75.4 |
| 0 1 3 | 2.8519 | 31.34 | 4 | 152.8 | 15.3 | 40.5 | 33.2 |
| 1 2 2 | 2.7620 | 32.39 | 8 | 250.9 | 76.7 | 42.0 | 67.1 |
| 1 3 0 | 2.6748 | 33.48 | 4 | 60.5 | 2.1 | 8.6 | 1.3 |
| 2 0 0 | 2.6698 | 33.54 | 2 | 168.3 | 8.0 | 4.8 | 0.2 |
| 1 0 3 | 2.6135 | 34.28 | 4 | 44.1 | 1.0 | 7.7 | 1.0 |
| 2 1 0 | 2.5655 | 34.95 | 4 | 95.2 | 4.7 | 56.2 | 52.3 |
| 1 3 1 | 2.5637 | 34.97 | 8 | 110.7 | 12.6 | 4.7 | 0.7 |
| 0 3 2 | 2.5468 | 35.21 | 4 | 57.5 | 1.7 | 7.0 | 0.8 |
| 0 2 3 | 2.5169 | 35.64 | 4 | 46.3 | 1.1 | 8.2 | 1.1 |
| 1 1 3 | 2.5155 | 35.66 | 8 | 161.4 | 25.7 | 3.8 | 0.5 |
| 2 1 1 | 2.4670 | 36.39 | 8 | 144.5 | 19.7 | 1.2 | 0.0 |
| 0 4 0 | 2.3179 | 38.82 | 2 | 126.1 | 3.3 | 77.9 | 41.4 |
| 2 2 0 | 2.3135 | 38.90 | 4 | 234.3 | 22.4 | 41.0 | 22.9 |
| 1 3 2 | 2.2987 | 39.16 | 8 | 10.6 | 0.1 | 9.3 | 2.3 |
| 2 0 2 | 2.2955 | 39.21 | 4 | 29.4 | 0.3 | 17.9 | 4.3 |
| 1 2 3 | 2.2766 | 39.55 | 8 | 49.5 | 1.9 | 58.4 | 90.1 |
| 0 0 4 | 2.2479 | 40.08 | 2 | 169.2 | 5.5 | 32.8 | 6.9 |
| 0 4 1 | 2.2445 | 40.14 | 4 | 44.9 | 0.8 | 10.6 | 1.5 |
| 2 2 1 | 2.2405 | 40.22 | 8 | 53.7 | 2.2 | 62.5 | 100.0 |
| 2 1 2 | 2.2282 | 40.45 | 8 | 60.2 | 2.7 | 36.4 | 33.5 |
| 0 3 3 | 2.1516 | 41.96 | 4 | 85.7 | 2.5 | 20.4 | 5.0 |
| 1 0 4 | 2.0718 | 43.65 | 4 | 9.8 | 0.0 | 34.4 | 13.1 |
| 1 4 1 | 2.0691 | 43.71 | 8 | 64.6 | 2.6 | 38.9 | 33.4 |
| 0 4 2 | 2.0602 | 43.91 | 4 | 5.7 | 0.0 | 25.2 | 7.0 |
| 0 2 4 | 2.0226 | 44.77 | 4 | 190.7 | 10.8 | 42.7 | 19.4 |
| 1 1 4 | 2.0219 | 44.79 | 8 | 91.0 | 4.9 | 51.4 | 55.9 |
| 1 3 3 | 1.9956 | 45.41 | 8 | 164.1 | 15.5 | 47.3 | 46.3 |
| 2 0 3 | 1.9935 | 45.46 | 4 | 47.8 | 0.7 | 11.7 | 1.4 |
| 2 3 1 | 1.9711 | 46.01 | 8 | 155.5 | 13.5 | 42.9 | 37.2 |
| 2 1 3 | 1.9490 | 46.56 | 8 | 125.1 | 8.5 | 29.9 | 17.8 |
| 1 4 2 | 1.9221 | 47.25 | 8 | 200.3 | 21.1 | 42.1 | 34.3 |
| 1 2 4 | 1.8915 | 48.06 | 8 | 71.6 | 2.6 | 20.4 | 7.8 |
| 2 3 2 | 1.8428 | 49.42 | 8 | 58.6 | 1.6 | 18.1 | 5.9 |
| 2 2 3 | 1.8314 | 49.75 | 8 | 51.4 | 1.2 | 45.3 | 36.3 |
| 0 5 1 | 1.8161 | 50.19 | 4 | 69.4 | 1.1 | 29.3 | 7.5 |
| 0 1 5 | 1.7654 | 51.74 | 4 | 183.3 | 7.2 | 61.2 | 31.0 |
| 2 4 0 | 1.7503 | 52.22 | 4 | 199.6 | 8.4 | 47.7 | 18.6 |
| 1 4 3 | 1.7341 | 52.74 | 8 | 50.2 | 1.0 | 6.7 | 0.7 |
| 1 3 4 | 1.7209 | 53.18 | 8 | 53.7 | 1.2 | 15.8 | 4.0 |
| 2 0 4 | 1.7195 | 53.23 | 4 | 170.6 | 5.8 | 20.1 | 3.2 |
| 1 5 1 | 1.7193 | 53.23 | 8 | 152.4 | 9.3 | 39.5 | 24.7 |
| 2 4 1 | 1.7180 | 53.28 | 8 | 51.7 | 1.1 | 9.4 | 1.4 |
| 3 1 1 | 1.7158 | 53.35 | 8 | 109.4 | 4.8 | 8.0 | 1.0 |
| 2 1 4 | 1.6907 | 54.21 | 8 | 32.4 | 0.4 | 19.3 | 5.7 |
| 1 1 5 | 1.6762 | 54.72 | 8 | 83.5 | 2.6 | 11.9 | 2.1 |
| 2 3 3 | 1.6752 | 54.75 | 8 | 97.1 | 3.6 | 6.3 | 0.6 |
| 3 0 2 | 1.6549 | 55.48 | 4 | 262.1 | 12.6 | 89.8 | 59.8 |
| 3 2 1 | 1.6339 | 56.26 | 8 | 38.4 | 0.5 | 9.7 | 1.4 |
| 1 5 2 | 1.6321 | 56.32 | 8 | 9.3 | 0.0 | 15.3 | 3.4 |
| 2 4 2 | 1.6310 | 56.37 | 8 | 8.0 | 0.0 | 12.2 | 2.2 |
| 0 4 4 | 1.6137 | 57.03 | 4 | 232.3 | 9.3 | 96.1 | 65.5 |
| 2 2 4 | 1.6122 | 57.08 | 8 | 187.5 | 12.1 | 32.1 | 14.6 |
| 1 2 5 | 1.5996 | 57.58 | 8 | 43.8 | 0.6 | 12.3 | 2.1 |
| 0 5 3 | 1.5769 | 58.48 | 4 | 106.0 | 1.8 | 18.3 | 2.3 |
| 3 2 2 | 1.5585 | 59.24 | 8 | 140.1 | 6.2 | 11.2 | 1.7 |
| 0 3 5 | 1.5543 | 59.42 | 4 | 169.2 | 4.5 | 0.4 | 0.0 |
| 0 6 0 | 1.5452 | 59.80 | 2 | 235.5 | 4.3 | 95.5 | 30.1 |
| 1 4 4 | 1.5447 | 59.83 | 8 | 47.6 | 0.7 | 27.2 | 9.8 |
| 2 5 0 | 1.5230 | 60.77 | 4 | 11.8 | 0.0 | 19.6 | 2.5 |
| 3 3 1 | 1.5201 | 60.89 | 8 | 161.3 | 7.7 | 60.5 | 47.0 |
| 1 5 3 | 1.5123 | 61.24 | 8 | 190.5 | 10.6 | 58.0 | 42.8 |
| 2 4 3 | 1.5114 | 61.28 | 8 | 36.4 | 0.4 | 14.6 | 2.7 |
| 3 1 3 | 1.5099 | 61.35 | 8 | 162.5 | 7.7 | 69.0 | 60.4 |
| 2 5 1 | 1.5016 | 61.73 | 8 | 164.1 | 7.8 | 51.1 | 32.8 |
| 0 0 6 | 1.4986 | 61.86 | 2 | 145.0 | 1.5 | 82.3 | 21.2 |
| 1 3 5 | 1.4924 | 62.15 | 8 | 106.6 | 3.2 | 33.9 | 14.3 |
| 2 1 5 | 1.4725 | 63.08 | 8 | 161.2 | 7.1 | 31.3 | 11.9 |
| 1 6 1 | 1.4645 | 63.47 | 8 | 45.2 | 0.6 | 14.4 | 2.5 |
| 1 0 6 | 1.4428 | 64.54 | 4 | 168.0 | 3.7 | 34.3 | 6.9 |
| 2 5 2 | 1.4424 | 64.56 | 8 | 60.3 | 0.9 | 63.5 | 47.5 |
| 0 2 6 | 1.4259 | 65.40 | 4 | 9.5 | 0.0 | 17.5 | 1.8 |
| 2 2 5 | 1.4198 | 65.71 | 8 | 49.2 | 0.6 | 35.0 | 14.1 |
| 1 6 2 | 1.4095 | 66.26 | 8 | 166.7 | 6.9 | 30.4 | 10.5 |
| 3 0 4 | 1.3954 | 67.01 | 4 | 115.9 | 1.6 | 81.7 | 37.3 |
| 1 5 4 | 1.3817 | 67.77 | 8 | 47.3 | 0.5 | 24.4 | 6.6 |
| 2 4 4 | 1.3810 | 67.81 | 8 | 166.1 | 6.5 | 33.0 | 12.0 |
| 1 2 6 | 1.3776 | 67.99 | 8 | 161.6 | 6.1 | 30.7 | 10.3 |
| 1 4 5 | 1.3730 | 68.25 | 8 | 51.6 | 0.6 | 37.4 | 15.3 |
| 3 3 3 | 1.3714 | 68.35 | 8 | 146.9 | 5.0 | 15.3 | 2.5 |
| 2 5 3 | 1.3577 | 69.13 | 8 | 93.8 | 2.0 | 10.7 | 1.2 |
| 3 4 2 | 1.3468 | 69.77 | 8 | 164.9 | 6.0 | 7.8 | 0.6 |
| 2 3 5 | 1.3432 | 69.98 | 8 | 129.0 | 3.7 | 11.0 | 1.3 |

### Ordering F3-1

DFT's static cell, in P2/c, has a = 9.274, b = 8.946 and c = 5.326 Å, with α = 90.0°, β = 90.2° and γ = 90.0°. The thermal strain comes from the learned potential's phonons in twelve strained cells. To first order it is the elastic compliance times Σ E·γ/V, where E is a mode's energy with its zero-point part, γ its Grüneisen tensor and V the volume. At 300 K that gives 0.23%, 0.27% and 0.17% along a, b and c. The cell then has a = 9.295, b = 8.970 and c = 5.336 Å, with α = 90.0°, β = 90.3° and γ = 90.0°, which is 0.7% larger in volume. The fractional coordinates are left as DFT's.

#### Thermal motion

An atom of mass m has U = Σ E·e·e*/(m·ω²), averaged over the mesh's wave vectors and summed over the branches, where E is a mode's energy with its zero-point part and e the atom's part of its eigenvector. These come from the learned potential's harmonic phonons, on a mesh of 12×6×6. A finite mesh misses a little of the longest waves' motion. At 300 K the distinct sites have the following, in Å², with B = 8π²U for the mean.

| Element and Wyckoff letter | x | y | z | Least U | Middle | Greatest | Mean U | B |
| --- | --- | --- | --- | --- | --- | --- | --- | --- |
| O g | 0.8394 | 0.2443 | 0.9181 | 0.0044 | 0.0097 | 0.0171 | 0.0104 | 0.82 |
| O g | 0.3538 | 0.2557 | 0.1044 | 0.0039 | 0.0096 | 0.0132 | 0.0089 | 0.70 |
| O g | 0.1229 | 0.9237 | 0.5915 | 0.0040 | 0.0055 | 0.0078 | 0.0058 | 0.46 |
| O g | 0.6168 | 0.4324 | 0.9229 | 0.0038 | 0.0048 | 0.0072 | 0.0053 | 0.42 |
| O g | 0.1460 | 0.4960 | 0.8418 | 0.0044 | 0.0065 | 0.0158 | 0.0089 | 0.70 |
| O g | 0.6426 | 0.9970 | 0.1519 | 0.0042 | 0.0068 | 0.0137 | 0.0083 | 0.65 |
| Si g | 0.7955 | 0.5826 | 0.4108 | 0.0034 | 0.0041 | 0.0063 | 0.0046 | 0.36 |
| Si g | 0.3021 | 0.9153 | 0.6011 | 0.0033 | 0.0041 | 0.0057 | 0.0044 | 0.35 |
| Sn f | 0.5000 | 0.3892 | 0.2500 | 0.0036 | 0.0037 | 0.0038 | 0.0037 | 0.29 |
| Pb e | 0.0000 | 0.8800 | 0.2500 | 0.0040 | 0.0044 | 0.0045 | 0.0043 | 0.34 |

| T (K) | Mean U of O | Mean U of Si | Mean U of Sn | Mean U of Pb |
| --- | --- | --- | --- | --- |
| 0 | 0.0032 | 0.0016 | 0.0009 | 0.0008 |
| 100 | 0.0040 | 0.0022 | 0.0015 | 0.0016 |
| 200 | 0.0058 | 0.0033 | 0.0025 | 0.0029 |
| 300 | 0.0079 | 0.0045 | 0.0037 | 0.0043 |
| 400 | 0.0101 | 0.0057 | 0.0048 | 0.0057 |
| 600 | 0.0147 | 0.0084 | 0.0072 | 0.0086 |
| 900 | 0.0217 | 0.0123 | 0.0107 | 0.0128 |

#### The strongest X-ray line, worked through

For 1 1 0, d = 6.4546 Å, so 2θ = 13.71° and sin θ/λ = 0.0775 per Å. Each element's sum is over its atoms in the calculated cell of 36, and holds their phases and thermal factors.

| Element | f (electrons) | Sum, real part | Imaginary part |
| --- | --- | --- | --- |
| O | 7.53 | 0.479 | 0.000 |
| Si | 12.77 | −2.086 | 0.000 |
| Sn | 47.64 | 1.532 | 0.000 |
| Pb | 79.23 | 1.455 | 0.000 |

Adding f times each sum gives |F| = 165.3 electrons. The line's strength is |F|² times the number of equivalent reflections, 4, times the Lorentz and polarisation factor (1 + cos²2θ)/(sin²θ·cos θ) = 137.5. Neutrons have the same form without the factor 1 + cos²2θ.

#### Lines

From 2θ = 3.1° to 70°, 143 distinct reflections reach 1% of the strongest for X-rays or for neutrons. Reflections that overlap are listed apart.

| h k l | d (Å) | 2θ (°) | Equivalents | X-ray F (electrons) | X-ray strength (strongest = 100) | Neutron F (fm) | Neutron strength (strongest = 100) |
| --- | --- | --- | --- | --- | --- | --- | --- |
| 1 0 0 | 9.2950 | 9.51 | 2 | 57.8 | 12.8 | 3.0 | 1.2 |
| 0 1 0 | 8.9701 | 9.85 | 2 | 41.5 | 6.1 | 3.5 | 1.6 |
| 1 1 0 | 6.4546 | 13.71 | 4 | 165.3 | 100.0 | 17.3 | 40.2 |
| 2 0 0 | 4.6475 | 19.08 | 2 | 137.9 | 17.7 | 19.9 | 13.9 |
| 0 1 1 | 4.5856 | 19.34 | 4 | 40.6 | 3.0 | 1.0 | 0.1 |
| 0 2 0 | 4.4851 | 19.78 | 2 | 106.9 | 9.9 | 48.0 | 75.0 |
| 2 1 0 | 4.1265 | 21.52 | 4 | 42.5 | 2.6 | 4.1 | 0.9 |
| 1 1 −1 | 4.1189 | 21.56 | 4 | 174.8 | 44.2 | 28.9 | 46.0 |
| 1 1 1 | 4.1060 | 21.63 | 4 | 179.5 | 46.3 | 32.2 | 56.7 |
| 0 2 1 | 3.4332 | 25.93 | 4 | 170.9 | 28.7 | 1.9 | 0.1 |
| 2 1 −1 | 3.2707 | 27.24 | 4 | 4.3 | 0.0 | 21.7 | 16.5 |
| 2 1 1 | 3.2577 | 27.35 | 4 | 84.1 | 6.2 | 29.7 | 30.7 |
| 1 2 −1 | 3.2236 | 27.65 | 4 | 137.9 | 16.3 | 45.7 | 71.0 |
| 1 2 1 | 3.2174 | 27.70 | 4 | 18.4 | 0.3 | 36.5 | 45.3 |
| 3 0 0 | 3.0983 | 28.79 | 2 | 58.2 | 1.3 | 3.4 | 0.2 |
| 0 3 0 | 2.9900 | 29.86 | 2 | 55.0 | 1.1 | 9.9 | 1.4 |
| 3 1 0 | 2.9286 | 30.50 | 4 | 238.4 | 39.5 | 59.4 | 100.0 |
| 1 3 0 | 2.8464 | 31.40 | 4 | 155.2 | 15.7 | 41.2 | 45.4 |
| 2 2 −1 | 2.7654 | 32.35 | 4 | 248.9 | 38.0 | 40.8 | 42.2 |
| 2 2 1 | 2.7575 | 32.44 | 4 | 252.5 | 38.8 | 42.9 | 46.5 |
| 0 0 2 | 2.6678 | 33.57 | 2 | 169.0 | 8.1 | 3.8 | 0.2 |
| 3 1 −1 | 2.5720 | 34.85 | 4 | 117.9 | 7.2 | 1.1 | 0.0 |
| 1 0 −2 | 2.5674 | 34.92 | 2 | 37.4 | 0.4 | 49.3 | 26.7 |
| 3 1 1 | 2.5626 | 34.99 | 4 | 105.4 | 5.7 | 9.3 | 1.9 |
| 1 0 2 | 2.5611 | 35.01 | 2 | 152.7 | 6.0 | 63.2 | 43.7 |
| 0 1 2 | 2.5571 | 35.06 | 4 | 45.3 | 1.1 | 7.8 | 1.3 |
| 2 3 0 | 2.5146 | 35.68 | 4 | 46.1 | 1.1 | 4.5 | 0.4 |
| 1 3 −1 | 2.5128 | 35.70 | 4 | 160.5 | 12.7 | 3.3 | 0.2 |
| 1 3 1 | 2.5099 | 35.75 | 4 | 156.6 | 12.1 | 3.0 | 0.2 |
| 1 1 −2 | 2.4683 | 36.37 | 4 | 141.2 | 9.5 | 0.8 | 0.0 |
| 1 1 2 | 2.4627 | 36.45 | 4 | 145.5 | 10.0 | 2.4 | 0.1 |
| 4 0 0 | 2.3237 | 38.72 | 2 | 127.6 | 3.4 | 76.7 | 53.6 |
| 2 0 −2 | 2.3183 | 38.81 | 2 | 238.9 | 11.7 | 43.5 | 17.2 |
| 2 0 2 | 2.3091 | 38.97 | 2 | 230.1 | 10.8 | 38.7 | 13.5 |
| 3 2 −1 | 2.3036 | 39.07 | 4 | 47.2 | 0.9 | 17.9 | 5.7 |
| 3 2 1 | 2.2968 | 39.19 | 4 | 68.4 | 1.9 | 0.3 | 0.0 |
| 0 2 2 | 2.2928 | 39.26 | 4 | 27.0 | 0.3 | 17.2 | 5.3 |
| 2 3 −1 | 2.2768 | 39.55 | 4 | 69.8 | 1.9 | 63.0 | 69.6 |
| 2 3 1 | 2.2724 | 39.63 | 4 | 5.9 | 0.0 | 52.4 | 47.9 |
| 2 1 −2 | 2.2445 | 40.14 | 4 | 0.7 | 0.0 | 58.3 | 58.1 |
| 0 4 0 | 2.2425 | 40.18 | 2 | 170.1 | 5.5 | 31.7 | 8.6 |
| 2 1 2 | 2.2362 | 40.30 | 4 | 71.5 | 1.9 | 66.4 | 74.8 |
| 1 2 −2 | 2.2281 | 40.45 | 4 | 12.1 | 0.1 | 39.9 | 26.9 |
| 1 2 2 | 2.2240 | 40.53 | 4 | 13.0 | 0.1 | 30.5 | 15.6 |
| 1 4 0 | 2.1800 | 41.38 | 4 | 63.1 | 1.4 | 11.8 | 2.3 |
| 3 3 0 | 2.1515 | 41.96 | 4 | 87.0 | 2.6 | 21.3 | 7.1 |
| 4 1 −1 | 2.0761 | 43.56 | 4 | 96.6 | 3.0 | 49.5 | 36.3 |
| 4 1 1 | 2.0695 | 43.70 | 4 | 2.4 | 0.0 | 27.5 | 11.1 |
| 0 4 1 | 2.0673 | 43.75 | 4 | 13.5 | 0.1 | 34.8 | 17.8 |
| 4 2 0 | 2.0633 | 43.84 | 4 | 4.0 | 0.0 | 25.5 | 9.5 |
| 2 4 0 | 2.0197 | 44.84 | 4 | 190.1 | 10.8 | 42.7 | 25.7 |
| 1 4 −1 | 2.0188 | 44.86 | 4 | 61.4 | 1.1 | 48.0 | 32.4 |
| 1 4 1 | 2.0173 | 44.90 | 4 | 82.2 | 2.0 | 55.2 | 42.7 |
| 3 0 2 | 2.0170 | 44.90 | 2 | 40.3 | 0.2 | 15.4 | 1.7 |
| 3 3 −1 | 1.9976 | 45.36 | 4 | 161.9 | 7.6 | 43.9 | 26.6 |
| 3 3 1 | 1.9932 | 45.47 | 4 | 163.3 | 7.7 | 51.4 | 36.2 |
| 3 1 −2 | 1.9764 | 45.88 | 4 | 155.0 | 6.8 | 44.1 | 26.2 |
| 3 1 2 | 1.9679 | 46.09 | 4 | 155.2 | 6.7 | 41.8 | 23.4 |
| 1 3 −2 | 1.9478 | 46.59 | 4 | 124.5 | 4.2 | 28.0 | 10.3 |
| 1 3 2 | 1.9451 | 46.66 | 4 | 130.0 | 4.6 | 33.1 | 14.4 |
| 4 2 −1 | 1.9270 | 47.12 | 4 | 199.7 | 10.6 | 40.8 | 21.5 |
| 4 2 1 | 1.9217 | 47.26 | 4 | 200.5 | 10.6 | 43.0 | 23.7 |
| 2 4 −1 | 1.8901 | 48.10 | 4 | 64.0 | 1.0 | 15.2 | 2.9 |
| 2 4 1 | 1.8876 | 48.17 | 4 | 71.4 | 1.3 | 23.8 | 7.1 |
| 5 0 0 | 1.8590 | 48.96 | 2 | 65.0 | 0.5 | 20.7 | 2.6 |
| 3 2 2 | 1.8396 | 49.51 | 4 | 35.1 | 0.3 | 26.5 | 8.3 |
| 2 3 −2 | 1.8321 | 49.73 | 4 | 77.8 | 1.4 | 49.0 | 28.2 |
| 2 3 2 | 1.8276 | 49.86 | 4 | 10.3 | 0.0 | 38.6 | 17.5 |
| 5 1 0 | 1.8203 | 50.07 | 4 | 68.9 | 1.1 | 29.5 | 10.1 |
| 1 5 0 | 1.7615 | 51.86 | 4 | 179.1 | 6.9 | 60.3 | 39.9 |
| 4 0 −2 | 1.7562 | 52.03 | 2 | 198.6 | 4.2 | 49.4 | 13.4 |
| 4 0 2 | 1.7482 | 52.29 | 2 | 197.1 | 4.1 | 42.2 | 9.6 |
| 5 1 −1 | 1.7252 | 53.04 | 4 | 149.4 | 4.5 | 36.9 | 14.4 |
| 3 4 −1 | 1.7211 | 53.17 | 4 | 14.6 | 0.0 | 16.4 | 2.8 |
| 5 1 1 | 1.7204 | 53.20 | 4 | 156.9 | 5.0 | 42.6 | 19.1 |
| 3 4 1 | 1.7183 | 53.27 | 4 | 1.3 | 0.0 | 14.0 | 2.1 |
| 0 4 2 | 1.7166 | 53.33 | 4 | 169.9 | 5.8 | 19.8 | 4.1 |
| 1 1 −3 | 1.7160 | 53.35 | 4 | 121.0 | 2.9 | 17.4 | 3.2 |
| 4 1 2 | 1.7160 | 53.35 | 4 | 74.4 | 1.1 | 11.9 | 1.5 |
| 1 1 3 | 1.7132 | 53.44 | 4 | 100.1 | 2.0 | 5.3 | 0.3 |
| 1 4 −2 | 1.6890 | 54.27 | 4 | 22.9 | 0.1 | 12.8 | 1.7 |
| 1 4 2 | 1.6872 | 54.33 | 4 | 88.5 | 1.5 | 27.5 | 7.7 |
| 3 3 −2 | 1.6774 | 54.67 | 4 | 97.1 | 1.8 | 1.4 | 0.0 |
| 1 5 −1 | 1.6731 | 54.82 | 4 | 90.5 | 1.5 | 14.2 | 2.0 |
| 1 5 1 | 1.6723 | 54.86 | 4 | 82.4 | 1.3 | 6.8 | 0.5 |
| 3 3 2 | 1.6721 | 54.86 | 4 | 100.1 | 1.9 | 4.3 | 0.2 |
| 0 2 3 | 1.6533 | 55.54 | 4 | 261.6 | 12.5 | 89.5 | 78.8 |
| 4 2 −2 | 1.6353 | 56.20 | 4 | 3.4 | 0.0 | 15.2 | 2.2 |
| 5 2 1 | 1.6327 | 56.30 | 4 | 63.9 | 0.7 | 22.5 | 4.9 |
| 2 1 3 | 1.6308 | 56.37 | 4 | 50.3 | 0.4 | 17.3 | 2.9 |
| 1 2 −3 | 1.6289 | 56.44 | 4 | 63.8 | 0.7 | 12.6 | 1.5 |
| 4 4 0 | 1.6137 | 57.03 | 4 | 231.4 | 9.2 | 94.8 | 84.7 |
| 2 4 −2 | 1.6118 | 57.10 | 4 | 184.8 | 5.9 | 26.0 | 6.4 |
| 2 4 2 | 1.6087 | 57.22 | 4 | 189.7 | 6.2 | 37.9 | 13.5 |
| 2 5 −1 | 1.5977 | 57.65 | 4 | 65.5 | 0.7 | 19.3 | 3.5 |
| 5 3 0 | 1.5787 | 58.41 | 4 | 107.9 | 1.9 | 18.9 | 3.2 |
| 2 2 −3 | 1.5598 | 59.19 | 4 | 138.5 | 3.0 | 12.7 | 1.4 |
| 2 2 3 | 1.5555 | 59.37 | 4 | 141.5 | 3.2 | 9.9 | 0.9 |
| 3 5 0 | 1.5525 | 59.49 | 4 | 166.2 | 4.3 | 0.1 | 0.0 |
| 6 0 0 | 1.5492 | 59.63 | 2 | 235.0 | 4.3 | 95.5 | 40.1 |
| 4 4 −1 | 1.5459 | 59.77 | 4 | 40.8 | 0.3 | 22.0 | 4.3 |
| 4 4 1 | 1.5432 | 59.89 | 4 | 45.3 | 0.3 | 28.2 | 7.0 |
| 3 1 −3 | 1.5231 | 60.76 | 4 | 163.1 | 4.0 | 64.3 | 35.4 |
| 5 0 2 | 1.5219 | 60.81 | 2 | 30.6 | 0.1 | 22.6 | 2.2 |
| 3 1 3 | 1.5172 | 61.02 | 4 | 158.7 | 3.7 | 54.4 | 25.2 |
| 5 3 −1 | 1.5155 | 61.10 | 4 | 180.1 | 4.8 | 49.9 | 21.2 |
| 5 3 1 | 1.5123 | 61.24 | 4 | 196.7 | 5.7 | 65.4 | 36.2 |
| 1 3 −3 | 1.5092 | 61.38 | 4 | 166.2 | 4.0 | 71.0 | 42.5 |
| 4 3 2 | 1.5092 | 61.38 | 4 | 51.3 | 0.4 | 21.3 | 3.8 |
| 1 3 3 | 1.5073 | 61.47 | 4 | 154.5 | 3.5 | 66.0 | 36.7 |
| 5 1 −2 | 1.5068 | 61.49 | 4 | 170.8 | 4.2 | 56.7 | 27.1 |
| 5 1 2 | 1.5005 | 61.78 | 4 | 156.5 | 3.5 | 45.3 | 17.1 |
| 0 6 0 | 1.4950 | 62.03 | 2 | 140.0 | 1.4 | 82.4 | 28.2 |
| 3 5 −1 | 1.4916 | 62.18 | 4 | 106.0 | 1.6 | 31.5 | 8.2 |
| 3 5 1 | 1.4898 | 62.27 | 4 | 112.0 | 1.8 | 36.0 | 10.7 |
| 1 5 −2 | 1.4706 | 63.18 | 4 | 153.0 | 3.2 | 24.9 | 5.0 |
| 1 5 2 | 1.4694 | 63.23 | 4 | 162.6 | 3.6 | 36.1 | 10.5 |
| 6 1 1 | 1.4659 | 63.40 | 4 | 58.7 | 0.5 | 16.7 | 2.2 |
| 5 2 −2 | 1.4468 | 64.34 | 4 | 44.7 | 0.3 | 64.3 | 32.6 |
| 5 2 2 | 1.4412 | 64.62 | 4 | 33.3 | 0.1 | 62.4 | 30.4 |
| 0 6 1 | 1.4396 | 64.70 | 4 | 165.5 | 3.6 | 31.6 | 7.8 |
| 2 6 0 | 1.4232 | 65.54 | 4 | 3.6 | 0.0 | 18.6 | 2.6 |
| 1 6 1 | 1.4223 | 65.58 | 4 | 58.4 | 0.4 | 12.0 | 1.1 |
| 2 5 −2 | 1.4188 | 65.77 | 4 | 66.7 | 0.6 | 35.2 | 9.4 |
| 2 5 2 | 1.4167 | 65.88 | 4 | 11.1 | 0.0 | 33.5 | 8.5 |
| 6 2 −1 | 1.4136 | 66.04 | 4 | 168.8 | 3.6 | 30.7 | 7.1 |
| 6 2 1 | 1.4105 | 66.20 | 4 | 165.6 | 3.4 | 30.5 | 7.0 |
| 0 4 3 | 1.3935 | 67.12 | 4 | 112.5 | 1.5 | 81.8 | 49.7 |
| 5 4 −1 | 1.3835 | 67.66 | 4 | 20.1 | 0.0 | 26.5 | 5.1 |
| 4 4 −2 | 1.3827 | 67.71 | 4 | 161.8 | 3.1 | 29.3 | 6.3 |
| 5 4 1 | 1.3811 | 67.80 | 4 | 6.5 | 0.0 | 22.7 | 3.8 |
| 4 4 2 | 1.3788 | 67.93 | 4 | 169.8 | 3.4 | 37.1 | 10.1 |
| 2 6 −1 | 1.3756 | 68.11 | 4 | 165.6 | 3.2 | 39.0 | 11.1 |
| 2 6 1 | 1.3746 | 68.16 | 4 | 157.7 | 2.9 | 22.8 | 3.8 |
| 4 5 −1 | 1.3732 | 68.24 | 4 | 5.3 | 0.0 | 33.0 | 7.9 |
| 3 3 −3 | 1.3730 | 68.26 | 4 | 142.8 | 2.4 | 14.9 | 1.6 |
| 4 5 1 | 1.3713 | 68.35 | 4 | 79.0 | 0.7 | 42.8 | 13.3 |
| 3 3 3 | 1.3687 | 68.50 | 4 | 146.5 | 2.5 | 15.6 | 1.8 |
| 5 3 −2 | 1.3610 | 68.94 | 4 | 95.6 | 1.0 | 10.7 | 0.8 |
| 5 3 2 | 1.3563 | 69.21 | 4 | 94.7 | 1.0 | 9.4 | 0.6 |
| 4 2 −3 | 1.3498 | 69.59 | 4 | 171.5 | 3.3 | 10.4 | 0.8 |
| 4 2 3 | 1.3444 | 69.92 | 4 | 159.0 | 2.8 | 2.1 | 0.0 |
| 3 5 −2 | 1.3432 | 69.99 | 4 | 121.0 | 1.6 | 3.2 | 0.1 |

### Ordering F3-3

DFT's static cell, in Pnc2, has a = 5.330, b = 9.269 and c = 8.937 Å, with α = 90.0°, β = 90.0° and γ = 90.0°. The thermal strain comes from the learned potential's phonons in twelve strained cells. To first order it is the elastic compliance times Σ E·γ/V, where E is a mode's energy with its zero-point part, γ its Grüneisen tensor and V the volume. At 300 K that gives 0.18%, 0.22% and 0.29% along a, b and c. The cell then has a = 5.339, b = 9.290 and c = 8.963 Å, with α = 90.0°, β = 90.0° and γ = 90.0°, which is 0.7% larger in volume. The fractional coordinates are left as DFT's.

#### Thermal motion

An atom of mass m has U = Σ E·e·e*/(m·ω²), averaged over the mesh's wave vectors and summed over the branches, where E is a mode's energy with its zero-point part and e the atom's part of its eigenvector. These come from the learned potential's harmonic phonons, on a mesh of 12×6×6. A finite mesh misses a little of the longest waves' motion. At 300 K the distinct sites have the following, in Å², with B = 8π²U for the mean.

| Element and Wyckoff letter | x | y | z | Least U | Middle | Greatest | Mean U | B |
| --- | --- | --- | --- | --- | --- | --- | --- | --- |
| O c | 0.1593 | 0.3362 | 0.2426 | 0.0042 | 0.0092 | 0.0168 | 0.0101 | 0.80 |
| O c | 0.3481 | 0.8554 | 0.2542 | 0.0040 | 0.0099 | 0.0132 | 0.0090 | 0.71 |
| O c | 0.8253 | 0.6171 | 0.9279 | 0.0039 | 0.0051 | 0.0072 | 0.0054 | 0.43 |
| O c | 0.3437 | 0.6222 | 0.0710 | 0.0039 | 0.0051 | 0.0076 | 0.0055 | 0.44 |
| O c | 0.0957 | 0.6467 | 0.4975 | 0.0042 | 0.0068 | 0.0143 | 0.0084 | 0.67 |
| O c | 0.4038 | 0.1416 | 0.9985 | 0.0044 | 0.0064 | 0.0148 | 0.0085 | 0.67 |
| Si c | 0.6518 | 0.3017 | 0.5842 | 0.0033 | 0.0041 | 0.0060 | 0.0045 | 0.35 |
| Si c | 0.8439 | 0.7954 | 0.9175 | 0.0033 | 0.0040 | 0.0059 | 0.0044 | 0.35 |
| Sn b | 0.5000 | 0.0000 | 0.3895 | 0.0036 | 0.0038 | 0.0040 | 0.0038 | 0.30 |
| Pb a | 0.0000 | 0.0000 | 0.6214 | 0.0038 | 0.0043 | 0.0043 | 0.0042 | 0.33 |

| T (K) | Mean U of O | Mean U of Si | Mean U of Sn | Mean U of Pb |
| --- | --- | --- | --- | --- |
| 0 | 0.0032 | 0.0016 | 0.0009 | 0.0008 |
| 100 | 0.0040 | 0.0022 | 0.0015 | 0.0015 |
| 200 | 0.0058 | 0.0032 | 0.0026 | 0.0028 |
| 300 | 0.0078 | 0.0044 | 0.0038 | 0.0042 |
| 400 | 0.0100 | 0.0057 | 0.0050 | 0.0055 |
| 600 | 0.0146 | 0.0083 | 0.0074 | 0.0082 |
| 900 | 0.0215 | 0.0122 | 0.0111 | 0.0123 |

#### The strongest X-ray line, worked through

For 0 1 1, d = 6.4501 Å, so 2θ = 13.72° and sin θ/λ = 0.0775 per Å. Each element's sum is over its atoms in the calculated cell of 36, and holds their phases and thermal factors.

| Element | f (electrons) | Sum, real part | Imaginary part |
| --- | --- | --- | --- |
| O | 7.53 | −0.488 | 0.393 |
| Si | 12.76 | 2.076 | 0.086 |
| Sn | 47.64 | −1.535 | 1.277 |
| Pb | 79.23 | −1.443 | −1.379 |

Adding f times each sum gives |F| = 170.5 electrons. The line's strength is |F|² times the number of equivalent reflections, 4, times the Lorentz and polarisation factor (1 + cos²2θ)/(sin²θ·cos θ) = 137.3. Neutrons have the same form without the factor 1 + cos²2θ.

#### Lines

From 2θ = 3.1° to 70°, 89 distinct reflections reach 1% of the strongest for X-rays or for neutrons. Reflections that overlap are listed apart.

| h k l | d (Å) | 2θ (°) | Equivalents | X-ray F (electrons) | X-ray strength (strongest = 100) | Neutron F (fm) | Neutron strength (strongest = 100) |
| --- | --- | --- | --- | --- | --- | --- | --- |
| 0 1 1 | 6.4501 | 13.72 | 4 | 170.5 | 100.0 | 17.5 | 30.5 |
| 1 0 0 | 5.3391 | 16.59 | 2 | 57.5 | 3.9 | 2.8 | 0.3 |
| 0 2 0 | 4.6448 | 19.09 | 2 | 137.5 | 16.5 | 20.2 | 10.6 |
| 0 0 2 | 4.4814 | 19.80 | 2 | 122.7 | 12.2 | 48.5 | 57.1 |
| 1 1 1 | 4.1129 | 21.59 | 8 | 182.6 | 90.5 | 30.9 | 78.4 |
| 1 2 0 | 3.5043 | 25.40 | 4 | 56.6 | 3.1 | 3.0 | 0.3 |
| 1 0 2 | 3.4325 | 25.94 | 4 | 171.2 | 27.1 | 2.7 | 0.2 |
| 1 2 1 | 3.2637 | 27.30 | 8 | 39.6 | 2.6 | 25.5 | 33.8 |
| 0 2 2 | 3.2251 | 27.64 | 4 | 60.9 | 3.0 | 6.3 | 1.0 |
| 1 1 2 | 3.2198 | 27.68 | 8 | 77.7 | 9.7 | 40.8 | 84.7 |
| 0 3 1 | 2.9268 | 30.52 | 4 | 241.4 | 38.1 | 59.3 | 74.3 |
| 0 1 3 | 2.8442 | 31.43 | 4 | 161.6 | 16.0 | 41.7 | 34.7 |
| 1 2 2 | 2.7605 | 32.41 | 8 | 251.1 | 72.4 | 41.8 | 66.1 |
| 2 0 0 | 2.6696 | 33.54 | 2 | 170.0 | 7.7 | 3.4 | 0.1 |
| 1 3 1 | 2.5665 | 34.93 | 8 | 118.6 | 13.7 | 7.3 | 1.7 |
| 2 1 0 | 2.5657 | 34.94 | 4 | 96.0 | 4.5 | 56.8 | 53.0 |
| 1 1 3 | 2.5102 | 35.74 | 8 | 164.6 | 25.2 | 6.6 | 1.4 |
| 2 1 1 | 2.4666 | 36.39 | 8 | 149.8 | 20.0 | 6.5 | 1.3 |
| 0 4 0 | 2.3224 | 38.74 | 2 | 129.0 | 3.2 | 75.5 | 38.8 |
| 2 2 0 | 2.3145 | 38.88 | 4 | 233.8 | 21.1 | 40.6 | 22.3 |
| 1 3 2 | 2.2992 | 39.15 | 8 | 12.1 | 0.1 | 12.2 | 3.9 |
| 2 0 2 | 2.2935 | 39.25 | 4 | 66.4 | 1.7 | 19.1 | 4.8 |
| 1 2 3 | 2.2735 | 39.61 | 8 | 32.0 | 0.8 | 57.6 | 86.5 |
| 2 2 1 | 2.2410 | 40.21 | 8 | 36.5 | 1.0 | 62.7 | 100.0 |
| 0 0 4 | 2.2407 | 40.21 | 2 | 170.7 | 5.2 | 33.2 | 7.0 |
| 2 1 2 | 2.2266 | 40.48 | 8 | 13.1 | 0.1 | 35.8 | 32.2 |
| 0 3 3 | 2.1500 | 41.99 | 4 | 95.7 | 3.0 | 21.0 | 5.2 |
| 1 4 0 | 2.1296 | 42.41 | 4 | 65.7 | 1.4 | 15.8 | 2.9 |
| 1 4 1 | 2.0720 | 43.65 | 8 | 49.4 | 1.5 | 38.6 | 32.8 |
| 1 0 4 | 2.0661 | 43.78 | 4 | 61.8 | 1.1 | 36.6 | 14.6 |
| 0 4 2 | 2.0620 | 43.87 | 4 | 52.7 | 0.8 | 27.4 | 8.2 |
| 2 2 2 | 2.0564 | 44.00 | 8 | 59.4 | 2.1 | 7.3 | 1.2 |
| 0 2 4 | 2.0182 | 44.88 | 4 | 191.5 | 10.3 | 43.5 | 19.8 |
| 1 1 4 | 2.0169 | 44.91 | 8 | 72.1 | 2.9 | 51.9 | 56.4 |
| 1 3 3 | 1.9944 | 45.44 | 8 | 167.2 | 15.2 | 47.7 | 46.7 |
| 2 3 1 | 1.9723 | 45.98 | 8 | 160.2 | 13.6 | 42.9 | 36.9 |
| 2 1 3 | 1.9465 | 46.62 | 8 | 134.0 | 9.2 | 31.3 | 19.2 |
| 1 4 2 | 1.9235 | 47.21 | 8 | 199.9 | 19.9 | 41.8 | 33.6 |
| 1 2 4 | 1.8878 | 48.16 | 8 | 89.0 | 3.8 | 22.1 | 9.1 |
| 2 3 2 | 1.8430 | 49.41 | 8 | 24.9 | 0.3 | 16.8 | 5.0 |
| 2 2 3 | 1.8297 | 49.80 | 8 | 34.2 | 0.5 | 44.6 | 34.9 |
| 0 5 1 | 1.8192 | 50.10 | 4 | 85.0 | 1.6 | 34.9 | 10.6 |
| 0 1 5 | 1.7601 | 51.91 | 4 | 184.5 | 6.8 | 60.6 | 30.1 |
| 2 4 0 | 1.7521 | 52.16 | 4 | 198.2 | 7.8 | 45.9 | 17.1 |
| 1 5 1 | 1.7220 | 53.14 | 8 | 158.4 | 9.6 | 40.8 | 26.3 |
| 2 4 1 | 1.7196 | 53.22 | 8 | 37.8 | 0.5 | 10.8 | 1.8 |
| 1 3 4 | 1.7187 | 53.26 | 8 | 7.7 | 0.0 | 16.1 | 4.1 |
| 2 0 4 | 1.7163 | 53.34 | 4 | 170.7 | 5.5 | 20.0 | 3.1 |
| 3 1 1 | 1.7156 | 53.36 | 8 | 116.0 | 5.1 | 6.3 | 0.6 |
| 2 1 4 | 1.6877 | 54.31 | 8 | 32.0 | 0.4 | 19.3 | 5.7 |
| 2 3 3 | 1.6745 | 54.78 | 8 | 105.1 | 3.9 | 2.8 | 0.1 |
| 1 1 5 | 1.6716 | 54.88 | 8 | 95.0 | 3.2 | 11.5 | 2.0 |
| 3 0 2 | 1.6540 | 55.51 | 4 | 261.7 | 11.8 | 89.3 | 58.6 |
| 3 2 1 | 1.6340 | 56.25 | 8 | 10.0 | 0.0 | 11.6 | 1.9 |
| 1 5 2 | 1.6339 | 56.26 | 8 | 8.3 | 0.0 | 13.6 | 2.6 |
| 2 4 2 | 1.6319 | 56.33 | 8 | 52.9 | 0.9 | 12.1 | 2.1 |
| 0 4 4 | 1.6125 | 57.07 | 4 | 232.2 | 8.7 | 94.6 | 63.0 |
| 2 2 4 | 1.6099 | 57.17 | 8 | 187.9 | 11.4 | 32.0 | 14.4 |
| 1 2 5 | 1.5959 | 57.72 | 8 | 16.7 | 0.1 | 10.3 | 1.5 |
| 0 5 3 | 1.5777 | 58.45 | 4 | 113.1 | 2.0 | 21.3 | 3.1 |
| 3 2 2 | 1.5582 | 59.25 | 8 | 140.5 | 5.9 | 12.9 | 2.2 |
| 0 3 5 | 1.5514 | 59.54 | 4 | 172.2 | 4.4 | 12.9 | 1.1 |
| 0 6 0 | 1.5483 | 59.67 | 2 | 233.8 | 4.0 | 94.1 | 29.1 |
| 1 4 4 | 1.5437 | 59.87 | 8 | 65.1 | 1.2 | 24.4 | 7.8 |
| 2 5 0 | 1.5249 | 60.68 | 4 | 9.9 | 0.0 | 17.9 | 2.0 |
| 3 3 1 | 1.5206 | 60.87 | 8 | 165.6 | 7.7 | 60.3 | 46.3 |
| 1 5 3 | 1.5130 | 61.21 | 8 | 192.3 | 10.2 | 57.7 | 42.1 |
| 2 4 3 | 1.5114 | 61.28 | 8 | 10.3 | 0.0 | 15.4 | 3.0 |
| 3 1 3 | 1.5087 | 61.40 | 8 | 164.6 | 7.4 | 68.6 | 59.2 |
| 2 5 1 | 1.5033 | 61.65 | 8 | 165.9 | 7.5 | 50.7 | 32.2 |
| 0 0 6 | 1.4938 | 62.08 | 2 | 147.4 | 1.5 | 81.9 | 20.8 |
| 1 3 5 | 1.4898 | 62.27 | 8 | 116.1 | 3.6 | 34.4 | 14.6 |
| 2 1 5 | 1.4695 | 63.23 | 8 | 162.0 | 6.8 | 30.0 | 10.8 |
| 1 6 1 | 1.4669 | 63.35 | 8 | 24.5 | 0.2 | 13.9 | 2.3 |
| 0 6 2 | 1.4634 | 63.52 | 4 | 61.5 | 0.5 | 13.8 | 1.1 |
| 2 5 2 | 1.4437 | 64.49 | 8 | 39.9 | 0.4 | 63.6 | 47.4 |
| 1 0 6 | 1.4386 | 64.75 | 4 | 168.2 | 3.5 | 33.3 | 6.5 |
| 0 2 6 | 1.4221 | 65.60 | 4 | 56.8 | 0.4 | 21.2 | 2.6 |
| 2 2 5 | 1.4172 | 65.85 | 8 | 39.3 | 0.4 | 35.2 | 14.1 |
| 1 6 2 | 1.4113 | 66.16 | 8 | 168.1 | 6.6 | 31.4 | 11.1 |
| 3 4 1 | 1.3954 | 67.01 | 8 | 10.9 | 0.0 | 10.4 | 1.2 |
| 3 0 4 | 1.3936 | 67.11 | 4 | 121.7 | 1.7 | 82.1 | 37.4 |
| 1 5 4 | 1.3815 | 67.78 | 8 | 13.0 | 0.0 | 24.4 | 6.5 |
| 2 4 4 | 1.3803 | 67.85 | 8 | 166.9 | 6.2 | 33.9 | 12.5 |
| 1 2 6 | 1.3742 | 68.19 | 8 | 163.1 | 5.8 | 31.4 | 10.7 |
| 1 4 5 | 1.3714 | 68.34 | 8 | 37.1 | 0.3 | 38.2 | 15.8 |
| 3 3 3 | 1.3710 | 68.37 | 8 | 149.6 | 4.9 | 17.7 | 3.4 |
| 2 5 3 | 1.3582 | 69.10 | 8 | 101.1 | 2.2 | 10.7 | 1.2 |
| 3 4 2 | 1.3473 | 69.74 | 8 | 165.9 | 5.8 | 7.1 | 0.5 |

### Limits

Texture, absorption, anomalous scattering and diffuse scattering are left out. Each ordering is periodic, so lines that come only from its order would be weaker, broader or absent in a disordered sample. No separate long-range electric term is added to the phonons, so the splitting of longitudinal from transverse optical modes is missing at Γ and rough near it.

## Local structure and the atoms' vibrations of polymorph F3

The phonons here are calculated in the learned interatomic potential that was used for the structure search.

Total scattering and X-ray absorption fine structure see distances between atoms, blurred by vibration. Neighbours tend to move together, so the blur is less than their separate motions would give. For two atoms joined by the unit vector d, the mean square relative displacement is σ² = d·U₁·d + d·U₂·d − 2⟨(d·u₁)(d·u₂)⟩, where U is an atom's own mean square displacement and the last term is summed over all the phonons with their phases.

Polymorph F3 is an ensemble of orderings. This covers ordering F3-2 (P2_12_12, 36 atoms), ordering F3-1 (P2/c, 36 atoms) and ordering F3-3 (Pnc2, 36 atoms), which stand for 54%, 35% and 11% of its weight at 300 K, each for itself and for any uncalculated orderings that are assigned to it.

### Ordering F3-2

The phonons are the learned potential's, from a supercell of 3384 atoms and a mesh of 12×6×6 wave vectors. Distances are those of its static structure, with no thermal expansion.

#### Near contacts

Each row is a set of contacts that symmetry makes equal, in the first shell of its two elements. Two elements are listed if their shortest distance is within 1.25 times the larger of their nearest-neighbour distances. A shell ends at the widest gap in their distances that begins within 1.35 times the shortest. σ² is in Å². The last column is the share of the two atoms' separate motion at 300 K that their moving together removes.

| Pair | Length (Å) | In the primitive cell | σ² at 20 K | σ² at 100 K | σ² at 200 K | σ² at 300 K | σ² at 450 K | σ² at 600 K | Correlation |
| --- | --- | --- | --- | --- | --- | --- | --- | --- | --- |
| Si–O | 1.593 | 4 | 0.0016 | 0.0016 | 0.0017 | 0.0017 | 0.0018 | 0.0020 | 82% |
| Si–O | 1.603 | 4 | 0.0017 | 0.0017 | 0.0017 | 0.0018 | 0.0020 | 0.0022 | 82% |
| Si–O | 1.606 | 4 | 0.0017 | 0.0017 | 0.0017 | 0.0017 | 0.0019 | 0.0021 | 81% |
| Si–O | 1.609 | 4 | 0.0017 | 0.0017 | 0.0017 | 0.0018 | 0.0019 | 0.0022 | 82% |
| Si–O | 1.609 | 4 | 0.0017 | 0.0017 | 0.0017 | 0.0018 | 0.0019 | 0.0022 | 81% |
| Si–O | 1.616 | 4 | 0.0017 | 0.0017 | 0.0017 | 0.0018 | 0.0020 | 0.0022 | 81% |
| Si–O | 1.662 | 4 | 0.0020 | 0.0020 | 0.0020 | 0.0021 | 0.0024 | 0.0027 | 74% |
| Si–O | 1.664 | 4 | 0.0020 | 0.0020 | 0.0020 | 0.0021 | 0.0024 | 0.0028 | 74% |
| Sn–O | 1.957 | 4 | 0.0017 | 0.0018 | 0.0019 | 0.0021 | 0.0025 | 0.0031 | 74% |
| Sn–O | 2.070 | 4 | 0.0023 | 0.0024 | 0.0027 | 0.0032 | 0.0041 | 0.0051 | 63% |
| Sn–O | 2.115 | 4 | 0.0025 | 0.0026 | 0.0031 | 0.0037 | 0.0049 | 0.0062 | 55% |
| Pb–O | 2.034 | 4 | 0.0018 | 0.0018 | 0.0020 | 0.0022 | 0.0028 | 0.0034 | 75% |
| Pb–O | 2.154 | 4 | 0.0023 | 0.0024 | 0.0028 | 0.0033 | 0.0043 | 0.0055 | 63% |
| Pb–O | 2.236 | 4 | 0.0027 | 0.0030 | 0.0037 | 0.0046 | 0.0063 | 0.0080 | 50% |

Where a shell is narrow, a measurement sees its thermal σ² and the static variance of its lengths added together. By kind, and split at any gap of over 0.2 Å, these are:

| Pair | Contacts in the primitive cell | Mean length (Å) | Static variance (Å²) | Thermal σ² at 20 K (Å²) | At 300 K | Range of lengths (Å) | Range of σ² at 300 K |
| --- | --- | --- | --- | --- | --- | --- | --- |
| Si–O | 32 | 1.620 | 0.0006 | 0.0018 | 0.0019 | 1.593 to 1.664 | 0.0017 to 0.0021 |
| Sn–O | 12 | 2.047 | 0.0044 | 0.0022 | 0.0030 | 1.957 to 2.115 | 0.0021 to 0.0037 |
| Pb–O | 12 | 2.141 | 0.0069 | 0.0023 | 0.0034 | 2.034 to 2.236 | 0.0022 to 0.0046 |

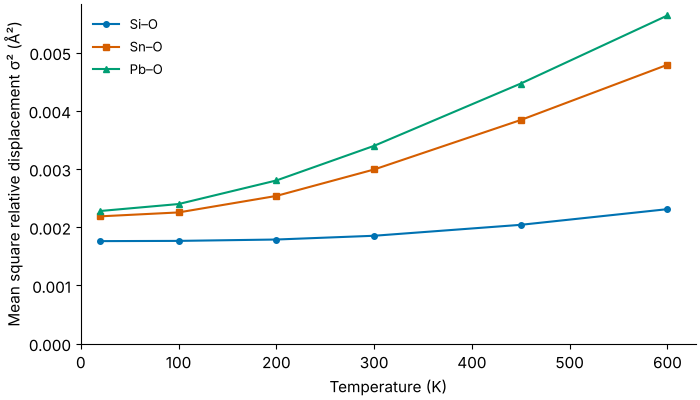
The mean σ² of each kind of near contact in ordering F3-2. A stiff bond has a small value that rises slowly.

#### Pair distribution

Every pair within 13.5 Å adds a Gaussian of variance σ² at its distance. With ρᵢⱼ(r) the pairs of two elements per Å and per atom, each counted from both of its atoms, ρ the atoms per Å³ and w an element's weight, G(r) = Σ wᵢ·wⱼ·ρᵢⱼ(r)/(⟨w⟩²·r) − 4πr·ρ. Here ρ = 1/12.131. For X-rays w is taken as the atomic number, and for neutrons it is the natural element's scattering length in pymatgen's table. At 300 K, in 1/Å²:

| r (Å) | X-rays | neutrons |
| --- | --- | --- |
| 1.20 | −1.24 | −1.24 |
| 1.30 | −1.35 | −1.35 |
| 1.40 | −1.45 | −1.45 |
| 1.50 | −1.38 | −1.27 |
| 1.60 | 2.25 | 4.87 |
| 1.70 | −0.74 | −0.05 |
| 1.80 | −1.85 | −1.84 |
| 1.90 | −1.15 | −1.39 |
| 2.00 | 1.67 | 0.45 |
| 2.10 | 2.30 | 0.84 |
| 2.20 | 0.91 | −0.19 |
| 2.30 | −1.33 | −1.70 |
| 2.40 | −2.40 | −2.40 |
| 2.50 | −2.35 | −1.63 |
| 2.60 | −1.43 | 2.48 |
| 2.70 | −1.47 | 2.62 |
| 2.80 | −2.31 | −0.49 |
| 2.90 | −2.42 | −0.68 |
| 3.00 | −1.83 | 0.01 |
| 3.10 | −1.68 | 0.60 |
| 3.20 | −0.98 | 0.73 |
| 3.30 | 9.70 | 2.32 |
| 3.40 | 10.57 | 1.88 |
| 3.50 | −0.52 | −1.19 |
| 3.60 | −2.17 | −2.26 |
| 3.70 | −1.66 | −2.12 |
| 3.80 | −1.28 | −1.83 |
| 3.90 | −0.82 | −1.02 |
| 4.00 | 0.20 | 0.94 |
| 4.10 | 0.01 | 1.49 |
| 4.20 | −1.08 | 0.38 |
| 4.30 | −1.73 | −0.72 |
| 4.40 | −1.17 | −0.30 |
| 4.50 | −0.59 | 0.78 |
| 4.60 | −0.28 | 1.08 |
| 4.70 | −0.56 | 0.45 |
| 4.80 | −0.20 | 0.49 |
| 4.90 | 0.44 | 0.77 |
| 5.00 | −1.53 | −0.45 |
| 5.10 | −3.46 | −1.42 |
| 5.20 | −2.15 | −0.45 |
| 5.30 | 1.16 | 0.96 |
| 5.40 | 0.45 | 0.43 |
| 5.50 | 0.32 | 0.67 |
| 5.60 | 0.68 | 1.14 |
| 5.70 | 0.41 | −0.20 |
| 5.80 | 4.01 | −1.17 |
| 5.90 | 2.01 | −1.51 |
| 6.00 | −1.82 | −1.33 |
| 6.10 | −1.38 | −0.89 |
| 6.20 | −0.93 | −1.01 |
| 6.30 | 0.87 | −0.61 |
| 6.40 | 5.99 | 1.19 |
| 6.50 | 3.84 | 1.63 |
| 6.60 | 0.21 | 1.12 |
| 6.70 | 0.05 | 1.29 |
| 6.80 | −0.19 | 0.99 |
| 6.90 | −0.14 | 0.56 |
| 7.00 | −0.68 | 0.31 |
| 7.10 | −2.64 | 0.13 |
| 7.20 | −3.07 | 0.23 |
| 7.30 | −1.66 | −0.13 |
| 7.40 | −1.14 | −0.65 |
| 7.50 | −3.48 | −1.57 |
| 7.60 | −3.04 | −1.68 |
| 7.70 | −1.44 | −0.77 |
| 7.80 | −1.03 | 0.02 |
| 7.90 | −0.66 | 0.47 |
| 8.00 | −1.71 | 0.35 |

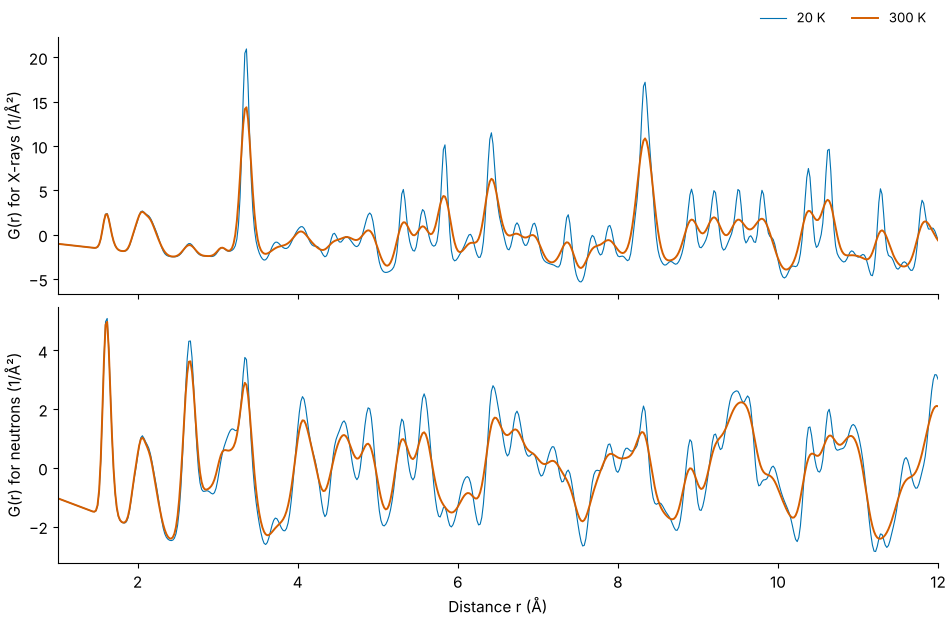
The reduced pair distribution function of ordering F3-2 at 20 and 300 K, weighted for X-rays and for neutrons. The peaks' widths come from harmonic vibration alone, with no instrument's blur.

#### Kinetic energies and isotopes

An atom's kinetic energy K is half of its share of every mode's energy, and its mean force constant is its mass times its mean square angular frequency. K exceeds the classical 3kT/2 by an amount that, when hot, goes as the force constant over the mass, so among one element's sites the stiffest draws the heavy isotopes most. Modes too soft to count elsewhere are given their classical energy here. For a nominal isotope one unit heavier than the element's mean mass m, whether or not it has one, ln β = (K/kT − 3/2)/(m + 1), to first order in the mass. For the first site below at 300 K that is (58.784/25.852 − 1.5)/(16.00 + 1) = 45.52×10⁻³. Between two phases at equilibrium the difference of their 1000 ln β is the vibrational part of the fractionation, per thousand. In the heaviest elements the nucleus's size matters more.

| Element | Atoms | Nearest neighbour (Å) | K at 20 K (meV) | K at 300 K | K at 600 K | Force constant (N/m) | 1000 ln β at 300 K | At 600 K |
| --- | --- | --- | --- | --- | --- | --- | --- | --- |
| O | 4 | 1.603 | 44.923 | 58.784 | 89.251 | 318 | 45.52 | 13.31 |
| O | 4 | 1.593 | 46.810 | 60.325 | 90.320 | 350 | 49.03 | 14.52 |
| O | 4 | 1.664 | 48.560 | 59.201 | 89.018 | 305 | 46.47 | 13.04 |
| O | 4 | 1.662 | 49.168 | 59.622 | 89.264 | 312 | 47.43 | 13.32 |
| O | 4 | 1.606 | 51.616 | 64.120 | 92.837 | 423 | 57.67 | 17.39 |
| O | 4 | 1.609 | 51.351 | 64.079 | 92.872 | 425 | 57.57 | 17.43 |
| Si | 4 | 1.593 | 55.629 | 65.756 | 93.363 | 755 | 35.88 | 10.51 |
| Si | 4 | 1.603 | 55.412 | 65.603 | 93.270 | 751 | 35.68 | 10.45 |
| Sn | 2 | 1.957 | 20.054 | 43.369 | 79.982 | 467 | 1.48 | 0.39 |
| Pb | 2 | 2.034 | 13.317 | 41.102 | 78.775 | 408 | 0.43 | 0.11 |

### Ordering F3-1

The phonons are the learned potential's, from a supercell of 3384 atoms and a mesh of 12×6×6 wave vectors. Distances are those of its static structure, with no thermal expansion.

#### Near contacts

Each row is a set of contacts that symmetry makes equal, in the first shell of its two elements. Two elements are listed if their shortest distance is within 1.25 times the larger of their nearest-neighbour distances. A shell ends at the widest gap in their distances that begins within 1.35 times the shortest. σ² is in Å². The last column is the share of the two atoms' separate motion at 300 K that their moving together removes.

| Pair | Length (Å) | In the primitive cell | σ² at 20 K | σ² at 100 K | σ² at 200 K | σ² at 300 K | σ² at 450 K | σ² at 600 K | Correlation |
| --- | --- | --- | --- | --- | --- | --- | --- | --- | --- |
| Si–O | 1.597 | 4 | 0.0017 | 0.0017 | 0.0017 | 0.0018 | 0.0019 | 0.0021 | 83% |
| Si–O | 1.598 | 4 | 0.0017 | 0.0017 | 0.0017 | 0.0017 | 0.0019 | 0.0021 | 81% |
| Si–O | 1.607 | 4 | 0.0017 | 0.0017 | 0.0017 | 0.0018 | 0.0019 | 0.0022 | 81% |
| Si–O | 1.608 | 4 | 0.0017 | 0.0017 | 0.0017 | 0.0018 | 0.0019 | 0.0022 | 80% |
| Si–O | 1.612 | 4 | 0.0017 | 0.0017 | 0.0017 | 0.0018 | 0.0019 | 0.0022 | 81% |
| Si–O | 1.613 | 4 | 0.0017 | 0.0017 | 0.0017 | 0.0018 | 0.0020 | 0.0022 | 82% |
| Si–O | 1.663 | 4 | 0.0020 | 0.0020 | 0.0020 | 0.0021 | 0.0024 | 0.0027 | 74% |
| Si–O | 1.665 | 4 | 0.0020 | 0.0020 | 0.0021 | 0.0022 | 0.0024 | 0.0028 | 74% |
| Sn–O | 1.952 | 4 | 0.0017 | 0.0017 | 0.0018 | 0.0021 | 0.0025 | 0.0030 | 74% |
| Sn–O | 2.075 | 4 | 0.0023 | 0.0024 | 0.0026 | 0.0031 | 0.0040 | 0.0050 | 63% |
| Sn–O | 2.122 | 4 | 0.0025 | 0.0026 | 0.0031 | 0.0037 | 0.0049 | 0.0062 | 54% |
| Pb–O | 2.039 | 4 | 0.0018 | 0.0019 | 0.0020 | 0.0023 | 0.0028 | 0.0035 | 75% |
| Pb–O | 2.147 | 4 | 0.0023 | 0.0024 | 0.0028 | 0.0034 | 0.0044 | 0.0056 | 64% |
| Pb–O | 2.233 | 4 | 0.0027 | 0.0030 | 0.0037 | 0.0047 | 0.0064 | 0.0082 | 51% |

Where a shell is narrow, a measurement sees its thermal σ² and the static variance of its lengths added together. By kind, and split at any gap of over 0.2 Å, these are:

| Pair | Contacts in the primitive cell | Mean length (Å) | Static variance (Å²) | Thermal σ² at 20 K (Å²) | At 300 K | Range of lengths (Å) | Range of σ² at 300 K |
| --- | --- | --- | --- | --- | --- | --- | --- |
| Si–O | 32 | 1.620 | 0.0007 | 0.0018 | 0.0019 | 1.597 to 1.665 | 0.0017 to 0.0022 |
| Sn–O | 12 | 2.050 | 0.0051 | 0.0022 | 0.0030 | 1.952 to 2.122 | 0.0021 to 0.0037 |
| Pb–O | 12 | 2.140 | 0.0063 | 0.0023 | 0.0034 | 2.039 to 2.233 | 0.0023 to 0.0047 |

#### Pair distribution

Every pair within 13.5 Å adds a Gaussian of variance σ² at its distance. With ρᵢⱼ(r) the pairs of two elements per Å and per atom, each counted from both of its atoms, ρ the atoms per Å³ and w an element's weight, G(r) = Σ wᵢ·wⱼ·ρᵢⱼ(r)/(⟨w⟩²·r) − 4πr·ρ. Here ρ = 1/12.126. For X-rays w is taken as the atomic number, and for neutrons it is the natural element's scattering length in pymatgen's table. At 300 K, in 1/Å²:

| r (Å) | X-rays | neutrons |
| --- | --- | --- |
| 1.20 | −1.24 | −1.24 |
| 1.30 | −1.35 | −1.35 |
| 1.40 | −1.45 | −1.45 |
| 1.50 | −1.39 | −1.27 |
| 1.60 | 2.25 | 4.88 |
| 1.70 | −0.73 | −0.04 |
| 1.80 | −1.85 | −1.84 |
| 1.90 | −1.07 | −1.34 |
| 2.00 | 1.32 | 0.21 |
| 2.10 | 2.65 | 1.06 |
| 2.20 | 0.88 | −0.20 |
| 2.30 | −1.40 | −1.75 |
| 2.40 | −2.41 | −2.41 |
| 2.50 | −2.35 | −1.59 |
| 2.60 | −1.43 | 2.46 |
| 2.70 | −1.55 | 2.30 |
| 2.80 | −2.28 | −0.37 |
| 2.90 | −2.35 | −0.39 |
| 3.00 | −1.75 | 0.27 |
| 3.10 | −1.66 | 0.59 |
| 3.20 | −0.73 | 0.48 |
| 3.30 | 8.11 | 1.81 |
| 3.40 | 11.82 | 1.97 |
| 3.50 | 0.75 | −0.86 |
| 3.60 | −2.09 | −2.23 |
| 3.70 | −1.74 | −2.14 |
| 3.80 | −1.46 | −1.89 |
| 3.90 | −0.86 | −1.07 |
| 4.00 | 0.29 | 1.01 |
| 4.10 | 0.15 | 1.69 |
| 4.20 | −1.13 | 0.20 |
| 4.30 | −1.71 | −0.63 |
| 4.40 | −1.21 | −0.30 |
| 4.50 | −0.54 | 0.74 |
| 4.60 | −0.21 | 1.16 |
| 4.70 | −0.43 | 0.51 |
| 4.80 | −0.16 | 0.45 |
| 4.90 | 0.00 | 0.47 |
| 5.00 | −1.57 | −0.42 |
| 5.10 | −3.18 | −1.10 |
| 5.20 | −1.95 | −0.43 |
| 5.30 | 1.04 | 0.67 |
| 5.40 | 0.52 | 0.59 |
| 5.50 | 0.43 | 0.81 |
| 5.60 | 0.35 | 0.94 |
| 5.70 | −0.10 | −0.25 |
| 5.80 | 2.91 | −1.31 |
| 5.90 | 1.92 | −1.50 |
| 6.00 | −1.50 | −1.16 |
| 6.10 | −1.59 | −0.97 |
| 6.20 | −1.10 | −1.21 |
| 6.30 | 1.54 | −0.50 |
| 6.40 | 5.11 | 1.25 |
| 6.50 | 4.11 | 1.92 |
| 6.60 | 0.29 | 1.05 |
| 6.70 | −0.06 | 1.12 |
| 6.80 | 0.05 | 1.03 |
| 6.90 | −0.14 | 0.62 |
| 7.00 | −0.85 | 0.30 |
| 7.10 | −2.37 | 0.05 |
| 7.20 | −2.19 | 0.17 |
| 7.30 | −1.24 | 0.02 |
| 7.40 | −2.03 | −0.71 |
| 7.50 | −3.50 | −1.63 |
| 7.60 | −2.86 | −1.58 |
| 7.70 | −1.33 | −0.72 |
| 7.80 | −0.96 | 0.01 |
| 7.90 | −1.01 | 0.31 |
| 8.00 | −1.82 | 0.38 |

#### Kinetic energies and isotopes

An atom's kinetic energy K is half of its share of every mode's energy, and its mean force constant is its mass times its mean square angular frequency. K exceeds the classical 3kT/2 by an amount that, when hot, goes as the force constant over the mass, so among one element's sites the stiffest draws the heavy isotopes most. Modes too soft to count elsewhere are given their classical energy here. For a nominal isotope one unit heavier than the element's mean mass m, whether or not it has one, ln β = (K/kT − 3/2)/(m + 1), to first order in the mass. For the first site below at 300 K that is (59.006/25.852 − 1.5)/(16.00 + 1) = 46.03×10⁻³. Between two phases at equilibrium the difference of their 1000 ln β is the vibrational part of the fractionation, per thousand. In the heaviest elements the nucleus's size matters more.

| Element | Atoms | Nearest neighbour (Å) | K at 20 K (meV) | K at 300 K | K at 600 K | Force constant (N/m) | 1000 ln β at 300 K | At 600 K |
| --- | --- | --- | --- | --- | --- | --- | --- | --- |
| O | 4 | 1.597 | 45.149 | 59.006 | 89.407 | 323 | 46.03 | 13.48 |
| O | 4 | 1.598 | 46.715 | 60.183 | 90.211 | 347 | 48.71 | 14.40 |
| O | 4 | 1.665 | 47.336 | 58.339 | 88.495 | 291 | 44.51 | 12.45 |
| O | 4 | 1.663 | 50.254 | 60.374 | 89.716 | 324 | 49.14 | 13.84 |
| O | 4 | 1.607 | 51.520 | 64.130 | 92.864 | 424 | 57.69 | 17.42 |
| O | 4 | 1.608 | 51.459 | 64.078 | 92.850 | 424 | 57.57 | 17.40 |
| Si | 4 | 1.597 | 55.628 | 65.800 | 93.398 | 757 | 35.94 | 10.53 |
| Si | 4 | 1.598 | 55.402 | 65.560 | 93.235 | 749 | 35.62 | 10.43 |
| Sn | 2 | 1.952 | 20.173 | 43.429 | 80.017 | 474 | 1.50 | 0.40 |
| Pb | 2 | 2.039 | 13.253 | 41.071 | 78.757 | 402 | 0.43 | 0.11 |

### Ordering F3-3

The phonons are the learned potential's, from a supercell of 3384 atoms and a mesh of 12×6×6 wave vectors. Distances are those of its static structure, with no thermal expansion.

#### Near contacts

Each row is a set of contacts that symmetry makes equal, in the first shell of its two elements. Two elements are listed if their shortest distance is within 1.25 times the larger of their nearest-neighbour distances. A shell ends at the widest gap in their distances that begins within 1.35 times the shortest. σ² is in Å². The last column is the share of the two atoms' separate motion at 300 K that their moving together removes.

| Pair | Length (Å) | In the primitive cell | σ² at 20 K | σ² at 100 K | σ² at 200 K | σ² at 300 K | σ² at 450 K | σ² at 600 K | Correlation |
| --- | --- | --- | --- | --- | --- | --- | --- | --- | --- |
| Si–O | 1.594 | 4 | 0.0016 | 0.0016 | 0.0017 | 0.0017 | 0.0018 | 0.0021 | 82% |
| Si–O | 1.603 | 4 | 0.0017 | 0.0017 | 0.0017 | 0.0018 | 0.0019 | 0.0022 | 82% |
| Si–O | 1.607 | 4 | 0.0017 | 0.0017 | 0.0017 | 0.0018 | 0.0019 | 0.0022 | 80% |
| Si–O | 1.609 | 4 | 0.0017 | 0.0017 | 0.0017 | 0.0018 | 0.0019 | 0.0022 | 82% |
| Si–O | 1.609 | 4 | 0.0017 | 0.0017 | 0.0017 | 0.0018 | 0.0019 | 0.0022 | 81% |
| Si–O | 1.618 | 4 | 0.0017 | 0.0017 | 0.0017 | 0.0018 | 0.0020 | 0.0022 | 81% |
| Si–O | 1.657 | 4 | 0.0020 | 0.0020 | 0.0020 | 0.0021 | 0.0023 | 0.0027 | 74% |
| Si–O | 1.668 | 4 | 0.0020 | 0.0020 | 0.0021 | 0.0022 | 0.0024 | 0.0028 | 73% |
| Sn–O | 1.964 | 4 | 0.0018 | 0.0018 | 0.0019 | 0.0021 | 0.0026 | 0.0032 | 74% |
| Sn–O | 2.059 | 4 | 0.0023 | 0.0023 | 0.0026 | 0.0030 | 0.0039 | 0.0048 | 64% |
| Sn–O | 2.132 | 4 | 0.0026 | 0.0028 | 0.0033 | 0.0040 | 0.0054 | 0.0068 | 52% |
| Pb–O | 2.026 | 4 | 0.0018 | 0.0018 | 0.0019 | 0.0022 | 0.0027 | 0.0033 | 75% |
| Pb–O | 2.168 | 4 | 0.0024 | 0.0025 | 0.0029 | 0.0035 | 0.0046 | 0.0058 | 62% |
| Pb–O | 2.217 | 4 | 0.0026 | 0.0028 | 0.0034 | 0.0042 | 0.0057 | 0.0073 | 53% |

Where a shell is narrow, a measurement sees its thermal σ² and the static variance of its lengths added together. By kind, and split at any gap of over 0.2 Å, these are:

| Pair | Contacts in the primitive cell | Mean length (Å) | Static variance (Å²) | Thermal σ² at 20 K (Å²) | At 300 K | Range of lengths (Å) | Range of σ² at 300 K |
| --- | --- | --- | --- | --- | --- | --- | --- |
| Si–O | 32 | 1.621 | 0.0006 | 0.0018 | 0.0019 | 1.594 to 1.668 | 0.0017 to 0.0022 |
| Sn–O | 12 | 2.052 | 0.0047 | 0.0022 | 0.0031 | 1.964 to 2.132 | 0.0021 to 0.0040 |
| Pb–O | 12 | 2.137 | 0.0066 | 0.0022 | 0.0033 | 2.026 to 2.217 | 0.0022 to 0.0042 |

#### Pair distribution

Every pair within 13.5 Å adds a Gaussian of variance σ² at its distance. With ρᵢⱼ(r) the pairs of two elements per Å and per atom, each counted from both of its atoms, ρ the atoms per Å³ and w an element's weight, G(r) = Σ wᵢ·wⱼ·ρᵢⱼ(r)/(⟨w⟩²·r) − 4πr·ρ. Here ρ = 1/12.116. For X-rays w is taken as the atomic number, and for neutrons it is the natural element's scattering length in pymatgen's table. At 300 K, in 1/Å²:

| r (Å) | X-rays | neutrons |
| --- | --- | --- |
| 1.20 | −1.24 | −1.24 |
| 1.30 | −1.35 | −1.35 |
| 1.40 | −1.45 | −1.45 |
| 1.50 | −1.39 | −1.28 |
| 1.60 | 2.25 | 4.87 |
| 1.70 | −0.73 | −0.04 |
| 1.80 | −1.85 | −1.84 |
| 1.90 | −1.26 | −1.47 |
| 2.00 | 2.11 | 0.74 |
| 2.10 | 1.70 | 0.44 |
| 2.20 | 1.47 | 0.18 |
| 2.30 | −1.52 | −1.82 |
| 2.40 | −2.45 | −2.44 |
| 2.50 | −2.36 | −1.62 |
| 2.60 | −1.44 | 2.45 |
| 2.70 | −1.51 | 2.49 |
| 2.80 | −2.26 | −0.28 |
| 2.90 | −2.38 | −0.56 |
| 3.00 | −1.77 | 0.13 |
| 3.10 | −1.67 | 0.61 |
| 3.20 | −1.02 | 0.54 |
| 3.30 | 9.61 | 2.19 |
| 3.40 | 10.81 | 1.93 |
| 3.50 | −0.75 | −1.31 |
| 3.60 | −2.09 | −2.20 |
| 3.70 | −1.72 | −2.14 |
| 3.80 | −1.53 | −1.95 |
| 3.90 | −0.96 | −1.14 |
| 4.00 | 0.31 | 0.97 |
| 4.10 | 0.39 | 1.90 |
| 4.20 | −0.97 | 0.45 |
| 4.30 | −1.97 | −0.90 |
| 4.40 | −1.21 | −0.27 |
| 4.50 | −0.55 | 0.70 |
| 4.60 | −0.12 | 1.21 |
| 4.70 | −0.46 | 0.52 |
| 4.80 | −0.22 | 0.32 |
| 4.90 | 0.32 | 0.65 |
| 5.00 | −1.67 | −0.39 |
| 5.10 | −3.48 | −1.30 |
| 5.20 | −2.17 | −0.53 |
| 5.30 | 1.08 | 0.88 |
| 5.40 | 0.53 | 0.52 |
| 5.50 | 0.60 | 0.80 |
| 5.60 | 0.72 | 1.10 |
| 5.70 | −0.08 | −0.29 |
| 5.80 | 2.97 | −1.40 |
| 5.90 | 1.67 | −1.58 |
| 6.00 | −1.78 | −1.18 |
| 6.10 | −1.38 | −0.85 |
| 6.20 | −0.87 | −1.05 |
| 6.30 | 1.57 | −0.41 |
| 6.40 | 7.03 | 1.41 |
| 6.50 | 3.69 | 1.56 |
| 6.60 | −0.05 | 1.18 |
| 6.70 | −0.10 | 1.34 |
| 6.80 | −0.20 | 0.78 |
| 6.90 | −0.03 | 0.38 |
| 7.00 | −0.69 | 0.29 |
| 7.10 | −2.80 | −0.01 |
| 7.20 | −2.85 | 0.22 |
| 7.30 | −1.19 | 0.14 |
| 7.40 | −1.38 | −0.55 |
| 7.50 | −3.70 | −1.64 |
| 7.60 | −2.93 | −1.65 |
| 7.70 | −1.33 | −0.79 |
| 7.80 | −1.04 | −0.03 |
| 7.90 | −1.06 | 0.39 |
| 8.00 | −1.94 | 0.33 |

#### Kinetic energies and isotopes

An atom's kinetic energy K is half of its share of every mode's energy, and its mean force constant is its mass times its mean square angular frequency. K exceeds the classical 3kT/2 by an amount that, when hot, goes as the force constant over the mass, so among one element's sites the stiffest draws the heavy isotopes most. Modes too soft to count elsewhere are given their classical energy here. For a nominal isotope one unit heavier than the element's mean mass m, whether or not it has one, ln β = (K/kT − 3/2)/(m + 1), to first order in the mass. For the first site below at 300 K that is (59.119/25.852 − 1.5)/(16.00 + 1) = 46.29×10⁻³. Between two phases at equilibrium the difference of their 1000 ln β is the vibrational part of the fractionation, per thousand. In the heaviest elements the nucleus's size matters more.

| Element | Atoms | Nearest neighbour (Å) | K at 20 K (meV) | K at 300 K | K at 600 K | Force constant (N/m) | 1000 ln β at 300 K | At 600 K |
| --- | --- | --- | --- | --- | --- | --- | --- | --- |
| O | 4 | 1.603 | 45.365 | 59.119 | 89.457 | 324 | 46.29 | 13.54 |
| O | 4 | 1.594 | 46.519 | 60.014 | 90.104 | 344 | 48.32 | 14.28 |
| O | 4 | 1.657 | 49.393 | 59.814 | 89.397 | 316 | 47.87 | 13.47 |
| O | 4 | 1.668 | 48.367 | 59.012 | 88.885 | 301 | 46.04 | 12.89 |
| O | 4 | 1.607 | 51.173 | 63.853 | 92.691 | 420 | 57.06 | 17.22 |
| O | 4 | 1.609 | 51.805 | 64.308 | 92.977 | 428 | 58.09 | 17.55 |
| Si | 4 | 1.594 | 55.400 | 65.570 | 93.242 | 749 | 35.63 | 10.43 |
| Si | 4 | 1.603 | 55.570 | 65.734 | 93.353 | 755 | 35.85 | 10.50 |
| Sn | 2 | 1.964 | 19.911 | 43.287 | 79.936 | 458 | 1.46 | 0.38 |
| Pb | 2 | 2.026 | 13.397 | 41.145 | 78.799 | 416 | 0.44 | 0.12 |

### Limits

The motion is harmonic, so the peaks are symmetric. These values have no error bar of their own. No separate long-range electric term is added to the phonons, so the splitting of longitudinal from transverse optical modes is missing at Γ and rough near it.

## Optical properties of Si4SnPbO12 in polymorph F3

Values are weighted means over 2 orderings of this polymorph, ordering F3-2 (P21212) (54%) and ordering F3-1 (P2/c) (35%), which together stand for 89% of its weight at 300 K. Each one's share includes the orderings that it stands for, which have no DFT of their own.

### Ordering F3-2 (P21212)

#### Set-up

The cell has 36 atoms, and these vectors in Å, which fix the axes x, y and z and all fractional coordinates: a₁ = (-5.3303, 0.0000, -0.0001); a₂ = (0.0007, 0.0000, -8.9668); a₃ = (0.0000, -9.2505, 0.0000). The ground state is that of r²SCAN+rVV10 in VASP, at 600 eV on a 3×2×2 mesh, with 236 valence electrons.

```
       N       E                     dE             d eps       ncg     rms          rms(c)
DAV:   1    -0.456399993541E+03   -0.45640E+03   -0.73367E+00  4744   0.338E+01    0.655E+00
DAV:   2    -0.456268035185E+03    0.13196E+00   -0.92024E-01  4856   0.163E+01    0.430E+00
DAV:   3    -0.456261399941E+03    0.66352E-02   -0.39143E-01  4856   0.833E+00    0.162E+00
DAV:   4    -0.456255411405E+03    0.59885E-02   -0.79955E-02  4864   0.373E+00    0.906E-01
DAV:   5    -0.456257068477E+03   -0.16571E-02   -0.68720E-03  4864   0.149E+00    0.403E-01
DAV:   6    -0.456255948379E+03    0.11201E-02   -0.29586E-03  4720   0.949E-01    0.200E-01
DAV:   7    -0.456255948329E+03    0.49604E-07   -0.74286E-04  4480   0.217E-01    0.851E-02
DAV:   8    -0.456255939741E+03    0.85884E-05   -0.12143E-04  3432   0.142E-01    0.409E-02
DAV:   9    -0.456255944713E+03   -0.49722E-05   -0.65990E-05  2488   0.586E-02
   1 F= -.45625594E+03 E0= -.45625594E+03  d E =-.298447E-34
```

Its density was then held while many empty bands were found on other meshes. ε₂ is the sum of the squared dipoles of all the vertical transitions at each energy, integrated by tetrahedra, and ε₁ follows from it by the Kramers–Kronig relation. This treats electrons and holes as independent, so it has no excitons, no local fields and no transitions that need a phonon. These are the optical run's main settings.

```
ENCUT = 600
NBANDS = 253
ISMEAR = -5
SIGMA = 0.03
METAGGA = R2SCAN
LUSE_VDW = True
BPARAM = 11.95
CPARAM = 0.0093
ICHARG = 11
LOPTICS = True
OMEGAMAX = 120
NEDOS = 12001
CSHIFT = 1e-06
```

#### Convergence

On the 4×2×2 mesh VASP's real part begins with the static tensor:

```
  frequency dependent      REAL DIELECTRIC FUNCTION (independent particle, no local field effects) density-density
     E(ev)        X           Y           Z          XY          YZ          ZX
    0.000000    3.126799    3.219555    3.060628    0.000000    0.000000   -0.000296
```

On the 5×3×3 mesh VASP's real part begins with the static tensor:

```
  frequency dependent      REAL DIELECTRIC FUNCTION (independent particle, no local field effects) density-density
     E(ev)        X           Y           Z          XY          YZ          ZX
    0.000000    3.169642    3.270762    3.115050    0.000000    0.000000   -0.003279
```

| Mesh | Distinct points | Bands | Complete to (eV) | Least direct gap (eV) | ε₁(0) along x | Along y | Along z | Mean |
| --- | --- | --- | --- | --- | --- | --- | --- | --- |
| 4×2×2 | 12 | 256 | 26.33 | 2.628 | 3.127 | 3.220 | 3.061 | 3.136 |
| 5×3×3 | 16 | 256 | 26.43 | 2.628 | 3.170 | 3.271 | 3.115 | 3.185 |

A run is complete up to its top band's lowest level, measured from the valence top. VASP rounds the number of bands up to suit its processors, so two meshes can have unlike numbers. The finer mesh is the one used from here on. As a check, the static limit was also summed directly from the dipoles at the mesh's points, as ε = 1 + (8π e²/V) Σ w r²/ΔE, where r² is the squared dipole as a mean over x, y and z, with e² = 14.400 eV Å, V = 442.13 Å³ and w each point's weight with its spins. That gives 3.137, against 3.185 from VASP. Up to 24 eV, where both runs are complete, this sum is 3.054 on the coarser mesh and 3.049 on the finer. The table shows how this sum and the oscillator strengths build up with the transitions' energy.

| Up to (eV) | ε₁(0) so far | Electrons' worth of strength |
| --- | --- | --- |
| 3 | 1.011 | 0.03 |
| 4 | 1.146 | 0.60 |
| 5 | 1.302 | 1.59 |
| 6 | 1.412 | 2.65 |
| 7 | 1.529 | 4.24 |
| 8 | 1.611 | 5.72 |
| 9 | 1.710 | 8.08 |
| 10 | 1.888 | 13.25 |
| 12 | 2.204 | 25.44 |
| 14 | 2.475 | 40.11 |
| 16 | 2.663 | 53.61 |
| 18 | 2.818 | 67.94 |
| 20 | 2.934 | 81.26 |
| 22 | 3.006 | 91.40 |
| 24 | 3.049 | 98.75 |
| 26 | 3.081 | 105.07 |
| 28 | 3.099 | 109.30 |
| 30 | 3.109 | 111.91 |
| all | 3.137 | 123.91 |

A complete set of bands would give about the cell's 236 electrons, so 112 are missing, all in transitions above 26.43 eV. One electron's strength at the energy ΔE adds (4π e² ħ²/mV)/ΔE² = 3.12 eV²/ΔE² to the static permittivity. So the permittivity here is too low, by at most 112 × 3.12/26.43² = 0.50, and by less as far as those transitions lie higher.

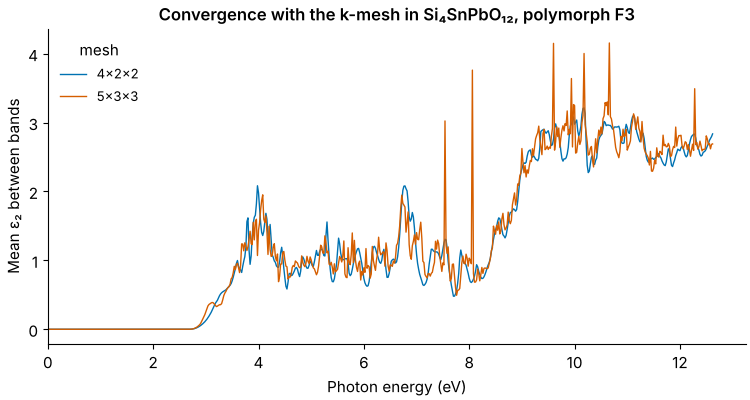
Ordering F3-2 (P21212). The mean ε₂ of transitions between bands on each k-mesh, as calculated, with no shift and no further smoothing.

#### The gap

The band edges were sought on the finer mesh and in a further run at the held density, at Γ and at the band edges' own points. These are VASP's levels in eV round the gap, where the edges and the least direct gap lie.

```
 k-point     2 :       0.0000    0.3333    0.0000
  band No.  band energies     occupation
    117       2.2472      2.00000
    118       2.2969      2.00000
    119       5.1412      0.00000
    120       5.5287      0.00000
 k-point     1 :       0.0000    0.0000    0.0000
  band No.  band energies     occupation
    117       2.2350      2.00000
    118       2.2705      2.00000
    119       4.8981      0.00000
    120       5.6088      0.00000
```

So r²SCAN+rVV10 has the valence top at (0, 0.333, 0) and the conduction bottom at Γ, and its gap is 4.8981 − 2.2969 = 2.601 eV. The least direct gap is 2.628 eV, at Γ.

A semilocal functional tends to make gaps too narrow, so the levels were calculated again in the hybrid HSE06. A gap needs fewer k-points than a spectrum does. It was run at 500 eV on a 3×2×2 mesh, with the band edges' own points added at no weight where the mesh lacks them. r²SCAN was run first with the same settings and no rVV10, to give the starting orbitals and a gap to compare with.

```
 k-point     9 :       0.0000    0.3333    0.0000
  band No.  band energies     occupation
    117       2.2592      2.00000
    118       2.3080      2.00000
    119       5.1625      0.00000
    120       5.5428      0.00000
 k-point     1 :       0.0000    0.0000    0.0000
  band No.  band energies     occupation
    117       2.2462      2.00000
    118       2.2815      2.00000
    119       4.9239      0.00000
    120       5.6215      0.00000
```

Its gap is 4.9239 − 2.3080 = 2.616 eV, and its least direct gap among these few points 2.642 eV. The hybrid then took these settings and cycles.

```
ENCUT = 500
NBANDS = 128
GGA = PE
LHFCALC = True
HFSCREEN = 0.20787
PRECFOCK = Fast
```

```
       N       E                     dE             d eps       ncg     rms          rms(c)
DAV:   1    -0.320303542887E+03   -0.32030E+03   -0.62132E+00  3600   0.413E+01    0.305E+00
DAV:   2    -0.320338743059E+03   -0.35200E-01   -0.75085E-01  4528   0.773E+00    0.322E+00
DAV:   3    -0.320301306820E+03    0.37436E-01   -0.70119E-02  4048   0.487E+00    0.262E+00
DAV:   4    -0.320290257677E+03    0.11049E-01   -0.36919E-02  4448   0.279E+00    0.205E+00
DAV:   5    -0.320286606903E+03    0.36508E-02   -0.76405E-03  2816   0.142E+00    0.155E+00
DAV:   6    -0.320284940973E+03    0.16659E-02   -0.20436E-03  1888   0.821E-01    0.116E+00
DAV:   7    -0.320284292127E+03    0.64885E-03   -0.18068E-03  2080   0.510E-01    0.882E-01
DAV:   8    -0.320284051350E+03    0.24078E-03   -0.96187E-04  1776   0.351E-01
   1 F= -.32028405E+03 E0= -.32028405E+03  d E =-.313009E-99
```

These are its levels at every point that was run.

```
 k-point     1 :       0.0000    0.0000    0.0000
  band No.  band energies     occupation
    117       1.3493      2.00000
    118       1.3944      2.00000
    119       5.1659      0.00000
    120       5.9162      0.00000
 k-point     2 :       0.3333    0.0000    0.0000
  band No.  band energies     occupation
    117       1.1054      2.00000
    118       1.1089      2.00000
    119       5.6029      0.00000
    120       5.8919      0.00000
 k-point     3 :       0.0000    0.5000    0.0000
  band No.  band energies     occupation
    117       1.4109      2.00000
    118       1.4243      2.00000
    119       5.5444      0.00000
    120       5.7604      0.00000
 k-point     4 :       0.3333    0.5000    0.0000
  band No.  band energies     occupation
    117       1.1676      2.00000
    118       1.2059      2.00000
    119       5.7707      0.00000
    120       5.8669      0.00000
 k-point     5 :       0.0000    0.0000    0.5000
  band No.  band energies     occupation
    117       1.3767      2.00000
    118       1.3767      2.00000
    119       5.6405      0.00000
    120       5.6405      0.00000
 k-point     6 :       0.3333    0.0000    0.5000
  band No.  band energies     occupation
    117       1.1075      2.00000
    118       1.1075      2.00000
    119       5.8294      0.00000
    120       5.8294      0.00000
 k-point     7 :       0.0000    0.5000    0.5000
  band No.  band energies     occupation
    117       1.4163      2.00000
    118       1.4163      2.00000
    119       5.7222      0.00000
    120       5.7222      0.00000
 k-point     8 :       0.3333    0.5000    0.5000
  band No.  band energies     occupation
    117       1.1976      2.00000
    118       1.1976      2.00000
    119       5.8633      0.00000
    120       5.8633      0.00000
 k-point     9 :       0.0000    0.3333    0.0000
  band No.  band energies     occupation
    117       1.3774      2.00000
    118       1.4262      2.00000
    119       5.4160      0.00000
    120       5.8316      0.00000
```

The valence top lies at (0, 0.333, 0) and the conduction bottom at Γ, so the gap is 5.1659 − 1.4262 = 3.740 eV. Among these points the least direct gap is 3.772 eV, at Γ. At the same settings the hybrid thus changes the gap by +1.124 eV. Those settings, with no rVV10, a lower cutoff and fewer points, take the gap from r²SCAN+rVV10's 2.601 to 2.616 eV, which no error bar here covers. Against the gap of the spectrum's own bands, HSE06's lies 3.7397 − 2.6012 = 1.1385 eV higher. Moving all their empty levels up by that puts their least direct gap at 2.628 + 1.138 = 3.77 eV.

For an error bar both were run again on a 2×2×2 mesh. First r²SCAN, then HSE06:

```
 k-point     9 :       0.0000    0.3333    0.0000
  band No.  band energies     occupation
    117       2.2614      2.00000
    118       2.3105      2.00000
    119       5.1627      0.00000
    120       5.5429      0.00000
 k-point     1 :       0.0000    0.0000    0.0000
  band No.  band energies     occupation
    117       2.2487      2.00000
    118       2.2841      2.00000
    119       4.9241      0.00000
    120       5.6215      0.00000
```

```
 k-point     9 :       0.0000    0.3333    0.0000
  band No.  band energies     occupation
    117       1.3755      2.00000
    118       1.4247      2.00000
    119       5.4186      0.00000
    120       5.8334      0.00000
 k-point     1 :       0.0000    0.0000    0.0000
  band No.  band energies     occupation
    117       1.3492      2.00000
    118       1.3939      2.00000
    119       5.1687      0.00000
    120       5.9177      0.00000
```

Here the gaps are 4.9241 − 2.3105 = 2.614 eV and 5.1687 − 1.4247 = 3.744 eV, so the hybrid's change is +1.130 eV. HSE06's gaps on the two meshes differ by |3.7397 − 3.7440| = 0.0043 eV.

Spin–orbit coupling was left out, since no p, d or f shell of arsenic or a heavier element makes up 5% of either band edge.

#### Which transitions are allowed

A transition's oscillator strength along an axis is f = ΔE |r|² / (ħ²/2m), with r the dipole between its two states, read from VASP's file WAVEDER. It is added up over degenerate levels, for one spin. ħ²/2m is 3.810 eV Å². Here and below, physical constants are CODATA's. V1 is the highest filled band and C1 the lowest empty one. Here a transition counts as allowed if f reaches 0.05 along some axis, as forbidden if it stays under 0.001, and as weak in between. These are the lowest at the points of the further run, among those from at most the 11 highest filled bands to at most the 7 lowest empty ones, with r²SCAN+rVV10's own energies.

At Γ:

| ΔE (eV) | From | To | r² along x, y, z (Å²) | f along x | f along y | f along z | Kind |
| --- | --- | --- | --- | --- | --- | --- | --- |
| 2.628 | V1 (O p 98%) | C1 (Pb s 38%, O p 35% and O s 15%) | 0.0000, 0.0009, 0.0000 | 0.0000 | 0.0006 | 0.0000 | forbidden |
| 2.663 | V2 (O p 98%) | C1 (Pb s 38%, O p 35% and O s 15%) | 0.0000, 0.0000, 0.0068 | 0.0000 | 0.0000 | 0.0048 | weak |
| 2.724 | V3 (O p 97%) | C1 (Pb s 38%, O p 35% and O s 15%) | 0.7659, 0.0000, 0.0000 | 0.5477 | 0.0000 | 0.0000 | allowed |
| 2.743 | V4 (O p 96%) | C1 (Pb s 38%, O p 35% and O s 15%) | 0.0000, 0.0000, 0.0000 | 0.0000 | 0.0000 | 0.0000 | forbidden |
| 2.912 | V5 (O p 96%) | C1 (Pb s 38%, O p 35% and O s 15%) | 0.0635, 0.0000, 0.0000 | 0.0485 | 0.0000 | 0.0000 | weak |
| 3.042 | V6 (O p 96%) | C1 (Pb s 38%, O p 35% and O s 15%) | 0.0000, 0.0046, 0.0000 | 0.0000 | 0.0037 | 0.0000 | weak |
| 3.201 | V7 (O p 96%) | C1 (Pb s 38%, O p 35% and O s 15%) | 0.0159, 0.0000, 0.0000 | 0.0134 | 0.0000 | 0.0000 | weak |
| 3.208 | V8 (O p 95%) | C1 (Pb s 38%, O p 35% and O s 15%) | 0.0000, 0.0294, 0.0000 | 0.0000 | 0.0248 | 0.0000 | weak |
| 3.224 | V9 (O p 96%) | C1 (Pb s 38%, O p 35% and O s 15%) | 0.0000, 0.0000, 0.0195 | 0.0000 | 0.0000 | 0.0165 | weak |
| 3.293 | V10 (O p 95%) | C1 (Pb s 38%, O p 35% and O s 15%) | 0.0000, 0.0809, 0.0000 | 0.0000 | 0.0699 | 0.0000 | allowed |
| 3.338 | V1 (O p 98%) | C2 (O p 45% and Pb s 45%) | 0.1065, 0.0000, 0.0000 | 0.0933 | 0.0000 | 0.0000 | allowed |
| 3.365 | V11 (O p 95%) | C1 (Pb s 38%, O p 35% and O s 15%) | 0.0000, 0.0000, 0.0000 | 0.0000 | 0.0000 | 0.0000 | forbidden |

At (0, 0.333, 0):

| ΔE (eV) | From | To | r² along x, y, z (Å²) | f along x | f along y | f along z | Kind |
| --- | --- | --- | --- | --- | --- | --- | --- |
| 2.844 | V1 (O p 98%) | C1 (O p 40%, Pb s 39% and O s 12%) | 0.0118, 0.0003, 0.0000 | 0.0088 | 0.0003 | 0.0000 | weak |
| 2.894 | V2 (O p 98%) | C1 (O p 40%, Pb s 39% and O s 12%) | 0.2386, 0.0007, 0.0000 | 0.1812 | 0.0005 | 0.0000 | allowed |
| 2.943 | V3 (O p 98%) | C1 (O p 40%, Pb s 39% and O s 12%) | 0.0000, 0.0000, 0.0054 | 0.0000 | 0.0000 | 0.0042 | weak |
| 2.982 | V4 (O p 97%) | C1 (O p 40%, Pb s 39% and O s 12%) | 0.0000, 0.0000, 0.0379 | 0.0000 | 0.0000 | 0.0296 | weak |
| 3.200 | V5 (O p 96%) | C1 (O p 40%, Pb s 39% and O s 12%) | 0.0384, 0.0057, 0.0000 | 0.0323 | 0.0048 | 0.0000 | weak |
| 3.232 | V1 (O p 98%) | C2 (Pb s 44% and O p 43%) | 0.0111, 0.0001, 0.0000 | 0.0094 | 0.0001 | 0.0000 | weak |
| 3.281 | V2 (O p 98%) | C2 (Pb s 44% and O p 43%) | 0.0008, 0.0039, 0.0000 | 0.0007 | 0.0033 | 0.0000 | weak |
| 3.330 | V3 (O p 98%) | C2 (Pb s 44% and O p 43%) | 0.0000, 0.0000, 0.0371 | 0.0000 | 0.0000 | 0.0324 | weak |
| 3.332 | V6 (O p 95%) | C1 (O p 40%, Pb s 39% and O s 12%) | 0.0011, 0.0230, 0.0000 | 0.0009 | 0.0201 | 0.0000 | weak |
| 3.369 | V4 (O p 97%) | C2 (Pb s 44% and O p 43%) | 0.0000, 0.0000, 0.0144 | 0.0000 | 0.0000 | 0.0127 | weak |
| 3.388 | V7 (O p 95%) | C1 (O p 40%, Pb s 39% and O s 12%) | 0.0003, 0.1223, 0.0000 | 0.0003 | 0.1087 | 0.0000 | allowed |
| 3.491 | V8 (O p 96%) | C1 (O p 40%, Pb s 39% and O s 12%) | 0.0000, 0.0002, 0.0207 | 0.0000 | 0.0002 | 0.0190 | weak |

The lowest transition, at Γ, goes from O p 98% to Pb s 38%, O p 35% and O s 15%. It is forbidden. The lowest allowed one at the points listed lies 0.096 eV higher, at Γ.

#### The spectrum

These are rows of VASP's imaginary part, every 0.1 eV and then every 0.5, on the 5×3×3 mesh, from just under the gap, before any shift.

```
  frequency dependent IMAGINARY DIELECTRIC FUNCTION (independent particle, no local field effects) density-density
     E(ev)      X         Y         Z        XY        YZ        ZX
    2.400000    0.000000    0.000000    0.000000    0.000000    0.000000    0.000000
    2.500000    0.000000    0.000000    0.000000    0.000000    0.000000    0.000000
    2.600000    0.000000    0.000000    0.000000    0.000000    0.000000    0.000000
    2.700000    0.001778    0.000151    0.000308    0.000000    0.000000    0.000163
    2.800000    0.048976    0.001893    0.004007    0.000000    0.000000    0.002389
    2.900000    0.222061    0.008400    0.016679    0.000000    0.000000    0.006503
    3.000000    0.665194    0.030431    0.062222    0.000000    0.000000    0.003645
    3.100000    0.890132    0.091547    0.158642    0.000000    0.000000   -0.011594
    3.200000    0.628618    0.139529    0.206294    0.000000    0.000000   -0.007562
    3.300000    0.610555    0.211583    0.303723    0.000000    0.000000   -0.001106
    3.400000    0.793647    0.447802    0.515683    0.000000    0.000000    0.003405
    3.500000    0.678624    0.844888    0.735995    0.000000    0.000000   -0.005615
    3.600000    0.741910    1.227567    1.080168    0.000000    0.000000   -0.049452
    3.700000    0.862083    1.231030    0.719250    0.000000    0.000000   -0.007741
    3.800000    1.064324    1.851219    0.735686    0.000000    0.000000    0.003436
    3.900000    1.150432    2.338827    1.206455    0.000000    0.000000   -0.032563
    4.000000    1.120375    2.500554    0.898160    0.000000    0.000000    0.013499
    4.100000    2.050094    1.737718    0.507018    0.000000    0.000000   -0.001509
    4.200000    1.913627    1.786069    1.281307    0.000000    0.000000   -0.105646
    4.300000    1.162774    1.734273    0.772498    0.000000    0.000000   -0.020067
    4.400000    0.636060    1.008153    0.712781    0.000000    0.000000    0.009267
    4.500000    0.410994    1.729250    0.816628    0.000000    0.000000    0.006601
    4.600000    0.422394    0.747807    1.095419    0.000000    0.000000    0.001813
    4.700000    0.638193    0.902520    1.465573    0.000000    0.000000    0.009308
    4.800000    0.725459    0.645046    1.317501    0.000000    0.000000    0.000710
    4.900000    0.561747    0.777997    1.423035    0.000000    0.000000   -0.012443
    5.000000    0.841707    0.807409    1.353093    0.000000    0.000000   -0.001770
    5.100000    0.713163    0.415845    1.224098    0.000000    0.000000    0.008574
    5.200000    1.173139    0.501196    1.791167    0.000000    0.000000    0.022643
    5.300000    1.210332    0.707432    0.922767    0.000000    0.000000   -0.003547
    5.400000    1.018458    0.864791    0.800824    0.000000    0.000000    0.004613
    5.500000    1.251877    0.858843    0.504267    0.000000    0.000000    0.006589
    5.600000    1.660814    0.794208    0.562008    0.000000    0.000000    0.006140
    5.700000    1.364143    1.410371    1.426112    0.000000    0.000000   -0.052416
    5.800000    1.357773    0.820994    0.482128    0.000000    0.000000    0.006405
    5.900000    1.609093    0.930685    0.337885    0.000000    0.000000    0.008942
    6.000000    1.017283    1.039521    0.452834    0.000000    0.000000    0.003782
    6.100000    0.864972    0.919821    0.954877    0.000000    0.000000   -0.001414
    6.200000    0.663310    1.005306    1.168669    0.000000    0.000000   -0.002593
    6.300000    0.650489    1.496158    1.009612    0.000000    0.000000   -0.005029
    6.400000    0.625292    1.423950    0.582302    0.000000    0.000000    0.003432
    6.500000    0.743022    1.263770    0.808506    0.000000    0.000000    0.010066
    6.600000    0.746789    1.163472    1.201287    0.000000    0.000000    0.008188
    6.700000    0.903653    1.419397    3.183874    0.000000    0.000000    0.003090
    6.800000    0.870872    1.517404    1.644289    0.000000    0.000000   -0.006853
    6.900000    0.700596    1.314091    0.969316    0.000000    0.000000    0.005816
    7.000000    1.115073    1.870245    1.541959    0.000000    0.000000   -0.022317
    7.100000    0.724387    1.904452    0.888340    0.000000    0.000000    0.001243
    7.200000    0.467151    0.847267    0.845350    0.000000    0.000000   -0.002235
    7.300000    0.665344    1.056183    0.764823    0.000000    0.000000    0.004462
    7.400000    0.857853    1.999742    1.092712    0.000000    0.000000    0.010091
    7.500000    0.664944    1.380852    0.823043    0.000000    0.000000   -0.021051
    7.600000    0.583355    2.153643    1.012198    0.000000    0.000000    0.011494
    7.700000    0.554020    1.351191    0.896291    0.000000    0.000000   -0.013526
    7.800000    0.538760    0.471541    0.488328    0.000000    0.000000    0.006286
    7.900000    1.227192    0.992199    0.580873    0.000000    0.000000    0.010959
    8.000000    1.255635    1.165999    0.900241    0.000000    0.000000    0.002915
    8.100000    0.903877    0.591917    0.503137    0.000000    0.000000   -0.000201
    8.200000    0.895731    0.652012    0.514290    0.000000    0.000000   -0.003645
    8.300000    1.055066    0.751772    0.737568    0.000000    0.000000    0.002550
    8.400000    1.172685    0.798789    0.777329    0.000000    0.000000   -0.004357
    8.500000    1.633607    1.375417    1.106917    0.000000    0.000000    0.009928
    8.600000    1.772803    1.259191    1.327983    0.000000    0.000000    0.017316
    8.700000    1.726433    1.318854    1.154101    0.000000    0.000000   -0.000743
    8.800000    1.966994    1.478713    1.186455    0.000000    0.000000    0.006315
    8.900000    1.826349    2.291640    1.626494    0.000000    0.000000    0.004830
    9.000000    2.220312    3.709398    2.035326    0.000000    0.000000    0.009372
    9.100000    2.138103    2.527687    2.224954    0.000000    0.000000    0.008920
    9.200000    2.509565    2.971656    2.255413    0.000000    0.000000   -0.011591
    9.300000    2.834445    2.955484    2.743460    0.000000    0.000000   -0.012668
    9.400000    3.015296    2.821660    3.037846    0.000000    0.000000    0.014503
    9.500000    3.166491    2.223184    2.306658    0.000000    0.000000    0.018497
    9.600000    3.638229    4.150319    8.736113    0.000000    0.000000   -0.322082
    9.700000    3.434363    3.269880    2.561946    0.000000    0.000000    0.062636
    9.800000    2.756768    3.511231    2.424692    0.000000    0.000000   -0.032272
    9.900000    3.261152    3.369460    2.184616    0.000000    0.000000   -0.044910
   10.000000    2.817956    3.502395    2.183358    0.000000    0.000000   -0.037336
   10.100000    2.497755    3.202701    2.297699    0.000000    0.000000    0.024816
   10.200000    2.638037    3.262165    2.951546    0.000000    0.000000    0.005072
   10.300000    2.137087    2.930284    2.582084    0.000000    0.000000   -0.021276
   10.400000    2.362041    3.101221    2.816900    0.000000    0.000000   -0.021046
   10.500000    2.014896    3.383898    3.247460    0.000000    0.000000    0.016838
   10.600000    2.344423    3.368030    3.552306    0.000000    0.000000   -0.018273
   10.700000    2.479558    3.855304    3.226317    0.000000    0.000000    0.020266
   10.800000    2.015469    3.177549    2.562480    0.000000    0.000000   -0.009094
   10.900000    2.433549    2.685424    2.907459    0.000000    0.000000   -0.003869
   11.000000    2.491293    2.524742    2.725962    0.000000    0.000000   -0.009241
   11.100000    2.898937    2.913796    3.489624    0.000000    0.000000    0.007472
   11.200000    3.190669    2.831848    3.573444    0.000000    0.000000    0.032960
   11.300000    2.884712    2.609301    2.903771    0.000000    0.000000   -0.000522
   11.400000    2.570393    2.251012    2.720882    0.000000    0.000000    0.029880
   11.500000    1.992732    1.892127    2.929762    0.000000    0.000000    0.008742
   11.600000    2.395231    2.215909    2.869845    0.000000    0.000000   -0.010052
   11.700000    2.419663    2.262625    3.205792    0.000000    0.000000   -0.020175
   11.800000    2.306825    2.278153    3.264332    0.000000    0.000000    0.023008
   11.900000    2.313275    2.248290    3.552484    0.000000    0.000000   -0.013844
   12.000000    2.267940    2.624845    3.391745    0.000000    0.000000   -0.001088
   12.100000    2.193367    2.523243    3.326407    0.000000    0.000000   -0.011940
   12.200000    2.100186    2.456210    3.013061    0.000000    0.000000    0.015088
   12.300000    2.422473    2.679476    3.015189    0.000000    0.000000   -0.007193
   12.400000    2.504685    2.623447    2.740588    0.000000    0.000000    0.010959
   12.500000    2.968175    3.009290    3.106624    0.000000    0.000000   -0.027048
   12.600000    2.813204    2.678960    2.668589    0.000000    0.000000   -0.016031
   13.000000    3.022756    2.603340    2.969224    0.000000    0.000000   -0.026104
   13.500000    2.763545    2.648904    2.932010    0.000000    0.000000   -0.003670
   14.000000    3.059622    2.527306    2.400818    0.000000    0.000000   -0.009347
   14.500000    2.408212    2.227858    2.077772    0.000000    0.000000   -0.008873
   15.000000    2.455325    1.971401    1.831966    0.000000    0.000000    0.016787
   15.500000    2.694682    1.697164    1.687216    0.000000    0.000000    0.010242
   16.000000    2.439768    1.885058    1.812536    0.000000    0.000000    0.005280
   16.500000    2.012195    2.126883    1.693450    0.000000    0.000000    0.011963
   17.000000    2.161907    2.390377    1.982228    0.000000    0.000000   -0.020610
   17.500000    1.812217    2.271149    1.977929    0.000000    0.000000    0.013939
   18.000000    1.930525    2.518075    1.714025    0.000000    0.000000    0.002901
   18.500000    1.828702    1.944507    1.530611    0.000000    0.000000    0.008906
   19.000000    1.775269    1.706102    1.554813    0.000000    0.000000   -0.004376
   19.500000    1.601749    2.098870    1.556859    0.000000    0.000000   -0.012373
   20.000000    1.309977    1.427516    1.494674    0.000000    0.000000   -0.003631
   20.500000    1.310822    1.350896    1.252319    0.000000    0.000000    0.002503
   21.000000    1.291093    1.215580    1.448048    0.000000    0.000000    0.000362
   21.500000    1.017924    0.947073    1.162671    0.000000    0.000000    0.006638
   22.000000    0.832913    0.793845    1.174531    0.000000    0.000000   -0.005372
   22.500000    0.789731    0.665100    0.954771    0.000000    0.000000    0.003004
   23.000000    0.761175    0.713963    0.894538    0.000000    0.000000   -0.004477
   23.500000    0.734468    0.786028    0.960090    0.000000    0.000000   -0.018217
```

Every transition under 30 eV was moved up by the 1.138 eV that brings the gap to HSE06's, with its dipole kept, and ε₁ was found again. That takes the mean static permittivity from 3.19 to 2.95, with principal values from 2.89 to 3.02.

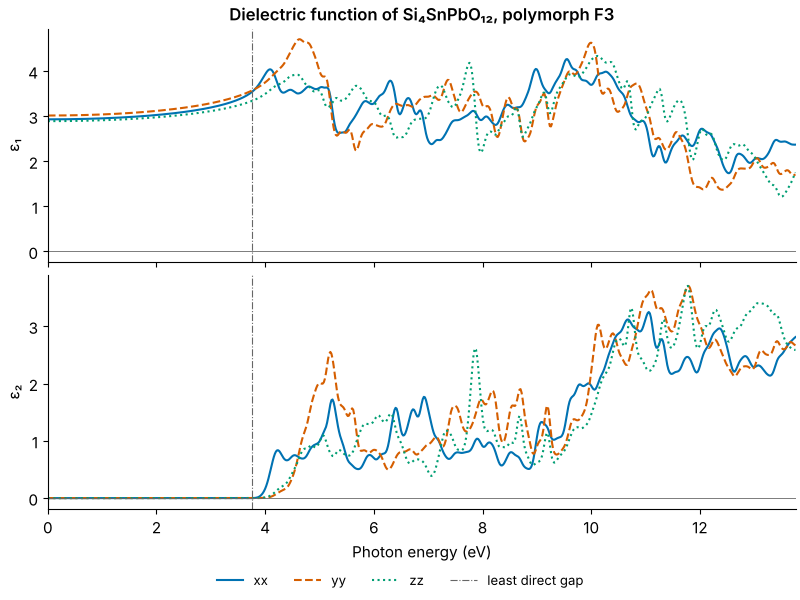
Ordering F3-2 (P21212). The real (top) and imaginary (bottom) diagonal parts of the dielectric tensor from independent transitions in r²SCAN+rVV10, moved up by 1.14 eV to HSE06's gap, smoothed by 0.05 eV.

The table gives the tensor that results, in the axes above, each value as a mean over 0.02 eV. The complex index is n + ik = √ε, the absorption coefficient is α = 4πk/λ, and the reflectance face on is |(√ε − 1)/(√ε + 1)|². In the table n, k and α are those of the mean of the tensor's diagonal, and R is the mean over its three principal polarisations.

| Energy (eV) | ε₁ xx | ε₁ yy | ε₁ zz | ε₁ xz | ε₂ xx | ε₂ yy | ε₂ zz | ε₂ xz | n | k | α (1/µm) | R (%) |
| --- | --- | --- | --- | --- | --- | --- | --- | --- | --- | --- | --- | --- |
| 0.0 | 2.93 | 3.02 | 2.89 | 0.00 | 0.00 | 0.00 | 0.00 | 0.00 | 1.716 | 0.000 | 0.00 | 7.0 |
| 0.5 | 2.94 | 3.02 | 2.90 | 0.00 | 0.00 | 0.00 | 0.00 | 0.00 | 1.718 | 0.000 | 0.00 | 7.0 |
| 1.0 | 2.95 | 3.04 | 2.91 | 0.00 | 0.00 | 0.00 | 0.00 | 0.00 | 1.723 | 0.000 | 0.00 | 7.0 |
| 1.5 | 2.98 | 3.07 | 2.94 | 0.00 | 0.00 | 0.00 | 0.00 | 0.00 | 1.731 | 0.000 | 0.00 | 7.2 |
| 2.0 | 3.03 | 3.12 | 2.98 | 0.00 | 0.00 | 0.00 | 0.00 | 0.00 | 1.744 | 0.000 | 0.00 | 7.3 |
| 2.5 | 3.09 | 3.19 | 3.03 | 0.00 | 0.00 | 0.00 | 0.00 | 0.00 | 1.762 | 0.000 | 0.00 | 7.6 |
| 2.8 | 3.15 | 3.24 | 3.08 | 0.00 | 0.00 | 0.00 | 0.00 | 0.00 | 1.777 | 0.000 | 0.00 | 7.8 |
| 2.9 | 3.17 | 3.27 | 3.09 | 0.00 | 0.00 | 0.00 | 0.00 | 0.00 | 1.782 | 0.000 | 0.00 | 7.9 |
| 3.0 | 3.19 | 3.29 | 3.11 | 0.00 | 0.00 | 0.00 | 0.00 | 0.00 | 1.788 | 0.000 | 0.00 | 8.0 |
| 3.1 | 3.22 | 3.31 | 3.13 | 0.00 | 0.00 | 0.00 | 0.00 | 0.00 | 1.795 | 0.000 | 0.00 | 8.1 |
| 3.2 | 3.25 | 3.34 | 3.16 | 0.00 | 0.00 | 0.00 | 0.00 | 0.00 | 1.803 | 0.000 | 0.00 | 8.2 |
| 3.3 | 3.28 | 3.37 | 3.18 | 0.00 | 0.00 | 0.00 | 0.00 | 0.00 | 1.811 | 0.000 | 0.00 | 8.3 |
| 3.4 | 3.32 | 3.41 | 3.21 | 0.00 | 0.00 | 0.00 | 0.00 | 0.00 | 1.820 | 0.000 | 0.00 | 8.5 |
| 3.5 | 3.37 | 3.45 | 3.24 | 0.00 | 0.00 | 0.00 | 0.00 | 0.00 | 1.830 | 0.000 | 0.00 | 8.6 |
| 3.6 | 3.42 | 3.49 | 3.27 | 0.00 | 0.00 | 0.00 | 0.00 | 0.00 | 1.842 | 0.000 | 0.00 | 8.8 |
| 3.7 | 3.49 | 3.54 | 3.31 | 0.00 | 0.00 | 0.00 | 0.00 | 0.00 | 1.856 | 0.000 | 0.00 | 9.0 |
| 3.8 | 3.58 | 3.59 | 3.36 | 0.00 | 0.00 | 0.00 | 0.00 | 0.00 | 1.874 | 0.000 | 0.00 | 9.2 |
| 3.9 | 3.73 | 3.66 | 3.42 | 0.00 | 0.02 | 0.00 | 0.00 | 0.00 | 1.898 | 0.002 | 0.07 | 9.6 |
| 4.0 | 3.93 | 3.75 | 3.49 | 0.00 | 0.14 | 0.01 | 0.01 | 0.01 | 1.929 | 0.013 | 0.53 | 10.1 |
| 4.1 | 4.09 | 3.85 | 3.59 | -0.01 | 0.49 | 0.02 | 0.04 | 0.01 | 1.961 | 0.046 | 1.92 | 10.6 |
| 4.2 | 3.82 | 3.98 | 3.68 | -0.01 | 0.89 | 0.07 | 0.12 | -0.01 | 1.958 | 0.092 | 3.92 | 10.7 |
| 4.3 | 3.47 | 4.08 | 3.72 | 0.00 | 0.76 | 0.13 | 0.20 | -0.01 | 1.941 | 0.094 | 4.10 | 10.4 |
| 4.4 | 3.55 | 4.26 | 3.82 | 0.01 | 0.66 | 0.16 | 0.25 | 0.00 | 1.970 | 0.090 | 4.03 | 10.8 |
| 4.5 | 3.59 | 4.51 | 3.91 | 0.00 | 0.78 | 0.35 | 0.45 | 0.00 | 2.005 | 0.131 | 5.98 | 11.4 |
| 4.6 | 3.48 | 4.74 | 3.96 | 0.00 | 0.73 | 0.66 | 0.59 | 0.01 | 2.022 | 0.163 | 7.60 | 11.6 |
| 4.7 | 3.55 | 4.59 | 3.83 | -0.01 | 0.64 | 1.14 | 0.83 | 0.02 | 2.009 | 0.217 | 10.34 | 11.7 |
| 4.8 | 3.75 | 4.83 | 3.84 | 0.02 | 0.81 | 1.29 | 0.75 | -0.01 | 2.048 | 0.232 | 11.28 | 12.3 |
| 4.9 | 3.63 | 4.30 | 3.41 | -0.01 | 0.95 | 1.77 | 0.89 | 0.00 | 1.968 | 0.306 | 15.21 | 11.5 |
| 5.0 | 3.59 | 3.90 | 3.52 | -0.01 | 0.89 | 1.90 | 0.93 | -0.01 | 1.942 | 0.319 | 16.19 | 11.4 |
| 5.1 | 3.38 | 3.82 | 2.97 | -0.02 | 1.39 | 1.91 | 1.37 | 0.05 | 1.887 | 0.413 | 21.33 | 11.2 |
| 5.2 | 3.73 | 3.30 | 3.18 | -0.03 | 1.76 | 2.91 | 0.96 | -0.02 | 1.909 | 0.491 | 25.90 | 12.5 |
| 5.3 | 2.57 | 2.14 | 3.48 | -0.02 | 1.27 | 2.19 | 0.70 | 0.00 | 1.702 | 0.408 | 21.89 | 9.7 |
| 5.4 | 2.86 | 2.77 | 3.32 | -0.01 | 0.82 | 1.59 | 0.83 | -0.02 | 1.754 | 0.308 | 16.84 | 8.8 |
| 5.5 | 2.64 | 2.36 | 3.36 | 0.01 | 0.63 | 1.79 | 0.77 | 0.00 | 1.698 | 0.313 | 17.44 | 8.4 |
| 5.6 | 2.85 | 2.89 | 3.56 | -0.01 | 0.65 | 2.08 | 0.62 | 0.00 | 1.789 | 0.312 | 17.68 | 9.6 |
| 5.7 | 3.07 | 2.19 | 3.59 | -0.01 | 0.53 | 0.66 | 1.00 | 0.00 | 1.731 | 0.211 | 12.21 | 7.7 |
| 5.8 | 3.31 | 2.69 | 3.53 | -0.01 | 0.57 | 0.87 | 1.34 | 0.00 | 1.801 | 0.257 | 15.11 | 9.0 |
| 5.9 | 3.24 | 2.71 | 3.36 | -0.01 | 0.79 | 0.70 | 1.25 | -0.01 | 1.781 | 0.257 | 15.37 | 8.7 |
| 6.0 | 3.20 | 2.80 | 3.32 | -0.01 | 0.68 | 0.82 | 1.28 | 0.00 | 1.782 | 0.260 | 15.84 | 8.7 |
| 6.1 | 3.52 | 2.79 | 3.09 | 0.00 | 0.69 | 0.74 | 1.45 | -0.01 | 1.790 | 0.269 | 16.60 | 9.0 |
| 6.2 | 3.48 | 2.74 | 3.03 | -0.01 | 0.75 | 0.54 | 1.33 | 0.01 | 1.773 | 0.246 | 15.49 | 8.6 |
| 6.3 | 3.99 | 3.17 | 3.01 | 0.00 | 1.09 | 0.50 | 1.63 | 0.00 | 1.863 | 0.288 | 18.39 | 10.2 |
| 6.4 | 3.62 | 3.31 | 2.43 | 0.01 | 2.02 | 0.82 | 1.21 | -0.02 | 1.805 | 0.374 | 24.23 | 9.9 |
| 6.5 | 3.05 | 3.27 | 2.54 | 0.00 | 0.95 | 0.77 | 1.09 | 0.00 | 1.740 | 0.269 | 17.71 | 8.2 |
| 6.6 | 3.38 | 3.28 | 2.49 | 0.00 | 1.12 | 0.80 | 0.59 | -0.02 | 1.762 | 0.237 | 15.84 | 8.3 |
| 6.7 | 3.28 | 3.17 | 2.86 | -0.01 | 1.60 | 0.87 | 0.59 | 0.01 | 1.785 | 0.286 | 19.44 | 9.0 |
| 6.8 | 2.93 | 3.34 | 2.96 | -0.01 | 1.10 | 0.65 | 0.52 | 0.00 | 1.767 | 0.214 | 14.75 | 8.3 |
| 6.9 | 3.38 | 3.40 | 3.07 | 0.00 | 1.93 | 0.74 | 0.64 | 0.00 | 1.838 | 0.300 | 21.01 | 9.9 |
| 7.0 | 2.41 | 3.34 | 2.96 | -0.01 | 1.34 | 0.89 | 0.45 | -0.01 | 1.724 | 0.259 | 18.36 | 8.2 |
| 7.1 | 2.41 | 3.50 | 3.42 | 0.00 | 0.98 | 1.15 | 0.38 | 0.00 | 1.780 | 0.235 | 16.91 | 8.7 |
| 7.2 | 2.40 | 3.13 | 3.68 | -0.01 | 1.03 | 0.93 | 0.70 | 0.01 | 1.770 | 0.251 | 18.32 | 8.6 |
| 7.3 | 2.60 | 3.69 | 3.65 | -0.01 | 0.85 | 0.94 | 1.77 | 0.01 | 1.848 | 0.321 | 23.76 | 10.0 |
| 7.4 | 2.82 | 4.01 | 3.41 | -0.01 | 0.64 | 1.54 | 1.17 | -0.01 | 1.871 | 0.299 | 22.40 | 10.1 |
| 7.5 | 2.92 | 3.44 | 3.15 | 0.00 | 0.87 | 1.60 | 0.89 | 0.00 | 1.807 | 0.310 | 23.57 | 9.4 |
| 7.6 | 2.84 | 2.91 | 3.39 | -0.01 | 0.75 | 1.23 | 0.76 | 0.01 | 1.764 | 0.259 | 19.96 | 8.5 |
| 7.7 | 2.96 | 3.29 | 4.02 | -0.01 | 0.86 | 1.14 | 0.96 | -0.01 | 1.869 | 0.265 | 20.64 | 9.9 |
| 7.8 | 3.11 | 3.54 | 4.32 | -0.02 | 0.81 | 1.17 | 2.08 | -0.02 | 1.943 | 0.348 | 27.53 | 11.4 |
| 7.9 | 2.99 | 3.56 | 2.40 | -0.02 | 1.21 | 1.60 | 2.59 | 0.00 | 1.799 | 0.501 | 40.08 | 11.5 |
| 8.0 | 2.78 | 2.83 | 2.05 | -0.01 | 0.75 | 1.68 | 1.21 | 0.01 | 1.640 | 0.371 | 30.08 | 7.9 |
| 8.1 | 2.97 | 3.25 | 2.66 | -0.01 | 1.13 | 1.73 | 1.23 | 0.01 | 1.763 | 0.386 | 31.67 | 9.4 |
| 8.2 | 2.85 | 3.00 | 2.80 | -0.02 | 1.01 | 2.04 | 1.30 | 0.01 | 1.748 | 0.416 | 34.54 | 9.6 |
| 8.3 | 2.75 | 2.46 | 2.76 | -0.01 | 0.48 | 1.12 | 0.78 | 0.00 | 1.648 | 0.241 | 20.24 | 6.9 |
| 8.4 | 3.20 | 3.23 | 2.79 | -0.01 | 0.58 | 0.88 | 0.86 | 0.00 | 1.767 | 0.219 | 18.67 | 8.3 |
| 8.5 | 3.25 | 3.57 | 3.09 | -0.02 | 0.92 | 1.73 | 1.15 | 0.02 | 1.850 | 0.343 | 29.55 | 10.2 |
| 8.6 | 3.16 | 2.91 | 3.06 | -0.04 | 0.74 | 1.29 | 0.79 | 0.00 | 1.764 | 0.266 | 23.20 | 8.6 |
| 8.7 | 2.99 | 2.46 | 1.25 | 0.13 | 0.59 | 2.18 | 0.86 | 0.00 | 1.545 | 0.392 | 34.54 | 7.6 |
| 8.8 | 3.46 | 2.68 | 2.86 | 0.00 | 0.52 | 1.05 | 0.68 | 0.00 | 1.745 | 0.215 | 19.20 | 8.0 |
| 8.9 | 3.78 | 2.61 | 2.93 | -0.01 | 0.43 | 0.64 | 0.42 | -0.01 | 1.768 | 0.141 | 12.72 | 7.9 |
| 9.0 | 4.20 | 3.40 | 3.20 | -0.01 | 1.11 | 1.12 | 0.69 | 0.01 | 1.914 | 0.255 | 23.25 | 10.5 |
| 9.1 | 3.51 | 3.34 | 3.46 | -0.03 | 1.48 | 0.95 | 0.65 | -0.01 | 1.874 | 0.274 | 25.23 | 10.1 |
| 9.2 | 3.43 | 2.83 | 3.06 | 0.01 | 1.93 | 5.34 | 3.36 | -0.39 | 1.977 | 0.895 | 83.49 | 18.4 |
| 9.3 | 3.72 | 3.06 | 3.31 | 0.02 | 1.07 | 0.95 | 0.59 | -0.01 | 1.848 | 0.235 | 22.15 | 9.5 |
| 9.4 | 3.83 | 3.47 | 3.56 | 0.01 | 1.04 | 0.71 | 0.70 | 0.00 | 1.915 | 0.213 | 20.31 | 10.3 |
| 9.5 | 4.22 | 3.75 | 3.74 | 0.00 | 1.03 | 0.89 | 0.77 | -0.01 | 1.989 | 0.225 | 21.66 | 11.4 |
| 9.6 | 4.25 | 4.11 | 3.95 | 0.00 | 2.09 | 1.36 | 1.03 | 0.02 | 2.058 | 0.362 | 35.27 | 13.3 |
| 9.7 | 4.00 | 3.81 | 3.88 | 0.01 | 1.84 | 1.51 | 1.29 | -0.02 | 2.011 | 0.384 | 37.77 | 12.7 |
| 9.8 | 3.57 | 4.08 | 3.82 | 0.00 | 2.02 | 1.38 | 1.13 | -0.02 | 1.992 | 0.379 | 37.69 | 12.5 |
| 9.9 | 3.71 | 4.31 | 3.96 | 0.00 | 1.94 | 1.52 | 1.26 | 0.00 | 2.035 | 0.387 | 38.79 | 13.1 |
| 10.0 | 3.56 | 4.54 | 4.23 | 0.01 | 2.12 | 2.38 | 1.41 | 0.00 | 2.082 | 0.472 | 47.87 | 14.4 |
| 10.1 | 3.94 | 4.43 | 4.31 | -0.01 | 1.80 | 3.36 | 1.53 | -0.01 | 2.122 | 0.525 | 53.78 | 15.4 |
| 10.2 | 3.91 | 3.34 | 4.26 | -0.01 | 2.28 | 2.72 | 2.09 | 0.02 | 2.043 | 0.579 | 59.81 | 15.0 |
| 10.3 | 3.99 | 3.73 | 4.12 | -0.01 | 2.59 | 2.57 | 2.19 | -0.02 | 2.072 | 0.591 | 61.69 | 15.4 |
| 10.4 | 3.83 | 3.45 | 4.29 | -0.01 | 2.65 | 3.02 | 2.63 | 0.01 | 2.074 | 0.668 | 70.37 | 16.2 |
| 10.5 | 3.51 | 2.98 | 3.75 | -0.01 | 2.88 | 2.43 | 2.62 | 0.01 | 1.966 | 0.672 | 71.54 | 15.0 |
| 10.6 | 3.57 | 3.22 | 3.43 | -0.02 | 2.98 | 2.50 | 2.40 | -0.03 | 1.963 | 0.669 | 71.84 | 14.9 |
| 10.7 | 3.14 | 3.86 | 4.10 | -0.07 | 3.04 | 2.25 | 3.14 | 0.01 | 2.043 | 0.688 | 74.61 | 16.2 |
| 10.8 | 3.09 | 3.85 | 2.48 | 0.03 | 3.11 | 2.77 | 2.90 | -0.04 | 1.929 | 0.759 | 83.13 | 15.9 |
| 10.9 | 2.86 | 3.70 | 3.05 | -0.05 | 2.92 | 3.30 | 2.47 | -0.01 | 1.940 | 0.746 | 82.45 | 15.6 |
| 11.0 | 2.80 | 3.09 | 2.89 | -0.03 | 3.36 | 3.70 | 2.37 | 0.01 | 1.901 | 0.827 | 92.19 | 16.4 |
| 11.1 | 1.79 | 3.08 | 3.19 | 0.07 | 2.99 | 3.10 | 1.99 | 0.02 | 1.802 | 0.747 | 84.07 | 14.8 |
| 11.2 | 2.33 | 2.67 | 3.49 | 0.00 | 2.47 | 3.18 | 2.49 | 0.00 | 1.837 | 0.738 | 83.80 | 14.7 |
| 11.3 | 2.44 | 2.36 | 4.44 | -0.18 | 3.03 | 3.48 | 3.00 | -0.03 | 1.936 | 0.819 | 93.75 | 17.2 |
| 11.4 | 2.01 | 2.12 | 2.89 | 0.03 | 2.15 | 2.81 | 2.63 | 0.01 | 1.701 | 0.743 | 85.87 | 13.4 |
| 11.5 | 2.42 | 2.48 | 3.20 | 0.00 | 2.04 | 2.70 | 2.38 | 0.00 | 1.774 | 0.668 | 77.89 | 12.9 |
| 11.6 | 2.45 | 2.63 | 3.39 | 0.02 | 2.14 | 3.61 | 2.91 | 0.01 | 1.851 | 0.779 | 91.62 | 15.3 |
| 11.7 | 2.72 | 2.43 | 3.27 | -0.05 | 2.43 | 3.40 | 3.51 | 0.00 | 1.871 | 0.832 | 98.63 | 16.3 |
| 11.8 | 2.38 | 1.95 | 2.20 | 0.06 | 2.90 | 3.90 | 5.42 | -0.52 | 1.844 | 1.105 | 132.19 | 20.5 |
| 11.9 | 2.28 | 1.36 | 2.04 | 0.03 | 2.22 | 3.26 | 2.79 | 0.00 | 1.619 | 0.851 | 102.67 | 14.9 |
| 12.0 | 2.82 | 1.60 | 2.77 | 0.00 | 2.24 | 2.99 | 2.55 | 0.01 | 1.722 | 0.754 | 91.65 | 14.2 |
| 12.1 | 2.70 | 1.39 | 2.58 | -0.01 | 2.65 | 2.69 | 3.13 | -0.02 | 1.705 | 0.828 | 101.57 | 15.1 |
| 12.2 | 2.71 | 1.76 | 2.75 | 0.02 | 2.75 | 2.53 | 2.97 | -0.04 | 1.741 | 0.790 | 97.65 | 14.5 |
| 12.3 | 2.30 | 1.49 | 2.28 | 0.00 | 2.77 | 2.74 | 3.21 | 0.00 | 1.668 | 0.872 | 108.69 | 15.4 |
| 12.4 | 1.95 | 1.49 | 2.21 | -0.06 | 2.81 | 2.44 | 2.96 | -0.02 | 1.613 | 0.849 | 106.75 | 14.6 |
| 12.5 | 1.74 | 1.48 | 2.08 | 0.02 | 2.62 | 2.31 | 2.69 | 0.01 | 1.559 | 0.815 | 103.28 | 13.6 |
| 12.6 | 1.70 | 1.37 | 2.43 | 0.02 | 2.10 | 2.05 | 2.74 | 0.00 | 1.545 | 0.744 | 94.95 | 12.2 |
| 12.7 | 2.23 | 1.87 | 2.31 | 0.00 | 2.48 | 2.32 | 3.08 | 0.00 | 1.662 | 0.790 | 101.66 | 13.7 |
| 12.8 | 2.24 | 1.86 | 2.50 | 0.03 | 2.41 | 2.27 | 3.00 | -0.01 | 1.670 | 0.766 | 99.38 | 13.4 |
| 12.9 | 1.94 | 1.84 | 2.29 | 0.01 | 2.44 | 2.34 | 3.20 | 0.00 | 1.638 | 0.811 | 106.02 | 13.9 |
| 13.0 | 2.06 | 2.07 | 2.22 | -0.01 | 2.22 | 2.21 | 3.40 | 0.02 | 1.655 | 0.789 | 103.96 | 13.6 |
| 13.1 | 2.08 | 2.07 | 1.94 | -0.01 | 2.28 | 2.68 | 3.35 | -0.03 | 1.653 | 0.838 | 111.30 | 14.6 |
| 13.2 | 2.08 | 1.86 | 1.69 | 0.00 | 2.11 | 2.40 | 3.36 | 0.00 | 1.597 | 0.821 | 109.79 | 13.9 |
| 13.3 | 2.27 | 1.89 | 1.45 | 0.00 | 2.10 | 2.47 | 3.46 | 0.00 | 1.602 | 0.835 | 112.58 | 14.4 |
| 13.4 | 2.71 | 2.12 | 1.86 | -0.07 | 2.21 | 2.77 | 3.01 | -0.02 | 1.689 | 0.789 | 107.11 | 14.2 |
| 13.5 | 2.46 | 1.80 | 1.24 | 0.02 | 2.45 | 2.56 | 2.96 | 0.01 | 1.591 | 0.835 | 114.24 | 14.5 |
| 13.6 | 2.43 | 1.84 | 1.39 | 0.01 | 2.71 | 2.52 | 2.60 | -0.02 | 1.599 | 0.817 | 112.60 | 14.0 |
| 13.7 | 2.37 | 1.56 | 1.58 | 0.00 | 2.80 | 2.65 | 2.62 | -0.01 | 1.596 | 0.843 | 117.04 | 14.5 |
| 14.0 | 2.04 | 1.60 | 1.63 | 0.00 | 2.88 | 3.01 | 2.91 | 0.00 | 1.609 | 0.911 | 129.27 | 15.8 |
| 14.5 | 1.73 | 1.18 | 0.96 | -0.08 | 3.77 | 2.56 | 3.76 | -0.21 | 1.564 | 1.076 | 158.06 | 19.0 |
| 15.0 | 1.62 | 0.93 | 0.55 | 0.00 | 2.96 | 2.59 | 2.67 | 0.00 | 1.407 | 0.974 | 148.03 | 16.9 |
| 15.5 | 1.04 | 0.75 | 0.60 | 0.00 | 3.08 | 2.31 | 2.23 | -0.02 | 1.317 | 0.966 | 151.68 | 16.4 |
| 16.0 | 0.84 | 0.89 | 0.58 | -0.07 | 3.00 | 2.77 | 2.13 | -0.10 | 1.325 | 0.993 | 160.98 | 17.1 |
| 16.5 | 0.89 | 0.75 | 0.57 | 0.01 | 2.92 | 1.88 | 2.03 | -0.01 | 1.251 | 0.909 | 152.04 | 15.0 |
| 17.0 | 0.72 | 0.87 | 0.60 | 0.02 | 2.78 | 1.82 | 2.00 | 0.01 | 1.235 | 0.890 | 153.43 | 14.6 |
| 17.5 | 0.18 | 1.19 | 0.78 | -0.03 | 2.64 | 1.95 | 1.90 | 0.02 | 1.224 | 0.884 | 156.75 | 14.8 |
| 18.0 | 0.18 | 0.88 | 0.53 | 0.01 | 2.18 | 2.25 | 1.98 | -0.01 | 1.168 | 0.914 | 166.69 | 15.9 |
| 18.5 | 0.14 | 0.91 | 0.55 | 0.01 | 1.91 | 2.07 | 1.98 | 0.00 | 1.137 | 0.873 | 163.66 | 15.1 |
| 19.0 | 0.11 | 0.44 | 0.33 | 0.02 | 1.98 | 2.58 | 2.20 | -0.02 | 1.133 | 0.994 | 191.41 | 18.3 |
| 19.5 | -0.12 | 0.07 | 0.18 | -0.01 | 1.99 | 2.45 | 1.88 | -0.01 | 1.037 | 1.015 | 200.64 | 20.0 |
| 20.0 | -0.04 | -0.33 | 0.18 | 0.00 | 1.79 | 1.76 | 1.65 | 0.00 | 0.914 | 0.948 | 192.15 | 20.0 |
| 20.5 | -0.19 | 0.11 | 0.21 | 0.00 | 1.47 | 1.79 | 1.62 | 0.00 | 0.915 | 0.890 | 184.96 | 18.3 |
| 21.0 | -0.16 | -0.33 | -0.02 | 0.00 | 1.32 | 1.65 | 1.66 | -0.01 | 0.831 | 0.928 | 197.48 | 21.2 |
| 21.5 | -0.12 | -0.13 | 0.03 | 0.00 | 1.34 | 1.41 | 1.39 | 0.00 | 0.808 | 0.854 | 186.07 | 19.2 |
| 22.0 | -0.30 | -0.30 | 0.22 | -0.01 | 1.20 | 1.16 | 1.39 | -0.01 | 0.751 | 0.832 | 185.52 | 20.9 |
| 22.5 | -0.15 | -0.32 | -0.06 | -0.01 | 1.06 | 1.05 | 1.24 | 0.00 | 0.691 | 0.808 | 184.26 | 21.6 |
| 23.0 | -0.31 | -0.20 | -0.04 | 0.00 | 1.02 | 0.84 | 1.27 | -0.02 | 0.662 | 0.788 | 183.65 | 22.4 |
| 23.5 | -0.10 | -0.12 | 0.00 | 0.01 | 0.90 | 0.77 | 1.02 | 0.00 | 0.643 | 0.697 | 166.03 | 19.6 |
| 24.0 | 0.05 | 0.12 | 0.09 | -0.01 | 0.80 | 0.69 | 0.92 | 0.00 | 0.668 | 0.601 | 146.23 | 15.1 |
| 24.5 | -0.05 | 0.10 | 0.07 | 0.01 | 0.78 | 0.71 | 0.93 | 0.00 | 0.651 | 0.618 | 153.49 | 16.3 |
| 25.0 | -0.03 | 0.19 | 0.03 | 0.00 | 0.63 | 0.69 | 0.82 | 0.00 | 0.625 | 0.572 | 144.85 | 16.0 |

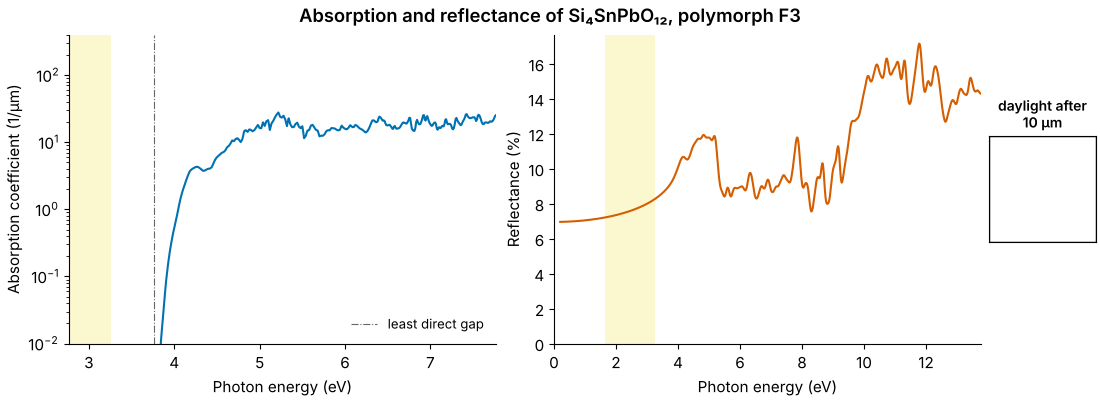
Ordering F3-2 (P21212). The absorption coefficient of the mean permittivity (left), and the reflectance face on as a mean over polarisations, smoothed by 0.05 eV (middle), moved up by 1.14 eV to HSE06's gap. Yellow marks the visible range. The square is the colour of daylight after 10 µm of the crystal, with no loss to reflection.

Daylight that has passed 10 µm of the crystal has the CIELAB coordinates L* 100, a* 0, b* 0, which is colourless. With no shift it has L* 100, a* -14, b* 30, which is yellow-green. Daylight and the eye are the CIE's standards, D65 and the observer of 1931. Excitons, which are left out, absorb below the gap, and so could colour it.

These are the most prominent peaks of the mean ε₂ between bands below 14 eV, after smoothing by 0.1 eV. The shares are those of the transitions within 0.25 eV of each, by the shells on which they start and end.

| Energy (eV) | ε₂ | Largest shares |
| --- | --- | --- |
| 5.20 | 1.52 | O p → Pb s 40% and O p → O p 40% |
| 7.90 | 1.51 | O p → O p 35%, O p → Pb s 19% and O p → Sn s 17% |
| 8.64 | 1.17 | O p → O p 33%, O p → Pb s 21% and O p → Sn s 12% |
| 9.18 | 1.11 | O p → O p 32%, O p → Sn s 15% and O p → Pb s 13% |
| 11.04 | 2.96 | O p → O p 24%, O p → Pb p 19% and O p → O s 15% |
| 11.76 | 3.10 | O p → O p 24%, O p → O s 13% and O p → Pb p 13% |

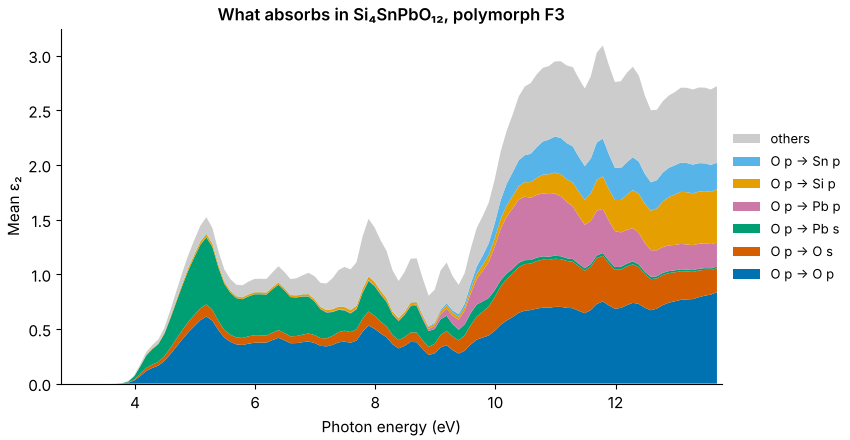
Ordering F3-2 (P21212). The mean ε₂, moved up by 1.14 eV to HSE06's gap, smoothed by 0.1 eV and split by the shells on which its transitions start and end. The shares are those at the coarser mesh's points, by the states' weights in the atoms' spheres.

#### Energy loss and films

A fast electron loses energy in proportion to −Im(1/ε), which peaks at a plasmon, where ε₁ passes through zero. A peak at which ε₁ stays far from zero comes from transitions between bands, and the main plasmon can lie above the range shown. Local fields, which are left out, move such peaks, and transitions above 30 eV count here only by their static part. The curve is highest near the end of its range, and isn't reliable there, since local fields can damp such a rise strongly and the calculated bands are running out.

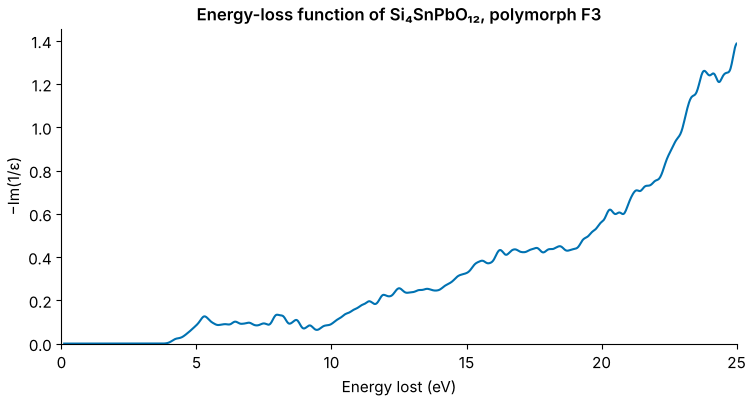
Ordering F3-2 (P21212). The loss function of the mean permittivity, as fast electrons would see it at small angles, moved up by 1.14 eV to HSE06's gap, smoothed by 0.1 eV.

A free-standing film of thickness d passes the share |(1 − r²) e^(iδ) / (1 − r² e^(2iδ))|² of the light, with r = (√ε − 1)/(√ε + 1) and δ = 2π √ε d/λ. The table gives it in %, for the mean permittivity.

| Wavelength (nm) | 50 nm | 200 nm | 1000 nm |
| --- | --- | --- | --- |
| 193 | 29.4 | 0.9 | 0.0 |
| 248 | 38.1 | 3.1 | 0.0 |
| 355 | 70.9 | 98.5 | 78.2 |
| 405 | 73.1 | 85.8 | 92.9 |
| 486 | 77.2 | 74.1 | 84.0 |
| 589 | 81.8 | 90.5 | 98.5 |
| 656 | 84.3 | 98.8 | 81.4 |
| 1064 | 92.8 | 79.3 | 86.5 |
| 1550 | 96.4 | 76.1 | 88.4 |
| 2500 | 98.5 | 84.3 | 78.4 |

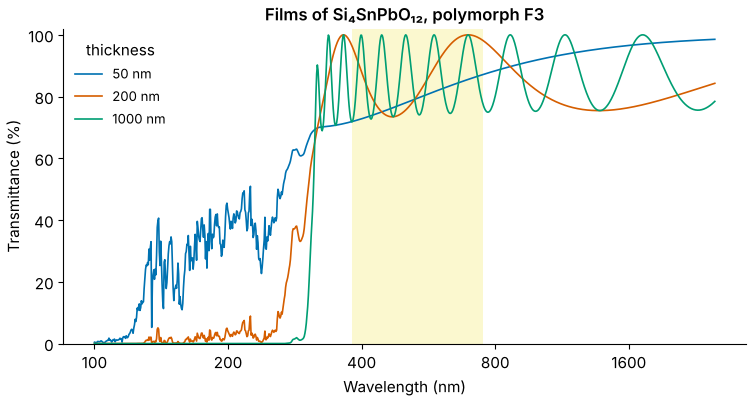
Ordering F3-2 (P21212). The transmittance of free-standing films of fine grains, with their interference fringes, moved up by 1.14 eV to HSE06's gap. Yellow marks the visible range.

#### Refractive index

Under the gap the principal indices are the roots of the tensor's eigenvalues, and the birefringence is the greatest less the least. The lattice's part, which lowers the index in the infrared, is left out.

| Wavelength (nm) | Least | Middle | Greatest | Mean | Birefringence |
| --- | --- | --- | --- | --- | --- |
| 355 | 1.799 | 1.834 | 1.855 | 1.829 | 0.056 |
| 405 | 1.768 | 1.792 | 1.818 | 1.792 | 0.050 |
| 486 | 1.743 | 1.761 | 1.788 | 1.764 | 0.044 |
| 589 | 1.728 | 1.743 | 1.769 | 1.747 | 0.041 |
| 656 | 1.722 | 1.737 | 1.763 | 1.740 | 0.040 |
| 1064 | 1.708 | 1.721 | 1.746 | 1.725 | 0.038 |
| 1550 | 1.704 | 1.716 | 1.741 | 1.720 | 0.037 |
| 2500 | 1.702 | 1.714 | 1.738 | 1.718 | 0.037 |
| 5000 | 1.701 | 1.712 | 1.737 | 1.717 | 0.036 |

The Abbe number is (n₅₈₉ − 1)/(n₄₈₆ − n₆₅₆) = 0.7470/0.02367 = 32. Infrared phonons and excitons, which are missing, would both lower it.

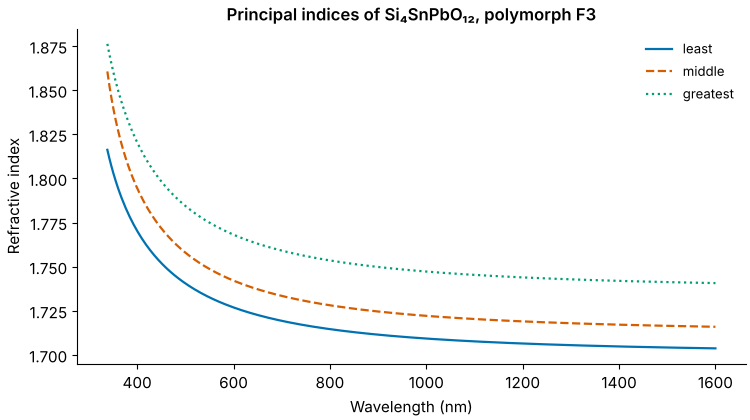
Ordering F3-2 (P21212). The three principal refractive indices where the crystal doesn't absorb by direct transitions, moved up by 1.14 eV to HSE06's gap. The lattice's part is left out.

Up to 2.82 eV the mean permittivity fits Sellmeier's form n² = 2.1754 + 0.7707 λ²/(λ² − 0.04196), with λ in µm, and misses by 1.2e-04 as a root mean square. From it come the group index, n − λ dn/dλ, and the dispersion of the group velocity, λ³/(2πc²) d²n/dλ². The lattice's part, which turns the dispersion negative in the infrared, is left out.

| Wavelength (nm) | Index | Group index | Dispersion (fs²/mm) |
| --- | --- | --- | --- |
| 486 | 1.764 | 1.879 | 375 |
| 589 | 1.747 | 1.816 | 253 |
| 656 | 1.741 | 1.794 | 209 |
| 1064 | 1.725 | 1.743 | 106 |
| 1550 | 1.720 | 1.729 | 68 |
| 2500 | 1.718 | 1.721 | 41 |

#### Excitons

The gap is indirect, so this is the exciton between the two band edges, and not the one that light makes directly. The band structure's run gave the edges' curvatures along x, y and z, as inverse masses in units of the free electron's: 0.651, 0.052, 0.247 for holes and 1.228, 1.606, 1.480 for electrons. Their means are 0.317 and 1.438, so the reduced mass is μ = 1/(0.317 + 1.438) = 0.570. With the electronic permittivity ε = 2.95, the hydrogen model binds an exciton by 13.606 eV × μ/ε² = 893 meV, at a radius of 0.529 Å × ε/μ = 2.7 Å. That radius is under 8 Å, the least at which the model is trusted here, so the number only says that the exciton is tightly bound.

#### As a solar absorber

A film of thickness d with a mirror behind it absorbs the share 1 − exp(−2αd) of each energy in the standard spectrum AM1.5G (ASTM G173, 1000 W/m²), which gives its short-circuit current J. Its dark current is taken as the emission of a perfect absorber with its gap of 3.7397 eV, without spin–orbit coupling, at 300 K: J₀ = 2πq (kT)³ (x² + 2x + 2) exp(−x)/(h³c²) = 8.70e-57 mA/cm², with q the electron's charge and x the gap over kT. So a weak edge lowers the current, and isn't allowed to raise the open-circuit voltage, V = kT ln(J/J₀ + 1)/q. The efficiency is the greatest power on the diode's curve, J × V × the fill factor, over the sunlight's. All the sunlight above the gap would give 0.1 mA/cm² and 0.4%, which is Shockley and Queisser's limit. Defects, reflection and transport are left out.

| Thickness (nm) | J (mA/cm²) | Share of the light above the gap (%) | V (V) | Fill factor | Efficiency (%) |
| --- | --- | --- | --- | --- | --- |
| 50 | 0.00 | 1 | 3.159 | 0.953 | 0.0 |
| 100 | 0.00 | 1 | 3.177 | 0.953 | 0.0 |
| 200 | 0.00 | 3 | 3.193 | 0.953 | 0.0 |
| 500 | 0.01 | 6 | 3.213 | 0.953 | 0.0 |
| 1000 | 0.01 | 10 | 3.226 | 0.954 | 0.0 |
| 2000 | 0.02 | 15 | 3.237 | 0.954 | 0.1 |
| 5000 | 0.03 | 23 | 3.248 | 0.954 | 0.1 |

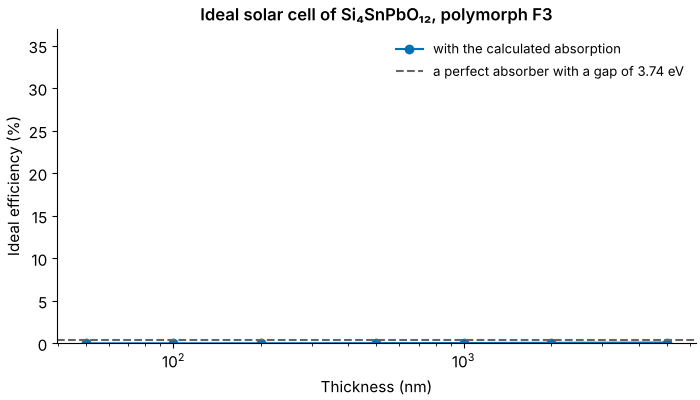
Ordering F3-2 (P21212). An ideal solar cell's efficiency against the film's thickness, with two passes of the light and a perfect absorber's dark current.

#### Error bars

Each value was found again from the coarser mesh's spectrum, and with the gap raised by its own error bar. Its error bar is the root of the sum of the two changes' squares. That covers the sampling of the Brillouin zone alone. The last column has each value with r²SCAN+rVV10's own gap, and so shows how much it hangs on the functional. Neither covers excitons, local fields or the lattice's motion.

|  | Finer mesh | Coarser mesh | Gap raised by its error bar | ± | With no shift |
| --- | --- | --- | --- | --- | --- |
| Mean electronic permittivity after the shift | 2.946 | 2.903 | 2.945 | 0.043 | 3.185 |
| Least principal permittivity | 2.891 | 2.844 | 2.890 | 0.047 | 3.115 |
| Greatest principal permittivity | 3.016 | 2.971 | 3.015 | 0.045 | 3.271 |
| Mean index at 589 nm | 1.7470 | 1.7340 | 1.7467 | 0.0130 | 1.8435 |
| Birefringence at 589 nm without local fields | 0.0414 | 0.0423 | 0.0414 | 0.0009 | 0.0548 |
| Abbe number | 31.6 | 31.5 | 31.6 | 0.1 | – |
| Energy at which absorption first reaches 1 per µm (eV) | 4.046 | 4.098 | 4.050 | 0.052 | 2.932 |
| Absorption 0.5 eV above the least direct gap (1/µm) | 4.30 | 3.16 | 4.30 | 1.14 | 3.11 |
| Absorption 1 eV above the least direct gap (1/µm) | 10.56 | 11.10 | 10.50 | 0.54 | 7.90 |
| Ideal solar efficiency of a 500 nm film (%) | 0.03 | 0.02 | 0.02 | 0.01 | 5.05 |
| Ideal solar efficiency of a 2 µm film (%) | 0.06 | 0.06 | 0.06 | 0.01 | 6.37 |
| Solar limit of a perfect absorber with the same gap (%) | 0.44 | 0.44 | 0.42 | 0.01 | 10.64 |
| Reflectance at 589 nm (%) | 7.39 | 7.21 | 7.39 | 0.19 | 8.80 |

The error bar of HSE06's gaps is the 0.0043 eV between its two meshes, and covers the mesh alone.

### Ordering F3-1 (P2/c)

#### Set-up

The cell has 36 atoms, and these vectors in Å, which fix the axes x, y and z and all fractional coordinates: a₁ = (0.0263, 0.0000, -5.3264); a₂ = (0.0000, -8.9455, 0.0000); a₃ = (-9.2736, 0.0000, -0.0063). The ground state is that of r²SCAN+rVV10 in VASP, at 600 eV on a 3×2×2 mesh, with 236 valence electrons.

```
       N       E                     dE             d eps       ncg     rms          rms(c)
DAV:   1    -0.456298453143E+03   -0.45630E+03   -0.72680E+00  4608   0.238E+01    0.580E+00
DAV:   2    -0.456265409029E+03    0.33044E-01   -0.85055E-01  4848   0.909E+00    0.473E+00
DAV:   3    -0.456264131387E+03    0.12776E-02   -0.42552E-01  4864   0.635E+00    0.106E+00
DAV:   4    -0.456244438551E+03    0.19693E-01   -0.11407E-01  4864   0.396E+00    0.800E-01
DAV:   5    -0.456245923033E+03   -0.14845E-02   -0.87209E-03  4856   0.119E+00    0.540E-01
DAV:   6    -0.456244988080E+03    0.93495E-03   -0.30414E-03  4864   0.479E-01    0.128E-01
DAV:   7    -0.456245010069E+03   -0.21989E-04   -0.47396E-04  4720   0.151E-01    0.338E-02
DAV:   8    -0.456245011029E+03   -0.96022E-06   -0.26493E-05  2368   0.652E-02
   1 F= -.45624501E+03 E0= -.45624501E+03  d E =-.797909E-54
```

Its density was then held while many empty bands were found on other meshes. ε₂ is the sum of the squared dipoles of all the vertical transitions at each energy, integrated by tetrahedra, and ε₁ follows from it by the Kramers–Kronig relation. This treats electrons and holes as independent, so it has no excitons, no local fields and no transitions that need a phonon. These are the optical run's main settings.

```
ENCUT = 600
NBANDS = 253
ISMEAR = -5
SIGMA = 0.03
METAGGA = R2SCAN
LUSE_VDW = True
BPARAM = 11.95
CPARAM = 0.0093
ICHARG = 11
LOPTICS = True
OMEGAMAX = 120
NEDOS = 12001
CSHIFT = 1e-06
```

#### Convergence

On the 4×2×2 mesh VASP's real part begins with the static tensor:

```
  frequency dependent      REAL DIELECTRIC FUNCTION (independent particle, no local field effects) density-density
     E(ev)        X           Y           Z          XY          YZ          ZX
    0.000000    3.233825    3.041440    3.132706    0.000000    0.000000   -0.042700
```

On the 5×3×3 mesh VASP's real part begins with the static tensor:

```
  frequency dependent      REAL DIELECTRIC FUNCTION (independent particle, no local field effects) density-density
     E(ev)        X           Y           Z          XY          YZ          ZX
    0.000000    3.237136    3.045086    3.139986    0.000000    0.000000   -0.043867
```

| Mesh | Distinct points | Bands | Complete to (eV) | Least direct gap (eV) | ε₁(0) along x | Along y | Along z | Mean |
| --- | --- | --- | --- | --- | --- | --- | --- | --- |
| 4×2×2 | 12 | 256 | 26.48 | 2.552 | 3.234 | 3.041 | 3.133 | 3.136 |
| 5×3×3 | 16 | 256 | 26.54 | 2.552 | 3.237 | 3.045 | 3.140 | 3.141 |

A run is complete up to its top band's lowest level, measured from the valence top. VASP rounds the number of bands up to suit its processors, so two meshes can have unlike numbers. The finer mesh is the one used from here on. As a check, the static limit was also summed directly from the dipoles at the mesh's points, as ε = 1 + (8π e²/V) Σ w r²/ΔE, where r² is the squared dipole as a mean over x, y and z, with e² = 14.400 eV Å, V = 441.87 Å³ and w each point's weight with its spins. That gives 3.138, against 3.141 from VASP. Up to 24 eV, where both runs are complete, this sum is 3.055 on the coarser mesh and 3.051 on the finer. The table shows how this sum and the oscillator strengths build up with the transitions' energy.

| Up to (eV) | ε₁(0) so far | Electrons' worth of strength |
| --- | --- | --- |
| 3 | 1.017 | 0.04 |
| 4 | 1.148 | 0.60 |
| 5 | 1.296 | 1.57 |
| 6 | 1.414 | 2.70 |
| 7 | 1.516 | 4.07 |
| 8 | 1.602 | 5.61 |
| 9 | 1.709 | 8.12 |
| 10 | 1.889 | 13.33 |
| 12 | 2.203 | 25.45 |
| 14 | 2.475 | 40.14 |
| 16 | 2.664 | 53.65 |
| 18 | 2.819 | 68.01 |
| 20 | 2.934 | 81.28 |
| 22 | 3.007 | 91.44 |
| 24 | 3.051 | 98.90 |
| 26 | 3.082 | 105.06 |
| 28 | 3.100 | 109.25 |
| 30 | 3.110 | 111.94 |
| all | 3.138 | 123.88 |

A complete set of bands would give about the cell's 236 electrons, so 112 are missing, all in transitions above 26.54 eV. One electron's strength at the energy ΔE adds (4π e² ħ²/mV)/ΔE² = 3.12 eV²/ΔE² to the static permittivity. So the permittivity here is too low, by at most 112 × 3.12/26.54² = 0.50, and by less as far as those transitions lie higher.

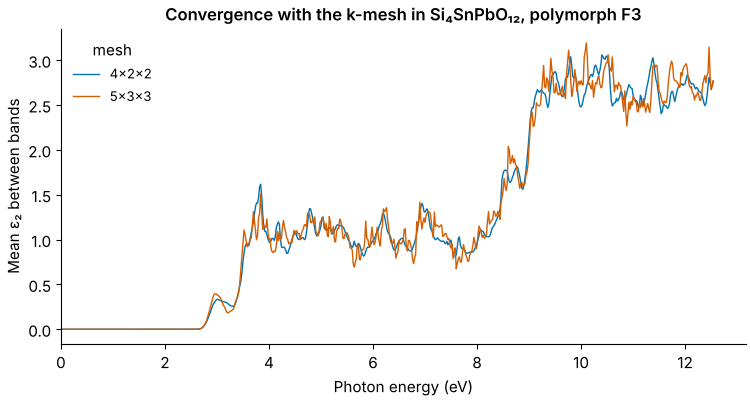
Ordering F3-1 (P2/c). The mean ε₂ of transitions between bands on each k-mesh, as calculated, with no shift and no further smoothing.

#### The gap

The band edges were sought on the finer mesh and in a further run at the held density, at Γ and at the band edges' own points. These are VASP's levels in eV round the gap, where the edges and the least direct gap lie.

```
 k-point     2 :       0.0000    0.3333    0.0000
  band No.  band energies     occupation
    117       2.2519      2.00000
    118       2.3201      2.00000
    119       5.0524      0.00000
    120       6.0685      0.00000
 k-point     1 :       0.0000    0.0000    0.0000
  band No.  band energies     occupation
    117       2.2628      2.00000
    118       2.3066      2.00000
    119       4.8583      0.00000
    120       6.1003      0.00000
```

So r²SCAN+rVV10 has the valence top at (0, 0.333, 0) and the conduction bottom at Γ, and its gap is 4.8583 − 2.3201 = 2.538 eV. The least direct gap is 2.552 eV, at Γ.

A semilocal functional tends to make gaps too narrow, so the levels were calculated again in the hybrid HSE06. A gap needs fewer k-points than a spectrum does. It was run at 500 eV on a 3×2×2 mesh, with the band edges' own points added at no weight where the mesh lacks them. r²SCAN was run first with the same settings and no rVV10, to give the starting orbitals and a gap to compare with.

```
 k-point     3 :       0.0000    0.5000    0.0000
  band No.  band energies     occupation
    117       2.2837      2.00000
    118       2.3348      2.00000
    119       5.1418      0.00000
    120       6.0664      0.00000
 k-point     1 :       0.0000    0.0000    0.0000
  band No.  band energies     occupation
    117       2.2749      2.00000
    118       2.3185      2.00000
    119       4.8835      0.00000
    120       6.1119      0.00000
```

Its gap is 4.8835 − 2.3348 = 2.549 eV, and its least direct gap among these few points 2.565 eV. The hybrid then took these settings and cycles.

```
ENCUT = 500
NBANDS = 128
GGA = PE
LHFCALC = True
HFSCREEN = 0.20787
PRECFOCK = Fast
```

```
       N       E                     dE             d eps       ncg     rms          rms(c)
DAV:   1    -0.320293610689E+03   -0.32029E+03   -0.62981E+00  3536   0.397E+01    0.312E+00
DAV:   2    -0.320320413462E+03   -0.26803E-01   -0.66348E-01  4496   0.729E+00    0.321E+00
DAV:   3    -0.320282865019E+03    0.37548E-01   -0.71293E-02  3952   0.458E+00    0.256E+00
DAV:   4    -0.320271856673E+03    0.11008E-01   -0.35094E-02  4464   0.253E+00    0.204E+00
DAV:   5    -0.320268139058E+03    0.37176E-02   -0.72287E-03  2816   0.128E+00    0.154E+00
DAV:   6    -0.320266478382E+03    0.16607E-02   -0.25612E-03  2160   0.760E-01    0.117E+00
DAV:   7    -0.320265830019E+03    0.64836E-03   -0.16262E-03  2144   0.485E-01    0.881E-01
DAV:   8    -0.320265611290E+03    0.21873E-03   -0.11448E-03  1968   0.321E-01
   1 F= -.32026561E+03 E0= -.32026561E+03  d E =-.340983-135
```

These are its levels at every point that was run.

```
 k-point     1 :       0.0000    0.0000    0.0000
  band No.  band energies     occupation
    117       1.3813      2.00000
    118       1.4335      2.00000
    119       5.1167      0.00000
    120       6.4223      0.00000
 k-point     2 :       0.3333    0.0000    0.0000
  band No.  band energies     occupation
    117       1.1335      2.00000
    118       1.1535      2.00000
    119       5.6176      0.00000
    120       6.1604      0.00000
 k-point     3 :       0.0000    0.5000    0.0000
  band No.  band energies     occupation
    117       1.3927      2.00000
    118       1.4581      2.00000
    119       5.3890      0.00000
    120       6.3707      0.00000
 k-point     4 :       0.3333    0.5000    0.0000
  band No.  band energies     occupation
    117       1.1982      2.00000
    118       1.2017      2.00000
    119       5.7414      0.00000
    120       6.2031      0.00000
 k-point     5 :       0.0000    0.0000    0.5000
  band No.  band energies     occupation
    117       1.4023      2.00000
    118       1.4240      2.00000
    119       5.3754      0.00000
    120       6.4377      0.00000
 k-point     6 :       0.3333    0.0000    0.5000
  band No.  band energies     occupation
    117       1.0952      2.00000
    118       1.1756      2.00000
    119       5.7401      0.00000
    120       6.2306      0.00000
 k-point     7 :       0.0000    0.5000    0.5000
  band No.  band energies     occupation
    117       1.3898      2.00000
    118       1.4581      2.00000
    119       5.4681      0.00000
    120       6.4469      0.00000
 k-point     8 :       0.3333    0.5000    0.5000
  band No.  band energies     occupation
    117       1.2032      2.00000
    118       1.2231      2.00000
    119       5.7750      0.00000
    120       6.2630      0.00000
 k-point     9 :       0.0000    0.3333    0.0000
  band No.  band energies     occupation
    117       1.3746      2.00000
    118       1.4527      2.00000
    119       5.3153      0.00000
    120       6.3891      0.00000
```

The valence top lies at (0, 0.5, 0) and the conduction bottom at Γ, so the gap is 5.1167 − 1.4581 = 3.659 eV. Among these points the least direct gap is 3.683 eV, at Γ. At the same settings the hybrid thus changes the gap by +1.110 eV. Those settings, with no rVV10, a lower cutoff and fewer points, take the gap from r²SCAN+rVV10's 2.538 to 2.549 eV, which no error bar here covers. Against the gap of the spectrum's own bands, HSE06's lies 3.6586 − 2.5382 = 1.1204 eV higher. Moving all their empty levels up by that puts their least direct gap at 2.552 + 1.120 = 3.67 eV.

For an error bar both were run again on a 2×2×2 mesh. First r²SCAN, then HSE06:

```
 k-point     3 :       0.0000    0.5000    0.0000
  band No.  band energies     occupation
    117       2.2859      2.00000
    118       2.3371      2.00000
    119       5.1423      0.00000
    120       6.0670      0.00000
 k-point     1 :       0.0000    0.0000    0.0000
  band No.  band energies     occupation
    117       2.2772      2.00000
    118       2.3209      2.00000
    119       4.8839      0.00000
    120       6.1125      0.00000
```

```
 k-point     3 :       0.0000    0.5000    0.0000
  band No.  band energies     occupation
    117       1.3922      2.00000
    118       1.4579      2.00000
    119       5.3926      0.00000
    120       6.3718      0.00000
 k-point     1 :       0.0000    0.0000    0.0000
  band No.  band energies     occupation
    117       1.3812      2.00000
    118       1.4332      2.00000
    119       5.1203      0.00000
    120       6.4231      0.00000
```

Here the gaps are 4.8839 − 2.3371 = 2.547 eV and 5.1203 − 1.4579 = 3.662 eV, so the hybrid's change is +1.116 eV. HSE06's gaps on the two meshes differ by |3.6586 − 3.6624| = 0.0038 eV.

Spin–orbit coupling was left out, since no p, d or f shell of arsenic or a heavier element makes up 5% of either band edge.

#### Which transitions are allowed

A transition's oscillator strength along an axis is f = ΔE |r|² / (ħ²/2m), with r the dipole between its two states, read from VASP's file WAVEDER. It is added up over degenerate levels, for one spin. ħ²/2m is 3.810 eV Å². Here and below, physical constants are CODATA's. V1 is the highest filled band and C1 the lowest empty one. Here a transition counts as allowed if f reaches 0.05 along some axis, as forbidden if it stays under 0.001, and as weak in between. These are the lowest at the points of the further run, among those from at most the 11 highest filled bands to at most the 7 lowest empty ones, with r²SCAN+rVV10's own energies.

At Γ:

| ΔE (eV) | From | To | r² along x, y, z (Å²) | f along x | f along y | f along z | Kind |
| --- | --- | --- | --- | --- | --- | --- | --- |
| 2.552 | V1 (O p 98%) | C1 (Pb s 39%, O p 36% and O s 15%) | 0.0027, 0.0000, 0.0002 | 0.0018 | 0.0000 | 0.0001 | weak |
| 2.595 | V2 (O p 98%) | C1 (Pb s 39%, O p 36% and O s 15%) | 0.0000, 0.0000, 0.0000 | 0.0000 | 0.0000 | 0.0000 | forbidden |
| 2.662 | V3 (O p 97%) | C1 (Pb s 39%, O p 36% and O s 15%) | 0.0110, 0.0000, 0.8031 | 0.0077 | 0.0000 | 0.5611 | allowed |
| 2.675 | V4 (O p 96%) | C1 (Pb s 39%, O p 36% and O s 15%) | 0.0000, 0.0000, 0.0000 | 0.0000 | 0.0000 | 0.0000 | forbidden |
| 2.825 | V5 (O p 96%) | C1 (Pb s 39%, O p 36% and O s 15%) | 0.0325, 0.0000, 0.0062 | 0.0241 | 0.0000 | 0.0046 | weak |
| 2.953 | V6 (O p 96%) | C1 (Pb s 39%, O p 36% and O s 15%) | 0.0000, 0.0000, 0.0000 | 0.0000 | 0.0000 | 0.0000 | forbidden |
| 3.081 | V7 (O p 95%) | C1 (Pb s 39%, O p 36% and O s 15%) | 0.0000, 0.0000, 0.0000 | 0.0000 | 0.0000 | 0.0000 | forbidden |
| 3.174 | V8 (O p 96%) | C1 (Pb s 39%, O p 36% and O s 15%) | 0.0000, 0.0024, 0.0000 | 0.0000 | 0.0020 | 0.0000 | weak |
| 3.250 | V9 (O p 95%) | C1 (Pb s 39%, O p 36% and O s 15%) | 0.0197, 0.0000, 0.0477 | 0.0168 | 0.0000 | 0.0407 | weak |
| 3.300 | V10 (O p 94%) | C1 (Pb s 39%, O p 36% and O s 15%) | 0.0000, 0.0000, 0.0000 | 0.0000 | 0.0000 | 0.0000 | forbidden |
| 3.317 | V11 (O p 95%) | C1 (Pb s 39%, O p 36% and O s 15%) | 0.0000, 0.0054, 0.0000 | 0.0000 | 0.0047 | 0.0000 | weak |
| 3.794 | V1 (O p 98%) | C2 (O p 46% and Pb s 46%) | 0.0000, 0.0000, 0.0000 | 0.0000 | 0.0000 | 0.0000 | forbidden |

At (0, 0.333, 0):

| ΔE (eV) | From | To | r² along x, y, z (Å²) | f along x | f along y | f along z | Kind |
| --- | --- | --- | --- | --- | --- | --- | --- |
| 2.732 | V1 (O p 98%) | C1 (Pb s 41%, O p 40% and O s 12%) | 0.0018, 0.0000, 0.0135 | 0.0013 | 0.0000 | 0.0097 | weak |
| 2.800 | V2 (O p 98%) | C1 (Pb s 41%, O p 40% and O s 12%) | 0.0018, 0.0000, 0.2069 | 0.0013 | 0.0000 | 0.1520 | allowed |
| 2.815 | V3 (O p 98%) | C1 (Pb s 41%, O p 40% and O s 12%) | 0.0000, 0.0012, 0.0000 | 0.0000 | 0.0009 | 0.0000 | forbidden |
| 2.887 | V4 (O p 97%) | C1 (Pb s 41%, O p 40% and O s 12%) | 0.0000, 0.0439, 0.0000 | 0.0000 | 0.0333 | 0.0000 | weak |
| 3.022 | V5 (O p 96%) | C1 (Pb s 41%, O p 40% and O s 12%) | 0.0180, 0.0000, 0.0153 | 0.0143 | 0.0000 | 0.0121 | weak |
| 3.196 | V6 (O p 95%) | C1 (Pb s 41%, O p 40% and O s 12%) | 0.0006, 0.0000, 0.0009 | 0.0005 | 0.0000 | 0.0008 | forbidden |
| 3.331 | V7 (O p 95%) | C1 (Pb s 41%, O p 40% and O s 12%) | 0.0039, 0.0000, 0.0304 | 0.0034 | 0.0000 | 0.0265 | weak |
| 3.396 | V8 (O p 96%) | C1 (Pb s 41%, O p 40% and O s 12%) | 0.0000, 0.0905, 0.0000 | 0.0000 | 0.0807 | 0.0000 | allowed |
| 3.432 | V9 (O p 95%) | C1 (Pb s 41%, O p 40% and O s 12%) | 0.3060, 0.0000, 0.0001 | 0.2757 | 0.0000 | 0.0001 | allowed |
| 3.460 | V10 (O p 95%) | C1 (Pb s 41%, O p 40% and O s 12%) | 0.0000, 0.0201, 0.0000 | 0.0000 | 0.0183 | 0.0000 | weak |
| 3.498 | V11 (O p 93%) | C1 (Pb s 41%, O p 40% and O s 12%) | 0.0000, 0.0246, 0.0000 | 0.0000 | 0.0226 | 0.0000 | weak |
| 3.748 | V1 (O p 98%) | C2 (O p 46% and Pb s 45%) | 0.0000, 0.0000, 0.0042 | 0.0000 | 0.0000 | 0.0042 | weak |

The lowest transition, at Γ, goes from O p 98% to Pb s 39%, O p 36% and O s 15%. It is weak, with f = 0.002 along x. The lowest allowed one at the points listed lies 0.110 eV higher, at Γ.

#### The spectrum

These are rows of VASP's imaginary part, every 0.1 eV and then every 0.5, on the 5×3×3 mesh, from just under the gap, before any shift.

```
  frequency dependent IMAGINARY DIELECTRIC FUNCTION (independent particle, no local field effects) density-density
     E(ev)      X         Y         Z        XY        YZ        ZX
    2.300000    0.000000    0.000000    0.000000    0.000000    0.000000    0.000000
    2.400000    0.000000    0.000000    0.000000    0.000000    0.000000    0.000000
    2.500000    0.000000    0.000000    0.000000    0.000000    0.000000    0.000000
    2.600000    0.000256    0.000003    0.000235    0.000000    0.000000   -0.000099
    2.700000    0.004356    0.001525    0.027690    0.000000    0.000000   -0.002223
    2.800000    0.025057    0.011055    0.250874    0.000000    0.000000   -0.027114
    2.900000    0.093358    0.058967    0.779269    0.000000    0.000000   -0.115133
    3.000000    0.143494    0.131555    0.886335    0.000000    0.000000   -0.189655
    3.100000    0.146099    0.143098    0.611305    0.000000    0.000000   -0.157870
    3.200000    0.126270    0.136056    0.274497    0.000000    0.000000   -0.064551
    3.300000    0.174605    0.209702    0.267102    0.000000    0.000000   -0.053507
    3.400000    0.406406    0.383730    0.309302    0.000000    0.000000   -0.067727
    3.500000    1.592688    0.472446    0.801813    0.000000    0.000000    0.017533
    3.600000    1.201624    0.734113    0.868351    0.000000    0.000000   -0.242627
    3.700000    1.885117    0.987143    1.221579    0.000000    0.000000   -0.338417
    3.800000    1.352445    1.452456    1.137342    0.000000    0.000000   -0.508790
    3.900000    1.248140    0.871610    1.483572    0.000000    0.000000   -0.380618
    4.000000    1.404521    0.625606    1.028390    0.000000    0.000000   -0.305559
    4.100000    1.157455    0.666679    0.821690    0.000000    0.000000   -0.297146
    4.200000    1.632513    0.835697    0.855318    0.000000    0.000000   -0.372547
    4.300000    1.431320    0.946040    1.020331    0.000000    0.000000   -0.102421
    4.400000    1.353212    1.012298    0.557787    0.000000    0.000000   -0.016653
    4.500000    1.315278    1.047847    0.822280    0.000000    0.000000    0.073261
    4.600000    0.829202    1.119940    0.850528    0.000000    0.000000   -0.049122
    4.700000    1.272312    1.253402    0.958683    0.000000    0.000000   -0.036529
    4.800000    1.381990    1.312617    0.853781    0.000000    0.000000    0.005384
    4.900000    1.257093    1.112913    0.884639    0.000000    0.000000    0.003470
    5.000000    1.519422    1.103186    1.075692    0.000000    0.000000    0.102538
    5.100000    1.240979    0.881596    1.329089    0.000000    0.000000    0.211356
    5.200000    0.758539    0.972139    1.339044    0.000000    0.000000    0.174467
    5.300000    0.963439    0.695938    1.501189    0.000000    0.000000    0.215004
    5.400000    1.263319    0.790712    1.447404    0.000000    0.000000    0.098137
    5.500000    1.311004    0.560632    1.391817    0.000000    0.000000    0.122442
    5.600000    0.852792    0.486559    1.176500    0.000000    0.000000    0.009964
    5.700000    1.091395    0.513863    1.077602    0.000000    0.000000    0.281203
    5.800000    1.163377    0.762812    0.659731    0.000000    0.000000    0.205931
    5.900000    1.154175    0.620047    1.149449    0.000000    0.000000    0.335990
    6.000000    1.124420    0.962564    0.941222    0.000000    0.000000   -0.001561
    6.100000    1.238233    0.861117    0.910486    0.000000    0.000000   -0.054331
    6.200000    1.199689    1.315845    1.462242    0.000000    0.000000    0.301223
    6.300000    1.271679    1.149545    0.898146    0.000000    0.000000    0.377223
    6.400000    1.190106    1.068696    0.757054    0.000000    0.000000    0.342457
    6.500000    1.608950    0.683604    0.715393    0.000000    0.000000    0.429577
    6.600000    1.420104    1.201973    0.789815    0.000000    0.000000    0.129238
    6.700000    0.923159    1.354926    0.664822    0.000000    0.000000   -0.058415
    6.800000    0.861946    0.939919    0.551107    0.000000    0.000000    0.001504
    6.900000    1.317838    2.323320    0.607014    0.000000    0.000000   -0.040765
    7.000000    0.988028    2.054783    0.531443    0.000000    0.000000    0.000686
    7.100000    1.197591    1.967234    0.662005    0.000000    0.000000    0.001121
    7.200000    1.485914    1.201644    0.615145    0.000000    0.000000   -0.350839
    7.300000    1.776164    0.979206    0.665177    0.000000    0.000000   -0.191426
    7.400000    1.720152    0.829106    0.675372    0.000000    0.000000   -0.208526
    7.500000    1.000038    0.733565    0.655906    0.000000    0.000000   -0.021255
    7.600000    0.706832    0.634089    0.638046    0.000000    0.000000   -0.141132
    7.700000    0.953937    0.639665    0.653667    0.000000    0.000000   -0.146536
    7.800000    0.922353    0.511392    0.975212    0.000000    0.000000   -0.212382
    7.900000    0.962405    0.458718    1.212601    0.000000    0.000000   -0.307531
    8.000000    1.090665    0.518638    1.150121    0.000000    0.000000   -0.377285
    8.100000    1.275409    0.570405    1.114103    0.000000    0.000000   -0.264695
    8.200000    1.371484    0.599121    1.562416    0.000000    0.000000   -0.425855
    8.300000    1.356658    0.791833    1.367500    0.000000    0.000000   -0.267293
    8.400000    1.383158    0.950596    1.594743    0.000000    0.000000   -0.189117
    8.500000    1.492965    1.240118    1.709158    0.000000    0.000000   -0.304779
    8.600000    1.763507    1.295046    3.122506    0.000000    0.000000   -0.813323
    8.700000    1.553643    1.309350    2.692499    0.000000    0.000000   -0.668386
    8.800000    1.542869    1.449234    2.003482    0.000000    0.000000   -0.288175
    8.900000    1.731431    1.492686    1.611963    0.000000    0.000000   -0.331921
    9.000000    2.306467    1.910923    1.928725    0.000000    0.000000   -0.128663
    9.100000    2.696931    2.115517    2.045143    0.000000    0.000000   -0.029497
    9.200000    2.693484    2.290124    2.579103    0.000000    0.000000    0.485663
    9.300000    2.803534    2.453351    2.687290    0.000000    0.000000    0.223169
    9.400000    3.275808    2.439440    2.561938    0.000000    0.000000    0.550691
    9.500000    3.020497    2.518568    2.359187    0.000000    0.000000    0.527341
    9.600000    2.687887    2.433313    2.646798    0.000000    0.000000    0.174788
    9.700000    2.650535    2.202803    2.662501    0.000000    0.000000    0.241233
    9.800000    2.903051    2.699073    2.809890    0.000000    0.000000    0.112172
    9.900000    3.351449    2.468563    2.839638    0.000000    0.000000    0.235095
   10.000000    2.907589    2.716357    2.774182    0.000000    0.000000    0.241076
   10.100000    3.587226    2.857890    3.136595    0.000000    0.000000    0.500379
   10.200000    3.215207    2.497337    2.213745    0.000000    0.000000   -0.078925
   10.300000    2.801769    2.803948    2.494239    0.000000    0.000000   -0.046627
   10.400000    2.627172    2.932563    2.506127    0.000000    0.000000    0.061182
   10.500000    3.023264    3.225565    2.667317    0.000000    0.000000    0.107207
   10.600000    2.645873    3.205343    3.089468    0.000000    0.000000    0.053473
   10.700000    2.476150    3.035958    2.581068    0.000000    0.000000   -0.058255
   10.800000    2.365458    2.845185    2.339629    0.000000    0.000000    0.034658
   10.900000    2.577609    2.380369    2.130140    0.000000    0.000000   -0.150528
   11.000000    2.610518    2.594265    2.627092    0.000000    0.000000    0.076458
   11.100000    2.231964    2.815806    2.270693    0.000000    0.000000   -0.075363
   11.200000    2.566310    2.807436    2.257326    0.000000    0.000000    0.076049
   11.300000    2.509589    2.727163    2.225421    0.000000    0.000000   -0.028937
   11.400000    2.979366    3.264912    2.862378    0.000000    0.000000    0.153894
   11.500000    2.596433    2.716351    2.526021    0.000000    0.000000   -0.115193
   11.600000    2.296018    2.980405    2.274449    0.000000    0.000000   -0.229043
   11.700000    2.867176    3.226651    2.541976    0.000000    0.000000   -0.160221
   11.800000    2.371382    3.404073    2.503862    0.000000    0.000000    0.007002
   11.900000    2.290296    3.564278    2.193882    0.000000    0.000000   -0.039700
   12.000000    2.560179    3.564863    2.627174    0.000000    0.000000    0.117629
   12.100000    2.417583    3.415455    2.190191    0.000000    0.000000   -0.009315
   12.200000    2.372905    3.119354    2.386086    0.000000    0.000000    0.028964
   12.300000    2.240336    3.062001    2.434634    0.000000    0.000000   -0.030677
   12.400000    2.488257    3.121030    2.577904    0.000000    0.000000   -0.042511
   12.500000    2.459277    2.824068    2.746735    0.000000    0.000000    0.004437
   13.000000    2.720665    2.941457    3.311607    0.000000    0.000000   -0.109310
   13.500000    2.614265    3.139051    2.918979    0.000000    0.000000   -0.399530
   14.000000    2.379645    2.531740    2.706908    0.000000    0.000000   -0.118589
   14.500000    2.215850    1.879272    2.681044    0.000000    0.000000    0.040207
   15.000000    1.991213    1.918918    2.792651    0.000000    0.000000    0.027156
   15.500000    1.797560    1.845748    2.454432    0.000000    0.000000    0.025200
   16.000000    1.769211    2.023661    2.602650    0.000000    0.000000   -0.023077
   16.500000    2.013608    1.617501    2.074999    0.000000    0.000000    0.042587
   17.000000    2.338329    2.088033    2.100616    0.000000    0.000000   -0.001906
   17.500000    2.408642    1.941665    2.050197    0.000000    0.000000    0.089318
   18.000000    2.236580    1.582293    1.835116    0.000000    0.000000    0.083053
   18.500000    2.388495    1.664918    1.886940    0.000000    0.000000    0.010237
   19.000000    1.636303    1.657875    1.665789    0.000000    0.000000   -0.081304
   19.500000    1.808254    1.439478    1.514827    0.000000    0.000000   -0.060046
   20.000000    1.406868    1.573792    1.295418    0.000000    0.000000    0.024091
   20.500000    1.341014    1.302075    1.383795    0.000000    0.000000   -0.001711
   21.000000    1.072734    1.306790    1.223223    0.000000    0.000000   -0.002267
   21.500000    0.945738    1.216119    1.002659    0.000000    0.000000   -0.014890
   22.000000    0.750893    1.105121    0.829251    0.000000    0.000000   -0.039457
   22.500000    0.707493    0.924849    0.819492    0.000000    0.000000   -0.018702
   23.000000    0.706531    0.876402    0.795805    0.000000    0.000000   -0.006458
   23.500000    0.698059    0.958774    0.772602    0.000000    0.000000    0.027203
```

Every transition under 30 eV was moved up by the 1.120 eV that brings the gap to HSE06's, with its dipole kept, and ε₁ was found again. That takes the mean static permittivity from 3.14 to 2.91, with principal values from 2.83 to 3.00.

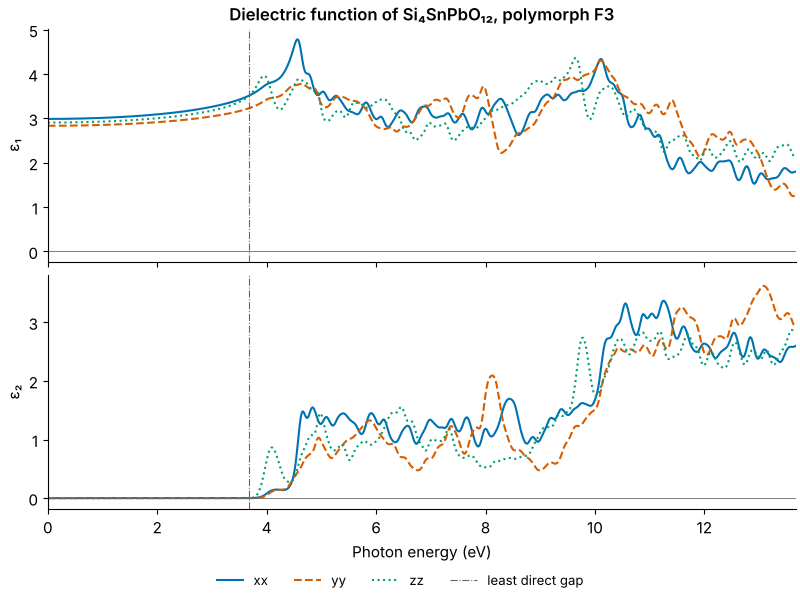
Ordering F3-1 (P2/c). The real (top) and imaginary (bottom) diagonal parts of the dielectric tensor from independent transitions in r²SCAN+rVV10, moved up by 1.12 eV to HSE06's gap, smoothed by 0.05 eV.

The table gives the tensor that results, in the axes above, each value as a mean over 0.02 eV. The complex index is n + ik = √ε, the absorption coefficient is α = 4πk/λ, and the reflectance face on is |(√ε − 1)/(√ε + 1)|². In the table n, k and α are those of the mean of the tensor's diagonal, and R is the mean over its three principal polarisations.

| Energy (eV) | ε₁ xx | ε₁ yy | ε₁ zz | ε₁ xz | ε₂ xx | ε₂ yy | ε₂ zz | ε₂ xz | n | k | α (1/µm) | R (%) |
| --- | --- | --- | --- | --- | --- | --- | --- | --- | --- | --- | --- | --- |
| 0.0 | 2.99 | 2.83 | 2.91 | -0.03 | 0.00 | 0.00 | 0.00 | 0.00 | 1.706 | 0.000 | 0.00 | 6.8 |
| 0.5 | 2.99 | 2.84 | 2.91 | -0.03 | 0.00 | 0.00 | 0.00 | 0.00 | 1.707 | 0.000 | 0.00 | 6.8 |
| 1.0 | 3.01 | 2.85 | 2.93 | -0.04 | 0.00 | 0.00 | 0.00 | 0.00 | 1.712 | 0.000 | 0.00 | 6.9 |
| 1.5 | 3.04 | 2.88 | 2.96 | -0.04 | 0.00 | 0.00 | 0.00 | 0.00 | 1.720 | 0.000 | 0.00 | 7.0 |
| 2.0 | 3.09 | 2.91 | 3.00 | -0.04 | 0.00 | 0.00 | 0.00 | 0.00 | 1.733 | 0.000 | 0.00 | 7.2 |
| 2.5 | 3.16 | 2.97 | 3.07 | -0.05 | 0.00 | 0.00 | 0.00 | 0.00 | 1.751 | 0.000 | 0.00 | 7.5 |
| 2.7 | 3.20 | 3.00 | 3.11 | -0.05 | 0.00 | 0.00 | 0.00 | 0.00 | 1.761 | 0.000 | 0.00 | 7.6 |
| 2.8 | 3.22 | 3.01 | 3.13 | -0.05 | 0.00 | 0.00 | 0.00 | 0.00 | 1.766 | 0.000 | 0.00 | 7.7 |
| 2.9 | 3.24 | 3.03 | 3.15 | -0.06 | 0.00 | 0.00 | 0.00 | 0.00 | 1.772 | 0.000 | 0.00 | 7.8 |
| 3.0 | 3.26 | 3.05 | 3.18 | -0.06 | 0.00 | 0.00 | 0.00 | 0.00 | 1.778 | 0.000 | 0.00 | 7.8 |
| 3.1 | 3.29 | 3.06 | 3.20 | -0.06 | 0.00 | 0.00 | 0.00 | 0.00 | 1.785 | 0.000 | 0.00 | 7.9 |
| 3.2 | 3.32 | 3.09 | 3.24 | -0.07 | 0.00 | 0.00 | 0.00 | 0.00 | 1.793 | 0.000 | 0.00 | 8.1 |
| 3.3 | 3.35 | 3.11 | 3.27 | -0.07 | 0.00 | 0.00 | 0.00 | 0.00 | 1.801 | 0.000 | 0.00 | 8.2 |
| 3.4 | 3.38 | 3.14 | 3.32 | -0.08 | 0.00 | 0.00 | 0.00 | 0.00 | 1.811 | 0.000 | 0.00 | 8.3 |
| 3.5 | 3.42 | 3.16 | 3.37 | -0.08 | 0.00 | 0.00 | 0.00 | 0.00 | 1.822 | 0.000 | 0.00 | 8.5 |
| 3.6 | 3.47 | 3.20 | 3.43 | -0.09 | 0.00 | 0.00 | 0.00 | 0.00 | 1.835 | 0.000 | 0.00 | 8.7 |
| 3.7 | 3.52 | 3.24 | 3.53 | -0.11 | 0.00 | 0.00 | 0.00 | 0.00 | 1.852 | 0.000 | 0.00 | 8.9 |
| 3.8 | 3.59 | 3.29 | 3.68 | -0.13 | 0.00 | 0.00 | 0.01 | 0.00 | 1.876 | 0.002 | 0.06 | 9.3 |
| 3.9 | 3.68 | 3.35 | 3.93 | -0.17 | 0.02 | 0.01 | 0.18 | -0.02 | 1.912 | 0.018 | 0.72 | 9.8 |
| 4.0 | 3.78 | 3.43 | 3.99 | -0.22 | 0.07 | 0.04 | 0.66 | -0.09 | 1.933 | 0.067 | 2.72 | 10.2 |
| 4.1 | 3.81 | 3.47 | 3.50 | -0.13 | 0.14 | 0.13 | 0.92 | -0.19 | 1.898 | 0.104 | 4.33 | 9.9 |
| 4.2 | 3.87 | 3.48 | 3.17 | -0.05 | 0.15 | 0.14 | 0.70 | -0.17 | 1.874 | 0.089 | 3.77 | 9.4 |
| 4.3 | 3.99 | 3.54 | 3.21 | -0.01 | 0.13 | 0.14 | 0.34 | -0.09 | 1.893 | 0.053 | 2.32 | 9.5 |
| 4.4 | 4.22 | 3.67 | 3.47 | -0.07 | 0.16 | 0.19 | 0.27 | -0.05 | 1.947 | 0.053 | 2.37 | 10.3 |
| 4.5 | 4.59 | 3.74 | 3.71 | -0.11 | 0.34 | 0.37 | 0.29 | -0.07 | 2.005 | 0.084 | 3.81 | 11.2 |
| 4.6 | 4.97 | 3.75 | 3.98 | -0.13 | 1.28 | 0.48 | 0.67 | -0.05 | 2.067 | 0.197 | 9.16 | 12.4 |
| 4.7 | 3.86 | 3.73 | 3.86 | -0.22 | 1.29 | 0.69 | 0.79 | -0.24 | 1.967 | 0.234 | 11.15 | 11.2 |
| 4.8 | 4.20 | 3.73 | 3.70 | -0.22 | 1.52 | 0.85 | 1.09 | -0.31 | 1.990 | 0.289 | 14.08 | 11.8 |
| 4.9 | 3.49 | 3.98 | 3.68 | -0.06 | 1.36 | 0.93 | 0.84 | -0.44 | 1.947 | 0.267 | 13.26 | 11.2 |
| 5.0 | 3.63 | 3.28 | 2.93 | 0.11 | 1.04 | 0.86 | 1.45 | -0.31 | 1.836 | 0.304 | 15.42 | 9.9 |
| 5.1 | 3.39 | 3.13 | 2.93 | 0.13 | 1.48 | 0.68 | 1.12 | -0.36 | 1.800 | 0.303 | 15.67 | 9.4 |
| 5.2 | 3.41 | 3.39 | 3.08 | 0.15 | 1.17 | 0.62 | 0.77 | -0.29 | 1.831 | 0.233 | 12.29 | 9.3 |
| 5.3 | 3.54 | 3.42 | 3.17 | 0.22 | 1.39 | 0.78 | 0.80 | -0.24 | 1.857 | 0.266 | 14.30 | 9.8 |
| 5.4 | 3.32 | 3.49 | 3.07 | 0.36 | 1.64 | 0.93 | 1.07 | -0.19 | 1.844 | 0.328 | 17.97 | 10.1 |
| 5.5 | 3.15 | 3.39 | 3.12 | 0.30 | 1.31 | 0.99 | 0.55 | -0.03 | 1.814 | 0.263 | 14.65 | 9.2 |
| 5.6 | 3.15 | 3.38 | 3.40 | 0.27 | 1.34 | 1.05 | 0.92 | -0.01 | 1.844 | 0.299 | 16.98 | 9.8 |
| 5.7 | 3.03 | 3.33 | 3.33 | 0.14 | 1.15 | 1.18 | 0.86 | -0.13 | 1.821 | 0.293 | 16.92 | 9.5 |
| 5.8 | 3.43 | 3.24 | 3.21 | 0.20 | 1.21 | 1.26 | 1.02 | -0.03 | 1.842 | 0.316 | 18.59 | 9.9 |
| 5.9 | 3.09 | 2.99 | 3.24 | 0.29 | 1.47 | 1.41 | 0.96 | -0.08 | 1.799 | 0.356 | 21.26 | 9.7 |
| 6.0 | 2.90 | 2.77 | 3.36 | 0.24 | 1.34 | 1.16 | 1.25 | 0.07 | 1.771 | 0.353 | 21.49 | 9.2 |
| 6.1 | 3.24 | 2.79 | 3.43 | 0.28 | 1.27 | 1.09 | 1.20 | 0.01 | 1.806 | 0.329 | 20.31 | 9.5 |
| 6.2 | 2.82 | 2.72 | 3.40 | 0.34 | 1.09 | 0.93 | 1.32 | 0.20 | 1.755 | 0.317 | 19.95 | 8.7 |
| 6.3 | 2.88 | 2.82 | 3.01 | 0.14 | 1.14 | 0.99 | 1.44 | 0.25 | 1.738 | 0.342 | 21.85 | 8.7 |
| 6.4 | 3.22 | 2.69 | 3.13 | 0.08 | 0.87 | 0.67 | 1.38 | 0.24 | 1.757 | 0.277 | 17.95 | 8.5 |
| 6.5 | 3.15 | 2.89 | 2.58 | -0.02 | 1.19 | 0.78 | 1.63 | 0.14 | 1.731 | 0.347 | 22.87 | 8.8 |
| 6.6 | 2.99 | 2.80 | 2.83 | 0.04 | 1.37 | 0.56 | 1.27 | 0.11 | 1.723 | 0.310 | 20.72 | 8.4 |
| 6.7 | 2.93 | 2.97 | 2.50 | 0.05 | 0.86 | 0.51 | 1.35 | 0.02 | 1.695 | 0.267 | 18.13 | 7.8 |
| 6.8 | 3.33 | 3.18 | 2.78 | 0.28 | 1.01 | 0.46 | 0.90 | 0.18 | 1.774 | 0.223 | 15.35 | 8.4 |
| 6.9 | 3.33 | 3.37 | 2.75 | 0.05 | 1.13 | 0.80 | 0.67 | 0.25 | 1.791 | 0.243 | 16.97 | 8.7 |
| 7.0 | 2.86 | 3.28 | 2.88 | -0.07 | 1.27 | 0.64 | 1.14 | 0.37 | 1.758 | 0.288 | 20.47 | 8.8 |
| 7.1 | 2.96 | 3.49 | 2.81 | -0.28 | 1.46 | 0.85 | 1.10 | 0.25 | 1.786 | 0.319 | 22.94 | 9.4 |
| 7.2 | 3.08 | 3.36 | 2.82 | 0.00 | 1.40 | 0.96 | 1.06 | -0.10 | 1.786 | 0.318 | 23.21 | 9.2 |
| 7.3 | 3.17 | 3.56 | 3.03 | 0.13 | 1.18 | 1.05 | 1.20 | 0.30 | 1.830 | 0.312 | 23.12 | 9.7 |
| 7.4 | 2.81 | 3.08 | 2.42 | -0.11 | 1.38 | 1.25 | 1.04 | 0.45 | 1.703 | 0.359 | 26.96 | 8.5 |
| 7.5 | 3.03 | 3.04 | 2.63 | -0.16 | 1.09 | 1.06 | 0.72 | 0.31 | 1.726 | 0.278 | 21.12 | 8.1 |
| 7.6 | 3.30 | 3.20 | 2.77 | -0.18 | 1.31 | 0.64 | 0.66 | 0.34 | 1.775 | 0.245 | 18.87 | 8.6 |
| 7.7 | 2.82 | 3.66 | 2.87 | -0.47 | 1.42 | 0.86 | 0.70 | 0.24 | 1.788 | 0.278 | 21.67 | 9.1 |
| 7.8 | 2.82 | 3.63 | 2.78 | -0.33 | 1.02 | 1.20 | 0.73 | -0.01 | 1.776 | 0.277 | 21.92 | 8.7 |
| 7.9 | 3.22 | 3.41 | 2.89 | -0.25 | 0.77 | 0.90 | 0.53 | 0.01 | 1.793 | 0.204 | 16.35 | 8.5 |
| 8.0 | 3.11 | 3.88 | 3.07 | -0.25 | 1.31 | 1.74 | 0.57 | -0.05 | 1.860 | 0.325 | 26.32 | 10.2 |
| 8.1 | 3.19 | 3.06 | 3.17 | -0.18 | 0.98 | 2.23 | 0.51 | -0.03 | 1.805 | 0.343 | 28.20 | 10.0 |
| 8.2 | 3.38 | 2.43 | 3.17 | -0.35 | 1.16 | 2.08 | 0.68 | 0.04 | 1.769 | 0.369 | 30.68 | 9.9 |
| 8.3 | 3.55 | 2.26 | 3.30 | -0.49 | 1.71 | 1.43 | 0.76 | -0.51 | 1.780 | 0.365 | 30.74 | 9.6 |
| 8.4 | 3.23 | 2.31 | 3.31 | -0.06 | 1.69 | 1.08 | 0.65 | -0.23 | 1.749 | 0.326 | 27.78 | 8.9 |
| 8.5 | 2.95 | 2.53 | 3.34 | -0.13 | 1.69 | 0.80 | 0.69 | -0.21 | 1.741 | 0.305 | 26.28 | 8.6 |
| 8.6 | 2.53 | 2.67 | 3.45 | -0.02 | 1.27 | 0.87 | 0.66 | -0.09 | 1.720 | 0.272 | 23.67 | 8.1 |
| 8.7 | 2.71 | 2.67 | 3.47 | -0.23 | 1.23 | 0.77 | 0.72 | -0.15 | 1.737 | 0.261 | 23.00 | 8.1 |
| 8.8 | 3.14 | 2.77 | 3.64 | -0.20 | 0.90 | 0.69 | 0.67 | -0.15 | 1.797 | 0.209 | 18.65 | 8.6 |
| 8.9 | 3.03 | 2.86 | 3.80 | -0.16 | 0.99 | 0.58 | 0.94 | -0.26 | 1.813 | 0.232 | 20.91 | 8.9 |
| 9.0 | 3.41 | 3.13 | 3.89 | -0.15 | 0.95 | 0.49 | 1.15 | -0.31 | 1.879 | 0.229 | 20.92 | 9.9 |
| 9.1 | 3.48 | 3.33 | 3.74 | -0.11 | 1.02 | 0.50 | 1.17 | -0.40 | 1.890 | 0.237 | 21.87 | 10.2 |
| 9.2 | 3.39 | 3.38 | 3.75 | -0.04 | 1.45 | 0.66 | 1.15 | -0.30 | 1.894 | 0.287 | 26.77 | 10.5 |
| 9.3 | 3.60 | 3.61 | 4.05 | -0.14 | 1.22 | 0.56 | 1.40 | -0.31 | 1.956 | 0.271 | 25.55 | 11.3 |
| 9.4 | 3.34 | 3.91 | 3.91 | 0.08 | 1.65 | 0.70 | 1.30 | -0.28 | 1.954 | 0.311 | 29.62 | 11.6 |
| 9.5 | 3.43 | 3.87 | 4.03 | 0.02 | 1.38 | 0.89 | 1.56 | -0.20 | 1.970 | 0.324 | 31.17 | 11.8 |
| 9.6 | 3.58 | 3.97 | 4.40 | -0.22 | 1.52 | 1.21 | 1.67 | -0.29 | 2.028 | 0.361 | 35.16 | 12.8 |
| 9.7 | 3.77 | 3.83 | 4.70 | -0.21 | 1.41 | 1.19 | 2.27 | -0.48 | 2.063 | 0.393 | 38.66 | 13.4 |
| 9.8 | 3.59 | 3.97 | 3.43 | 0.31 | 1.59 | 1.40 | 2.82 | -0.74 | 1.976 | 0.490 | 48.69 | 13.7 |
| 9.9 | 3.67 | 4.00 | 2.81 | 0.60 | 1.57 | 1.44 | 2.15 | -0.35 | 1.921 | 0.447 | 44.89 | 12.6 |
| 10.0 | 4.07 | 4.02 | 3.21 | 0.44 | 1.66 | 1.50 | 1.63 | -0.32 | 1.982 | 0.403 | 40.83 | 12.6 |
| 10.1 | 4.51 | 4.41 | 3.66 | 0.61 | 1.97 | 1.78 | 1.78 | -0.14 | 2.094 | 0.439 | 44.97 | 14.3 |
| 10.2 | 3.87 | 4.10 | 3.58 | 0.87 | 2.68 | 2.14 | 1.97 | -0.13 | 2.039 | 0.555 | 57.40 | 14.7 |
| 10.3 | 3.78 | 3.79 | 3.77 | 0.76 | 2.61 | 2.40 | 2.48 | 0.35 | 2.039 | 0.612 | 63.89 | 15.1 |
| 10.4 | 3.54 | 3.74 | 3.48 | 0.26 | 3.22 | 2.88 | 2.71 | 0.45 | 2.028 | 0.725 | 76.38 | 16.3 |
| 10.5 | 3.73 | 3.49 | 3.08 | 0.61 | 2.85 | 2.45 | 2.67 | 0.34 | 1.971 | 0.673 | 71.65 | 15.0 |
| 10.6 | 2.72 | 3.50 | 2.98 | -0.05 | 3.08 | 2.46 | 2.39 | 0.55 | 1.887 | 0.700 | 75.23 | 14.6 |
| 10.7 | 2.76 | 3.29 | 3.32 | -0.09 | 2.90 | 2.48 | 2.52 | 0.19 | 1.899 | 0.693 | 75.19 | 14.6 |
| 10.8 | 3.14 | 3.26 | 3.03 | 0.07 | 2.72 | 2.41 | 2.77 | 0.23 | 1.903 | 0.692 | 75.74 | 14.6 |
| 10.9 | 2.44 | 3.24 | 2.69 | -0.25 | 3.25 | 2.75 | 2.97 | 0.28 | 1.854 | 0.806 | 89.00 | 15.9 |
| 11.0 | 2.85 | 3.02 | 2.81 | 0.09 | 3.25 | 2.59 | 2.84 | 0.21 | 1.868 | 0.774 | 86.30 | 15.3 |
| 11.1 | 2.38 | 3.42 | 2.76 | -0.26 | 2.96 | 2.50 | 2.74 | 0.35 | 1.844 | 0.740 | 83.30 | 14.9 |
| 11.2 | 2.75 | 3.18 | 2.54 | -0.03 | 3.34 | 2.91 | 3.05 | 0.33 | 1.873 | 0.827 | 93.91 | 16.2 |
| 11.3 | 2.06 | 3.20 | 2.28 | -0.29 | 3.28 | 2.60 | 2.25 | -0.06 | 1.761 | 0.769 | 88.02 | 14.5 |
| 11.4 | 1.73 | 3.62 | 2.53 | -0.17 | 3.09 | 2.68 | 2.48 | -0.04 | 1.793 | 0.766 | 88.52 | 15.1 |
| 11.5 | 2.03 | 2.93 | 2.67 | 0.00 | 2.57 | 3.01 | 2.50 | 0.02 | 1.768 | 0.762 | 88.83 | 14.3 |
| 11.6 | 2.08 | 2.71 | 2.74 | -0.09 | 3.10 | 3.30 | 2.50 | 0.10 | 1.788 | 0.830 | 97.55 | 15.6 |
| 11.7 | 1.67 | 2.60 | 2.56 | -0.18 | 2.80 | 3.09 | 2.74 | 0.13 | 1.725 | 0.834 | 98.95 | 15.2 |
| 11.8 | 1.82 | 2.41 | 2.22 | -0.21 | 2.55 | 3.20 | 2.42 | 0.04 | 1.676 | 0.812 | 97.08 | 14.3 |
| 11.9 | 1.96 | 2.13 | 1.89 | -0.10 | 2.44 | 2.83 | 2.61 | -0.07 | 1.627 | 0.807 | 97.38 | 13.8 |
| 12.0 | 1.86 | 2.28 | 2.29 | 0.00 | 2.45 | 2.30 | 2.06 | -0.14 | 1.623 | 0.700 | 85.09 | 12.0 |
| 12.1 | 1.82 | 2.64 | 2.35 | 0.05 | 2.61 | 2.38 | 2.51 | -0.07 | 1.679 | 0.744 | 91.22 | 13.3 |
| 12.2 | 1.89 | 2.59 | 2.03 | -0.07 | 2.24 | 2.77 | 2.28 | -0.03 | 1.647 | 0.738 | 91.25 | 12.8 |
| 12.3 | 2.03 | 2.60 | 2.17 | 0.07 | 2.47 | 2.73 | 2.24 | 0.04 | 1.678 | 0.740 | 92.22 | 13.0 |
| 12.4 | 2.01 | 2.56 | 2.36 | -0.11 | 2.69 | 2.60 | 2.26 | 0.01 | 1.692 | 0.744 | 93.45 | 13.3 |
| 12.5 | 2.09 | 2.75 | 2.55 | 0.03 | 2.96 | 3.21 | 2.61 | -0.04 | 1.774 | 0.825 | 104.55 | 15.3 |
| 12.6 | 1.46 | 2.25 | 2.03 | -0.13 | 2.71 | 3.00 | 2.63 | -0.16 | 1.626 | 0.855 | 109.14 | 14.8 |
| 12.7 | 1.73 | 2.56 | 2.03 | -0.02 | 2.31 | 2.98 | 2.23 | -0.11 | 1.640 | 0.765 | 98.43 | 13.1 |
| 12.8 | 2.08 | 2.57 | 2.44 | 0.09 | 2.68 | 3.23 | 2.38 | -0.09 | 1.732 | 0.798 | 103.53 | 14.5 |
| 12.9 | 1.31 | 2.34 | 2.13 | 0.14 | 2.52 | 3.41 | 2.47 | 0.01 | 1.632 | 0.858 | 112.16 | 15.0 |
| 13.0 | 1.75 | 2.23 | 1.99 | -0.02 | 2.30 | 3.50 | 2.29 | 0.00 | 1.634 | 0.826 | 108.80 | 14.1 |
| 13.1 | 1.66 | 1.81 | 2.37 | 0.15 | 2.67 | 3.62 | 2.50 | 0.01 | 1.653 | 0.886 | 117.66 | 15.6 |
| 13.2 | 1.67 | 1.49 | 1.90 | -0.03 | 2.37 | 3.45 | 2.33 | -0.02 | 1.563 | 0.870 | 116.38 | 14.6 |
| 13.3 | 1.63 | 1.33 | 2.37 | 0.03 | 2.38 | 3.07 | 2.22 | 0.04 | 1.564 | 0.817 | 110.18 | 14.0 |
| 13.4 | 1.75 | 1.49 | 2.32 | -0.10 | 2.16 | 2.95 | 2.55 | 0.00 | 1.582 | 0.807 | 109.64 | 13.7 |
| 13.5 | 1.83 | 1.52 | 2.35 | -0.03 | 2.58 | 3.27 | 2.64 | -0.05 | 1.629 | 0.868 | 118.76 | 15.2 |
| 13.6 | 1.64 | 1.05 | 1.98 | -0.02 | 2.52 | 2.97 | 3.02 | -0.01 | 1.548 | 0.916 | 126.22 | 15.7 |
| 14.0 | 1.31 | 1.42 | 2.12 | -0.16 | 3.00 | 3.14 | 2.92 | -0.10 | 1.587 | 0.951 | 134.91 | 16.6 |
| 14.5 | 1.15 | 0.91 | 1.34 | -0.18 | 2.41 | 2.86 | 3.10 | -0.09 | 1.440 | 0.969 | 142.41 | 16.5 |
| 15.0 | 1.21 | 0.60 | 1.29 | 0.18 | 2.48 | 2.58 | 2.93 | 0.06 | 1.395 | 0.955 | 145.14 | 16.3 |
| 15.5 | 0.79 | 0.47 | 0.81 | 0.04 | 2.24 | 2.02 | 2.37 | 0.14 | 1.227 | 0.901 | 141.60 | 15.1 |
| 16.0 | 0.66 | 0.64 | 0.90 | 0.01 | 1.96 | 1.97 | 2.67 | -0.08 | 1.235 | 0.891 | 144.44 | 14.7 |
| 16.5 | 0.84 | 0.56 | 0.76 | -0.02 | 2.06 | 1.96 | 2.59 | 0.05 | 1.232 | 0.894 | 149.47 | 14.8 |
| 17.0 | 0.98 | 0.72 | 0.74 | -0.04 | 1.61 | 1.93 | 2.58 | -0.02 | 1.227 | 0.831 | 143.15 | 13.0 |
| 17.5 | 1.13 | 0.59 | 0.16 | 0.08 | 1.93 | 1.68 | 2.24 | 0.00 | 1.156 | 0.843 | 149.44 | 14.2 |
| 18.0 | 0.88 | 0.72 | 0.30 | -0.02 | 2.10 | 1.94 | 2.16 | 0.10 | 1.183 | 0.874 | 159.43 | 14.6 |
| 18.5 | 1.00 | 0.59 | 0.42 | 0.09 | 2.18 | 1.93 | 1.86 | 0.15 | 1.177 | 0.846 | 158.55 | 14.0 |
| 19.0 | 0.54 | 0.30 | 0.18 | 0.06 | 2.35 | 2.05 | 2.01 | -0.02 | 1.120 | 0.955 | 183.90 | 17.3 |
| 19.5 | 0.12 | 0.27 | 0.07 | -0.01 | 2.19 | 1.64 | 1.77 | -0.06 | 1.007 | 0.927 | 183.29 | 17.6 |
| 20.0 | -0.19 | 0.30 | -0.10 | -0.02 | 1.78 | 1.74 | 1.70 | 0.10 | 0.934 | 0.932 | 188.91 | 19.1 |
| 20.5 | -0.05 | 0.24 | -0.07 | 0.05 | 1.71 | 1.57 | 1.36 | -0.10 | 0.891 | 0.868 | 180.33 | 17.8 |
| 21.0 | -0.33 | 0.15 | -0.17 | -0.05 | 1.53 | 1.63 | 1.30 | 0.09 | 0.828 | 0.897 | 190.89 | 20.5 |
| 21.5 | -0.30 | 0.09 | 0.01 | -0.02 | 1.36 | 1.33 | 1.36 | 0.02 | 0.801 | 0.840 | 183.15 | 19.0 |
| 22.0 | -0.33 | 0.07 | -0.14 | -0.01 | 1.19 | 1.37 | 1.35 | -0.04 | 0.767 | 0.850 | 189.49 | 20.6 |
| 22.5 | -0.26 | 0.00 | -0.21 | -0.07 | 0.94 | 1.20 | 0.96 | -0.01 | 0.666 | 0.775 | 176.74 | 21.7 |
| 23.0 | -0.21 | -0.02 | -0.21 | -0.02 | 0.82 | 1.16 | 0.93 | -0.06 | 0.644 | 0.750 | 174.83 | 21.8 |
| 23.5 | -0.05 | 0.05 | -0.08 | 0.02 | 0.71 | 0.94 | 0.83 | -0.02 | 0.633 | 0.655 | 156.09 | 18.5 |
| 24.0 | 0.04 | 0.05 | 0.02 | 0.07 | 0.72 | 0.90 | 0.77 | -0.03 | 0.645 | 0.617 | 149.98 | 16.4 |
| 24.5 | 0.15 | 0.10 | 0.03 | 0.00 | 0.68 | 0.96 | 0.73 | 0.07 | 0.667 | 0.591 | 146.79 | 14.8 |
| 25.0 | 0.09 | -0.02 | -0.02 | -0.02 | 0.68 | 0.87 | 0.65 | 0.02 | 0.611 | 0.601 | 152.24 | 17.4 |

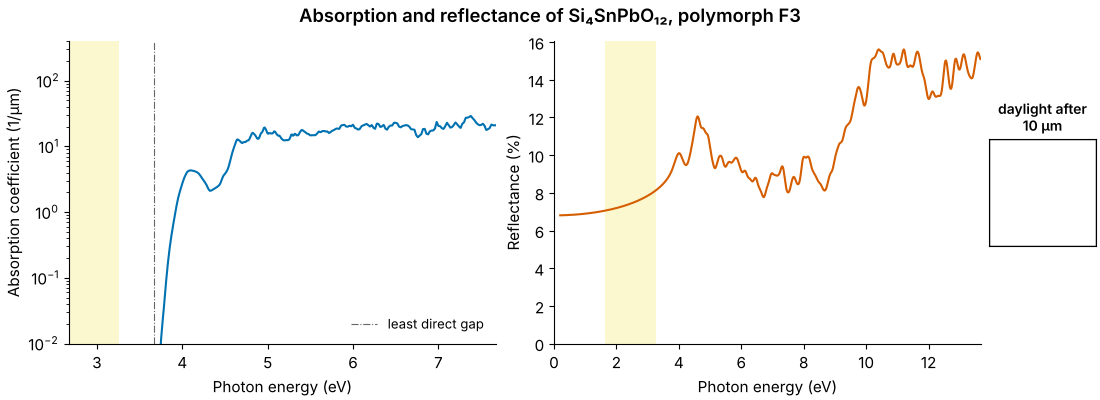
Ordering F3-1 (P2/c). The absorption coefficient of the mean permittivity (left), and the reflectance face on as a mean over polarisations, smoothed by 0.05 eV (middle), moved up by 1.12 eV to HSE06's gap. Yellow marks the visible range. The square is the colour of daylight after 10 µm of the crystal, with no loss to reflection.

Daylight that has passed 10 µm of the crystal has the CIELAB coordinates L* 100, a* 0, b* 0, which is colourless. With no shift it has L* 100, a* -22, b* 53, which is yellow-green. Daylight and the eye are the CIE's standards, D65 and the observer of 1931. Excitons, which are left out, absorb below the gap, and so could colour it.

These are the most prominent peaks of the mean ε₂ between bands below 14 eV, after smoothing by 0.1 eV. The shares are those of the transitions within 0.25 eV of each, by the shells on which they start and end.

| Energy (eV) | ε₂ | Largest shares |
| --- | --- | --- |
| 4.96 | 1.18 | O p → Pb s 41%, O p → O p 40% and O p → O s 8% |
| 5.92 | 1.19 | O p → O p 39% and O p → Pb s 38% |
| 7.34 | 1.14 | O p → O p 36%, O p → Sn s 19% and O p → Pb s 17% |
| 8.16 | 1.22 | O p → O p 35%, O p → Pb s 22% and O p → Sn s 13% |
| 11.64 | 2.87 | O p → O p 24%, O p → Pb p 14% and O p → O s 14% |

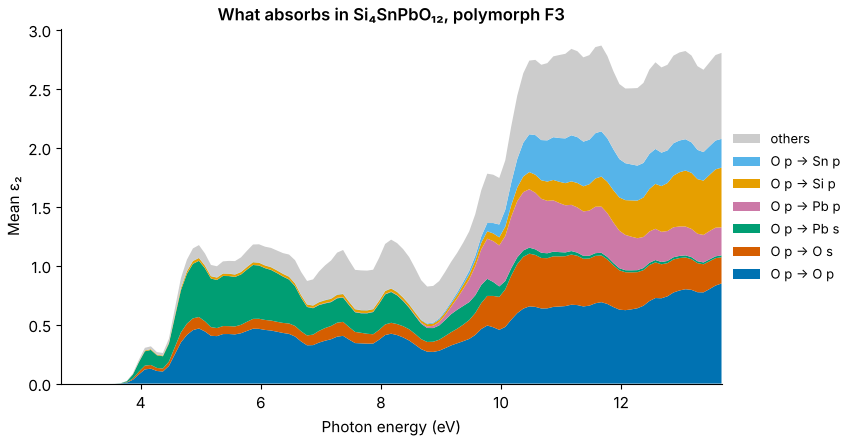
Ordering F3-1 (P2/c). The mean ε₂, moved up by 1.12 eV to HSE06's gap, smoothed by 0.1 eV and split by the shells on which its transitions start and end. The shares are those at the coarser mesh's points, by the states' weights in the atoms' spheres.

#### Energy loss and films

A fast electron loses energy in proportion to −Im(1/ε), which peaks at a plasmon, where ε₁ passes through zero. A peak at which ε₁ stays far from zero comes from transitions between bands, and the main plasmon can lie above the range shown. Local fields, which are left out, move such peaks, and transitions above 30 eV count here only by their static part. The curve is highest near the end of its range, and isn't reliable there, since local fields can damp such a rise strongly and the calculated bands are running out.

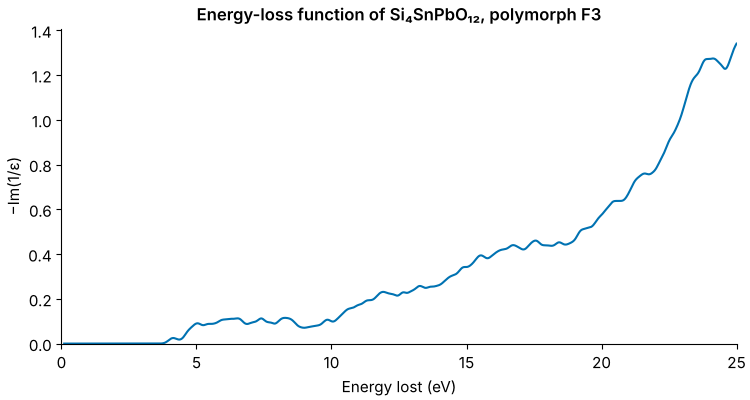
Ordering F3-1 (P2/c). The loss function of the mean permittivity, as fast electrons would see it at small angles, moved up by 1.12 eV to HSE06's gap, smoothed by 0.1 eV.

A free-standing film of thickness d passes the share |(1 − r²) e^(iδ) / (1 − r² e^(2iδ))|² of the light, with r = (√ε − 1)/(√ε + 1) and δ = 2π √ε d/λ. The table gives it in %, for the mean permittivity.

| Wavelength (nm) | 50 nm | 200 nm | 1000 nm |
| --- | --- | --- | --- |
| 193 | 33.4 | 1.5 | 0.0 |
| 248 | 40.0 | 3.8 | 0.0 |
| 355 | 71.2 | 99.0 | 82.4 |
| 405 | 73.5 | 85.1 | 88.7 |
| 486 | 77.7 | 74.7 | 87.9 |
| 589 | 82.3 | 91.3 | 96.6 |
| 656 | 84.7 | 99.0 | 84.0 |
| 1064 | 93.0 | 79.5 | 88.3 |
| 1550 | 96.5 | 76.6 | 89.7 |
| 2500 | 98.6 | 84.7 | 79.2 |

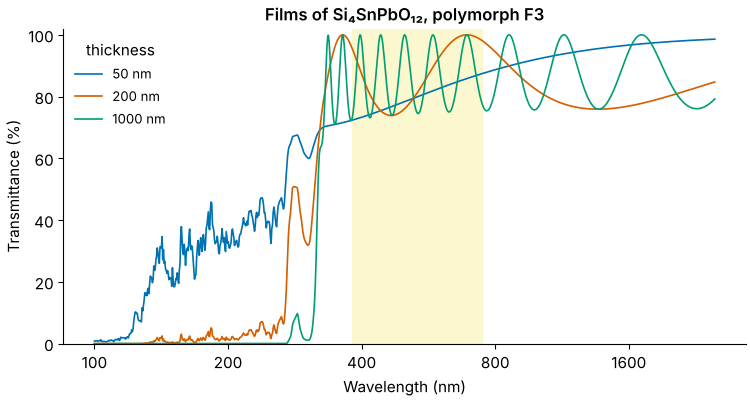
Ordering F3-1 (P2/c). The transmittance of free-standing films of fine grains, with their interference fringes, moved up by 1.12 eV to HSE06's gap. Yellow marks the visible range.

#### Refractive index

Under the gap the principal indices are the roots of the tensor's eigenvalues, and the birefringence is the greatest less the least. The lattice's part, which lowers the index in the infrared, is left out.

| Wavelength (nm) | Least | Middle | Greatest | Mean | Birefringence |
| --- | --- | --- | --- | --- | --- |
| 355 | 1.778 | 1.818 | 1.866 | 1.821 | 0.087 |
| 405 | 1.748 | 1.778 | 1.819 | 1.782 | 0.071 |
| 486 | 1.725 | 1.749 | 1.786 | 1.753 | 0.061 |
| 589 | 1.710 | 1.732 | 1.767 | 1.736 | 0.056 |
| 656 | 1.705 | 1.725 | 1.759 | 1.730 | 0.055 |
| 1064 | 1.691 | 1.710 | 1.742 | 1.714 | 0.051 |
| 1550 | 1.687 | 1.705 | 1.737 | 1.710 | 0.050 |
| 2500 | 1.685 | 1.703 | 1.734 | 1.707 | 0.049 |
| 5000 | 1.684 | 1.702 | 1.733 | 1.706 | 0.049 |

The Abbe number is (n₅₈₉ − 1)/(n₄₈₆ − n₆₅₆) = 0.7361/0.02365 = 31. Infrared phonons and excitons, which are missing, would both lower it.

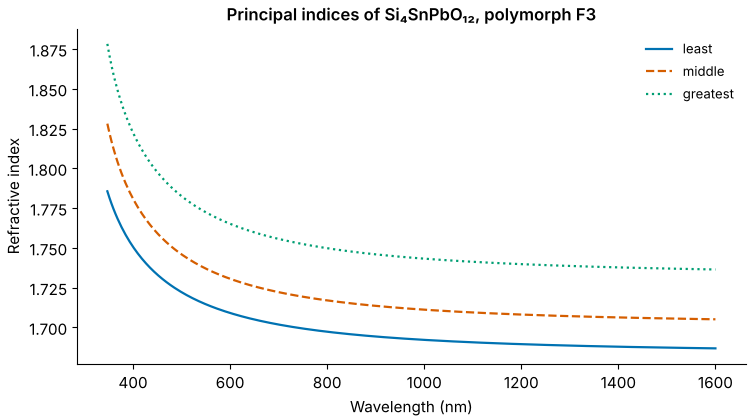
Ordering F3-1 (P2/c). The three principal refractive indices where the crystal doesn't absorb by direct transitions, moved up by 1.12 eV to HSE06's gap. The lattice's part is left out.

Up to 2.75 eV the mean permittivity fits Sellmeier's form n² = 2.1609 + 0.7489 λ²/(λ² − 0.04264), with λ in µm, and misses by 1.1e-04 as a root mean square. From it come the group index, n − λ dn/dλ, and the dispersion of the group velocity, λ³/(2πc²) d²n/dλ². The lattice's part, which turns the dispersion negative in the infrared, is left out.

| Wavelength (nm) | Index | Group index | Dispersion (fs²/mm) |
| --- | --- | --- | --- |
| 486 | 1.754 | 1.868 | 377 |
| 589 | 1.736 | 1.805 | 253 |
| 656 | 1.730 | 1.783 | 209 |
| 1064 | 1.714 | 1.732 | 105 |
| 1550 | 1.710 | 1.718 | 68 |
| 2500 | 1.707 | 1.710 | 41 |

#### Excitons

The gap is indirect, so this is the exciton between the two band edges, and not the one that light makes directly. The band structure's run gave the edges' curvatures along x, y and z, as inverse masses in units of the free electron's: 0.021, 0.073, 0.703 for holes and 1.365, 1.281, 1.291 for electrons. Their means are 0.266 and 1.312, so the reduced mass is μ = 1/(0.266 + 1.312) = 0.634. With the electronic permittivity ε = 2.91, the hydrogen model binds an exciton by 13.606 eV × μ/ε² = 1018 meV, at a radius of 0.529 Å × ε/μ = 2.4 Å. That radius is under 8 Å, the least at which the model is trusted here, so the number only says that the exciton is tightly bound.

#### As a solar absorber

A film of thickness d with a mirror behind it absorbs the share 1 − exp(−2αd) of each energy in the standard spectrum AM1.5G (ASTM G173, 1000 W/m²), which gives its short-circuit current J. Its dark current is taken as the emission of a perfect absorber with its gap of 3.6586 eV, without spin–orbit coupling, at 300 K: J₀ = 2πq (kT)³ (x² + 2x + 2) exp(−x)/(h³c²) = 1.92e-55 mA/cm², with q the electron's charge and x the gap over kT. So a weak edge lowers the current, and isn't allowed to raise the open-circuit voltage, V = kT ln(J/J₀ + 1)/q. The efficiency is the greatest power on the diode's curve, J × V × the fill factor, over the sunlight's. All the sunlight above the gap would give 0.2 mA/cm² and 0.7%, which is Shockley and Queisser's limit. Defects, reflection and transport are left out.

| Thickness (nm) | J (mA/cm²) | Share of the light above the gap (%) | V (V) | Fill factor | Efficiency (%) |
| --- | --- | --- | --- | --- | --- |
| 50 | 0.01 | 3 | 3.126 | 0.952 | 0.0 |
| 100 | 0.01 | 5 | 3.141 | 0.953 | 0.0 |
| 200 | 0.02 | 9 | 3.156 | 0.953 | 0.1 |
| 500 | 0.04 | 16 | 3.171 | 0.953 | 0.1 |
| 1000 | 0.05 | 22 | 3.180 | 0.953 | 0.2 |
| 2000 | 0.07 | 29 | 3.186 | 0.953 | 0.2 |
| 5000 | 0.09 | 38 | 3.194 | 0.953 | 0.3 |

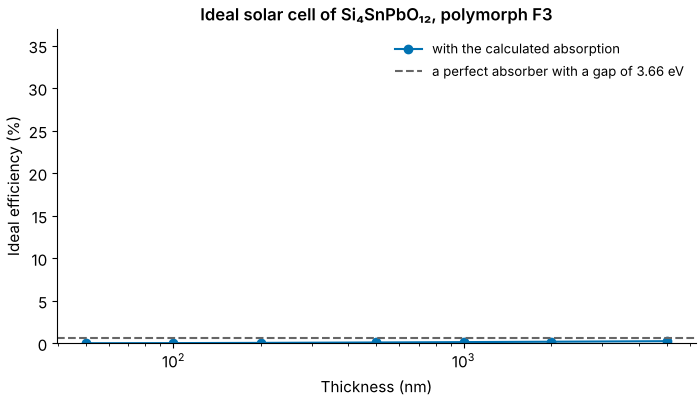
Ordering F3-1 (P2/c). An ideal solar cell's efficiency against the film's thickness, with two passes of the light and a perfect absorber's dark current.

#### Error bars

Each value was found again from the coarser mesh's spectrum, and with the gap raised by its own error bar. Its error bar is the root of the sum of the two changes' squares. That covers the sampling of the Brillouin zone alone. The last column has each value with r²SCAN+rVV10's own gap, and so shows how much it hangs on the functional. Neither covers excitons, local fields or the lattice's motion.

|  | Finer mesh | Coarser mesh | Gap raised by its error bar | ± | With no shift |
| --- | --- | --- | --- | --- | --- |
| Mean electronic permittivity after the shift | 2.910 | 2.906 | 2.909 | 0.004 | 3.141 |
| Least principal permittivity | 2.834 | 2.831 | 2.833 | 0.003 | 3.045 |
| Greatest principal permittivity | 3.000 | 2.997 | 3.000 | 0.004 | 3.254 |
| Mean index at 589 nm | 1.7361 | 1.7349 | 1.7359 | 0.0013 | 1.8308 |
| Birefringence at 589 nm without local fields | 0.0564 | 0.0561 | 0.0564 | 0.0003 | 0.0788 |
| Abbe number | 31.1 | 31.2 | 31.2 | 0.1 | – |
| Energy at which absorption first reaches 1 per µm (eV) | 3.920 | 3.930 | 3.923 | 0.010 | 2.821 |
| Absorption 0.5 eV above the least direct gap (1/µm) | 4.05 | 3.59 | 4.05 | 0.45 | 2.91 |
| Absorption 1 eV above the least direct gap (1/µm) | 12.15 | 10.98 | 12.15 | 1.16 | 9.11 |
| Ideal solar efficiency of a 500 nm film (%) | 0.11 | 0.10 | 0.10 | 0.01 | 6.15 |
| Ideal solar efficiency of a 2 µm film (%) | 0.20 | 0.19 | 0.19 | 0.01 | 7.71 |
| Solar limit of a perfect absorber with the same gap (%) | 0.69 | 0.69 | 0.67 | 0.01 | 11.82 |
| Reflectance at 589 nm (%) | 7.24 | 7.22 | 7.24 | 0.02 | 8.61 |

The error bar of HSE06's gaps is the 0.0038 eV between its two meshes, and covers the mesh alone.

### Means over the orderings

The weights are scaled to add to one: 0.606 and 0.394. The spread is the weighted standard deviation, and the error bar is the weighted mean of the orderings' own.

|  | F3-2 (P21212) | F3-1 (P2/c) | Weighted mean | Spread |
| --- | --- | --- | --- | --- |
| Gap in r²SCAN+rVV10 (eV) | 2.60 | 2.54 | 2.58 | 0.03 |
| Least direct gap in r²SCAN+rVV10 (eV) | 2.63 | 2.55 | 2.60 | 0.04 |
| Gap in HSE06 (eV) | 3.74 | 3.66 | 3.71 ± 0.01 | 0.04 |
| Least direct gap after the shift (eV) | 3.77 | 3.67 | 3.73 ± 0.01 | 0.05 |
| Mean electronic permittivity after the shift | 2.95 | 2.91 | 2.93 ± 0.03 | 0.02 |
| Most that the missing bands could add to it, by the sum rule | 0.50 | 0.50 | 0.50 | 0.00 |
| Least principal permittivity | 2.89 | 2.83 | 2.87 ± 0.03 | 0.03 |
| Greatest principal permittivity | 3.02 | 3.00 | 3.01 ± 0.03 | 0.01 |
| Mean permittivity with no shift | 3.19 | 3.14 | 3.17 | 0.02 |
| Mean index at 589 nm | 1.747 | 1.736 | 1.743 ± 0.008 | 0.005 |
| Birefringence at 589 nm without local fields | 0.041 | 0.056 | 0.047 ± 0.001 | 0.007 |
| Abbe number | 32 | 31 | 31 ± 1 | 0 |
| Energy at which absorption first reaches 1 per µm (eV) | 4.05 | 3.92 | 4.00 ± 0.04 | 0.06 |
| Absorption 0.5 eV above the least direct gap (1/µm) | 4.3 | 4.0 | 4.2 ± 0.9 | 0.1 |
| Absorption 1 eV above the least direct gap (1/µm) | 10.6 | 12.1 | 11.2 ± 0.8 | 0.8 |
| Exciton's radius in the hydrogen model (Å) | 2.7 | 2.4 | 2.6 | 0.1 |
| Ideal solar efficiency of a 500 nm film (%) | 0.0 | 0.1 | 0.1 ± 0.1 | 0.0 |
| Ideal solar efficiency of a 2 µm film (%) | 0.1 | 0.2 | 0.1 ± 0.1 | 0.1 |
| Solar limit of a perfect absorber with the same gap (%) | 0.4 | 0.7 | 0.5 ± 0.1 | 0.1 |
| Reflectance at 589 nm (%) | 7.4 | 7.2 | 7.3 ± 0.1 | 0.1 |

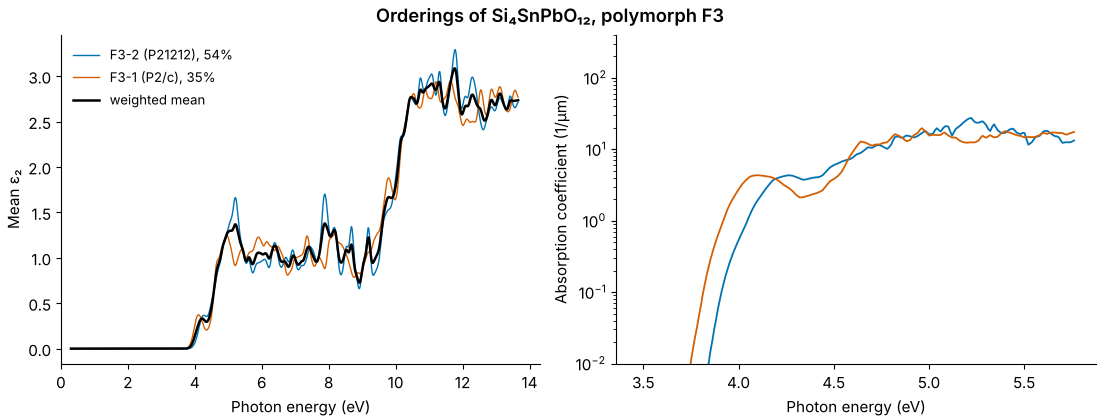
The mean ε₂ of each ordering, with the weight that it stands for at 300 K, and their weighted mean, smoothed by 0.05 eV (left), and each one's absorption near its edge (right). Any shift is each ordering's own.

### Limits

The shift rests on HSE06. Another hybrid can give another gap, which the error bars don't cover.

The exciton's radius is too small for the hydrogen model, so its binding is only a rough size.

Local fields differ between the axes, so they can change the birefringence by far more than its error bar here. A self-consistent response to a field includes them, and this spectrum doesn't.



Further known sources of error: the limited number of empty bands.

## Carrier masses of Si4SnPbO12 (F3)

The bands are VASP's, in r²SCAN, with a Hubbard U where the polymorph has one.

The values are those of one ordering, F3-2, which stands for 54% of the polymorph at 300 K. The other orderings are left out, and so is the scattering by disorder.

### The bands

The cell, in Å, is the one relaxed in r²SCAN+rVV10, with 36 atoms. Tensors below are in its Cartesian frame, directions in square brackets are the nearest short multiples of its vectors, within 8°, and k-points are fractions of its reciprocal vectors.

```
   -5.3303     0.0000    -0.0001
    0.0007     0.0000    -8.9668
    0.0000    -9.2505     0.0000
```

The density was found in r²SCAN without spin–orbit coupling, in VASP, with plane waves to 500 eV on a 5×3×3 mesh. rVV10, which serves the forces, is left out.

VASP printed these iterations, with the energy, its change and the residuals:

```
       N       E                     dE             d eps       ncg     rms          rms(c)
DAV:   1    -0.463216871508E+03   -0.46322E+03   -0.66447E+00  8688   0.253E+01    0.532E+00
DAV:   2    -0.463235345714E+03   -0.18474E-01   -0.92532E-01  9664   0.960E+00    0.498E+00
DAV:   3    -0.463214363413E+03    0.20982E-01   -0.12774E-01  9640   0.415E+00    0.280E+00
DAV:   4    -0.463213794677E+03    0.56874E-03   -0.25096E-02  9648   0.105E+00    0.417E-01
DAV:   5    -0.463213865583E+03   -0.70906E-04   -0.13383E-03  8584   0.637E-01    0.382E-01
DAV:   6    -0.463213540286E+03    0.32530E-03   -0.17121E-03  8552   0.410E-01    0.120E-01
DAV:   7    -0.463213572095E+03   -0.31810E-04   -0.33802E-04  4840   0.997E-02    0.101E-01
DAV:   8    -0.463213582430E+03   -0.10335E-04   -0.16017E-05  3904   0.116E-01    0.532E-02
DAV:   9    -0.463213588678E+03   -0.62475E-05   -0.22185E-05  3784   0.808E-02
   1 F= -.46321359E+03 E0= -.46321359E+03  d E =-.209884E-43
```

Transport needs the bands' slopes within a few kT of each edge, which a uniform mesh smooths over where a valley is narrow. So the levels were found on an 8×6×6 mesh, and its spacing was then halved, up to three times, wherever a band bends sharply near an edge. That gave 124 distinct k-points, 104 of them on the uniform mesh. 20 valence and 2 conduction bands come within 1.2 eV of the edges, and BoltzTraP2 fitted each by a Fourier series that reaches 102 Å in real space. The density, the levels and the fit took 2861 s on 16 CPUs (AMD EPYC).

These are the levels in eV that VASP returned at those k-points, beginning with the nearest to either edge. V1 is the highest valence level and C1 the lowest conduction level.

| k | V3 | V2 | V1 | C1 | C2 |
| --- | --- | --- | --- | --- | --- |
| (0, 0, 0) | 2.1863 | 2.2467 | 2.2821 | 4.9241 | 5.6217 |
| (0, 0.333, 0) | 2.2111 | 2.2597 | 2.3086 | 5.1628 | 5.5431 |
| (0, 0.333, 0.167) | 2.2118 | 2.2631 | 2.3059 | 5.2087 | 5.5353 |
| (0, 0.25, 0) | 2.2243 | 2.2342 | 2.3028 | 5.0736 | 5.5784 |
| (0, 0.5, 0) | 2.1910 | 2.2954 | 2.3023 | 5.2828 | 5.4775 |
| (0, 0.25, 0.083) | 2.2216 | 2.2382 | 2.3022 | 5.0885 | 5.5750 |
| (0, 0.5, 0.167) | 2.1948 | 2.2945 | 2.3011 | 5.3128 | 5.4811 |
| (0, 0.333, 0.333) | 2.2104 | 2.2734 | 2.2982 | 5.3173 | 5.5027 |
| (0, 0.5, 0.333) | 2.2022 | 2.2935 | 2.2980 | 5.3825 | 5.4793 |
| (0, 0.5, 0.5) | 2.2055 | 2.2948 | 2.2948 | 5.4479 | 5.4479 |
| (0, 0.167, 0) | 2.2103 | 2.2359 | 2.2936 | 4.9957 | 5.6029 |
| (0, 0.167, 0.083) | 2.2088 | 2.2384 | 2.2930 | 5.0129 | 5.5982 |
| (0, 0.167, 0.167) | 2.2057 | 2.2444 | 2.2911 | 5.0614 | 5.5833 |
| (0, 0.083, 0) | 2.1926 | 2.2438 | 2.2853 | 4.9428 | 5.6170 |
| (0, 0, 0.083) | 2.1862 | 2.2478 | 2.2814 | 4.9433 | 5.6158 |
| (0.062, 0.25, 0) | 2.2108 | 2.2217 | 2.2881 | 5.0922 | 5.5806 |
| (0.062, −0.25, 0) | 2.2109 | 2.2217 | 2.2880 | 5.0922 | 5.5806 |
| (0.062, 0.25, 0.083) | 2.2081 | 2.2253 | 2.2874 | 5.1066 | 5.5774 |
| (0.062, −0.25, 0.083) | 2.2082 | 2.2254 | 2.2874 | 5.1066 | 5.5774 |
| (0, 0.333, 0.5) | 2.2030 | 2.2865 | 2.2865 | 5.4289 | 5.4289 |
| (0, 0.083, 0.083) | 2.1923 | 2.2451 | 2.2848 | 4.9615 | 5.6115 |
| (0.062, 0, 0) | 2.1712 | 2.2288 | 2.2650 | 4.9484 | 5.6221 |
| (0, 0.167, 0.333) | 2.1993 | 2.2593 | 2.2841 | 5.2195 | 5.5165 |
| (0, 0, 0.167) | 2.1859 | 2.2508 | 2.2802 | 4.9976 | 5.5977 |
| (0.062, 0.167, 0) | 2.1958 | 2.2209 | 2.2777 | 5.0174 | 5.6043 |
| (0.062, −0.167, 0) | 2.1958 | 2.2210 | 2.2776 | 5.0174 | 5.6043 |
| (0.062, 0.167, 0.083) | 2.1943 | 2.2234 | 2.2771 | 5.0339 | 5.5998 |
| (0.062, −0.167, 0.083) | 2.1943 | 2.2235 | 2.2771 | 5.0339 | 5.5998 |
| (0, 0, 0.333) | 2.1849 | 2.2600 | 2.2756 | 5.1758 | 5.5180 |
| (0, 0.167, 0.5) | 2.1921 | 2.2732 | 2.2732 | 5.3906 | 5.3906 |
| (0, 0, 0.5) | 2.1831 | 2.2686 | 2.2686 | 5.3713 | 5.3713 |
| (0.062, 0.083, 0) | 2.1776 | 2.2269 | 2.2685 | 4.9665 | 5.6177 |
| (0.062, −0.083, 0) | 2.1776 | 2.2269 | 2.2685 | 4.9665 | 5.6177 |
| (0.062, 0.083, 0.083) | 2.1770 | 2.2284 | 2.2681 | 4.9845 | 5.6125 |
| (0.062, −0.083, 0.083) | 2.1771 | 2.2284 | 2.2680 | 4.9845 | 5.6125 |
| (0.062, 0, 0.083) | 2.1709 | 2.2300 | 2.2648 | 4.9670 | 5.6167 |
| (0.125, 0.333, 0) | 2.1656 | 2.2164 | 2.2583 | 5.2207 | 5.5560 |
| (0.125, −0.333, 0) | 2.1658 | 2.2165 | 2.2582 | 5.2206 | 5.5561 |
| (0.125, 0.5, 0.167) | 2.1542 | 2.2534 | 2.2578 | 5.3510 | 5.5033 |
| (0.125, 0.5, 0) | 2.1495 | 2.2558 | 2.2572 | 5.3240 | 5.5001 |
| (0.125, 0.333, 0.167) | 2.1665 | 2.2193 | 2.2563 | 5.2612 | 5.5499 |
| (0.125, 0.5, 0.333) | 2.1628 | 2.2515 | 2.2562 | 5.4137 | 5.5015 |
| (0.125, −0.333, 0.167) | 2.1666 | 2.2194 | 2.2562 | 5.2612 | 5.5500 |
| (0.125, 0.5, 0.5) | 2.1646 | 2.2531 | 2.2531 | 5.4729 | 5.4729 |
| (0.125, 0.333, 0.333) | 2.1648 | 2.2288 | 2.2505 | 5.3577 | 5.5224 |
| (0.125, −0.333, 0.333) | 2.1648 | 2.2288 | 2.2505 | 5.3577 | 5.5224 |
| (0.125, 0.333, 0.5) | 2.1566 | 2.2407 | 2.2407 | 5.4572 | 5.4572 |
| (0.125, −0.333, 0.5) | 2.1567 | 2.2407 | 2.2407 | 5.4572 | 5.4572 |
| (0.125, 0.167, 0) | 2.1577 | 2.1780 | 2.2334 | 5.0768 | 5.6072 |
| (0.125, −0.167, 0) | 2.1577 | 2.1782 | 2.2333 | 5.0768 | 5.6072 |
| (0.125, 0.167, 0.167) | 2.1504 | 2.1884 | 2.2319 | 5.1344 | 5.5916 |
| (0.125, −0.167, 0.167) | 2.1504 | 2.1885 | 2.2318 | 5.1344 | 5.5917 |
| (0.125, 0.167, 0.333) | 2.1417 | 2.2049 | 2.2273 | 5.2740 | 5.5358 |
| (0.125, −0.167, 0.333) | 2.1418 | 2.2049 | 2.2272 | 5.2740 | 5.5358 |
| (0.125, 0, 0) | 2.1314 | 2.1775 | 2.2195 | 5.0155 | 5.6229 |
| (0.125, 0, 0.167) | 2.1269 | 2.1841 | 2.2189 | 5.0799 | 5.6041 |
| (0.125, 0.167, 0.5) | 2.1333 | 2.2185 | 2.2185 | 5.4258 | 5.4258 |
| (0.125, −0.167, 0.5) | 2.1334 | 2.2185 | 2.2185 | 5.4258 | 5.4258 |
| (0.125, 0, 0.333) | 2.1219 | 2.1974 | 2.2157 | 5.2370 | 5.5377 |
| (0.125, 0, 0.5) | 2.1172 | 2.2089 | 2.2089 | 5.4099 | 5.4099 |
| (0.25, 0.5, 0) | 2.0575 | 2.1417 | 2.1660 | 5.4209 | 5.5466 |
| (0.25, 0.5, 0.167) | 2.0633 | 2.1434 | 2.1656 | 5.4412 | 5.5502 |
| (0.25, 0.5, 0.333) | 2.0697 | 2.1497 | 2.1636 | 5.4880 | 5.5511 |
| (0.25, 0.5, 0.5) | 2.0682 | 2.1582 | 2.1582 | 5.5316 | 5.5316 |
| (0.25, −0.333, 0) | 2.0609 | 2.1109 | 2.1482 | 5.3513 | 5.5803 |
| (0.25, 0.333, 0) | 2.0605 | 2.1111 | 2.1480 | 5.3513 | 5.5802 |
| (0.25, −0.333, 0.167) | 2.0605 | 2.1156 | 2.1477 | 5.3805 | 5.5790 |
| (0.25, 0.333, 0.167) | 2.0604 | 2.1157 | 2.1476 | 5.3806 | 5.5789 |
| (0.25, 0.333, 0.333) | 2.0576 | 2.1278 | 2.1459 | 5.4504 | 5.5651 |
| (0.25, −0.333, 0.333) | 2.0575 | 2.1278 | 2.1459 | 5.4504 | 5.5651 |
| (0.25, 0.333, 0.5) | 2.0498 | 2.1399 | 2.1399 | 5.5218 | 5.5218 |
| (0.25, −0.333, 0.5) | 2.0498 | 2.1399 | 2.1399 | 5.5218 | 5.5218 |
| (0.25, 0.167, 0.167) | 2.0247 | 2.0694 | 2.1095 | 5.2942 | 5.6027 |
| (0.25, −0.167, 0.167) | 2.0244 | 2.0699 | 2.1094 | 5.2942 | 5.6028 |
| (0.25, 0.167, 0.333) | 2.0121 | 2.0884 | 2.1093 | 5.3946 | 5.5740 |
| (0.25, −0.167, 0.333) | 2.0119 | 2.0886 | 2.1092 | 5.3945 | 5.5740 |
| (0.25, 0.167, 0) | 2.0336 | 2.0618 | 2.1086 | 5.2531 | 5.6081 |
| (0.25, −0.167, 0) | 2.0331 | 2.0628 | 2.1084 | 5.2531 | 5.6081 |
| (0.25, −0.167, 0.5) | 2.0047 | 2.1034 | 2.1034 | 5.5022 | 5.5022 |
| (0.25, 0.167, 0.5) | 2.0047 | 2.1033 | 2.1033 | 5.5022 | 5.5022 |
| (0.25, 0, 0.167) | 1.9985 | 2.0467 | 2.0937 | 5.2574 | 5.6090 |
| (0.25, 0, 0.333) | 1.9813 | 2.0664 | 2.0935 | 5.3700 | 5.5751 |
| (0.25, 0, 0) | 2.0068 | 2.0462 | 2.0909 | 5.2116 | 5.6155 |
| (0.25, 0, 0.5) | 1.9764 | 2.0850 | 2.0850 | 5.4924 | 5.4924 |
| (0.375, 0.5, 0.333) | 1.9612 | 2.0434 | 2.0637 | 5.5628 | 5.5942 |
| (0.375, 0.5, 0.5) | 1.9580 | 2.0609 | 2.0609 | 5.5886 | 5.5886 |
| (0.375, 0.5, 0.167) | 1.9573 | 2.0200 | 2.0593 | 5.5316 | 5.5852 |
| (0.375, 0.5, 0) | 1.9515 | 2.0101 | 2.0573 | 5.5176 | 5.5793 |
| (0.375, −0.333, 0.333) | 1.9445 | 2.0263 | 2.0457 | 5.5410 | 5.5976 |
| (0.375, 0.333, 0.333) | 1.9449 | 2.0263 | 2.0455 | 5.5411 | 5.5975 |
| (0.375, −0.333, 0.5) | 1.9395 | 2.0431 | 2.0431 | 5.5816 | 5.5816 |
| (0.375, 0.333, 0.5) | 1.9398 | 2.0430 | 2.0430 | 5.5816 | 5.5816 |
| (0.375, −0.333, 0.167) | 1.9411 | 2.0021 | 2.0425 | 5.4968 | 5.5929 |
| (0.375, 0.333, 0.167) | 1.9410 | 2.0023 | 2.0422 | 5.4969 | 5.5928 |
| (0.375, −0.333, 0) | 1.9460 | 1.9893 | 2.0414 | 5.4777 | 5.5876 |
| (0.375, 0.333, 0) | 1.9452 | 1.9897 | 2.0411 | 5.4778 | 5.5875 |
| (0.375, 0.167, 0.333) | 1.9172 | 1.9875 | 2.0122 | 5.5073 | 5.5946 |
| (0.375, −0.167, 0.333) | 1.9169 | 1.9877 | 2.0122 | 5.5072 | 5.5947 |
| (0.375, 0.167, 0.167) | 1.9091 | 1.9703 | 2.0097 | 5.4445 | 5.5917 |
| (0.375, −0.167, 0.167) | 1.9089 | 1.9707 | 2.0097 | 5.4444 | 5.5918 |
| (0.375, 0.167, 0) | 1.9070 | 1.9690 | 2.0073 | 5.4180 | 5.5857 |
| (0.375, −0.167, 0) | 1.9069 | 1.9694 | 2.0073 | 5.4179 | 5.5858 |
| (0.375, −0.167, 0.5) | 1.9086 | 2.0065 | 2.0065 | 5.5676 | 5.5676 |
| (0.375, 0.167, 0.5) | 1.9090 | 2.0064 | 2.0064 | 5.5676 | 5.5676 |
| (0.5, 0.5, 0.5) | 1.9381 | 2.0033 | 2.0033 | 5.6116 | 5.6116 |
| (0.375, 0, 0.333) | 1.9102 | 1.9654 | 1.9974 | 5.4922 | 5.5916 |
| (0.375, 0, 0.167) | 1.8917 | 1.9577 | 1.9951 | 5.4215 | 5.5885 |
| (0.5, 0.5, 0.333) | 1.9272 | 1.9904 | 1.9909 | 5.6019 | 5.6021 |
| (0.375, 0, 0.5) | 1.8989 | 1.9879 | 1.9879 | 5.5607 | 5.5607 |
| (0.5, 0.333, 0.5) | 1.9343 | 1.9872 | 1.9872 | 5.6049 | 5.6049 |
| (0.375, 0, 0) | 1.8668 | 1.9766 | 1.9834 | 5.3919 | 5.5817 |
| (0.5, 0.333, 0.333) | 1.9214 | 1.9768 | 1.9772 | 5.5928 | 5.5930 |
| (0.5, 0.5, 0.167) | 1.9054 | 1.9645 | 1.9654 | 5.5826 | 5.5829 |
| (0.5, 0.333, 0.167) | 1.8966 | 1.9556 | 1.9563 | 5.5691 | 5.5694 |
| (0.5, 0.5, 0) | 1.8953 | 1.9513 | 1.9524 | 5.5731 | 5.5734 |
| (0.5, 0.167, 0.5) | 1.9302 | 1.9521 | 1.9521 | 5.5917 | 5.5917 |
| (0.5, 0.167, 0.333) | 1.9089 | 1.9518 | 1.9520 | 5.5751 | 5.5753 |
| (0.5, 0.333, 0) | 1.8872 | 1.9440 | 1.9449 | 5.5574 | 5.5577 |
| (0.5, 0, 0.333) | 1.8980 | 1.9428 | 1.9429 | 5.5663 | 5.5665 |
| (0.5, 0.167, 0.167) | 1.8823 | 1.9404 | 1.9407 | 5.5425 | 5.5429 |
| (0.5, 0, 0.167) | 1.8767 | 1.9353 | 1.9355 | 5.5294 | 5.5298 |
| (0.5, 0, 0.5) | 1.9295 | 1.9327 | 1.9327 | 5.5853 | 5.5853 |
| (0.5, 0.167, 0) | 1.8862 | 1.9290 | 1.9294 | 5.5266 | 5.5270 |
| (0.5, 0, 0) | 1.8941 | 1.9216 | 1.9218 | 5.5115 | 5.5119 |

BoltzTraP2 returned 2.3087 eV for the valence band's top and 4.9241 eV for the conduction band's bottom. Their difference is a gap of 2.615 eV, against 2.601 eV in the run that relaxed the cell, which had rVV10 and other settings. A semilocal gap is too narrow, and a hybrid functional widens it by mixing in exact exchange. In separate runs in our DFT code, the dielectric-dependent hybrid of r²SCAN made this state's gap 2.190 eV wider than r²SCAN did, so for transport the two sides were moved that much further apart. That matters only for carriers that heat excites across it, and leaves the masses as they are.

A series can swing between its points, so 40 further k-points beside the edges were calculated and kept out of the fit:

| k | V1 calculated | V1 fitted | C1 calculated | C1 fitted |
| --- | --- | --- | --- | --- |
| (0.004, −0.012, −0.007) | 2.2820 | 2.2821 | 4.9247 | 4.9247 |
| (−0.02, −0.009, 0.019) | 2.2802 | 2.2803 | 4.9278 | 4.9277 |
| (−0.012, 0.032, −0.047) | 2.2816 | 2.2817 | 4.9339 | 4.9338 |
| (−0.051, 0.059, 0.038) | 2.2721 | 2.2721 | 4.9535 | 4.9535 |
| (0.004, −0.012, 0.159) | 2.2803 | 2.2803 | 4.9922 | 4.9925 |
| (−0.02, −0.009, 0.185) | 2.2781 | 2.2783 | 5.0164 | 5.0141 |
| (−0.012, 0.032, 0.12) | 2.2808 | 2.2808 | 4.9664 | 4.9671 |
| (−0.051, 0.059, 0.205) | 2.2698 | 2.2702 | 5.0536 | 5.0479 |
| (0.004, 0.155, −0.007) | 2.2922 | 2.2922 | 4.9866 | 4.9866 |
| (−0.02, 0.158, 0.019) | 2.2909 | 2.2910 | 4.9920 | 4.9919 |
| (−0.012, 0.199, −0.047) | 2.2965 | 2.2964 | 5.0293 | 5.0292 |
| (−0.051, 0.226, 0.038) | 2.2899 | 2.2898 | 5.0652 | 5.0652 |
| (0.004, 0.155, 0.159) | 2.2900 | 2.2899 | 5.0479 | 5.0482 |
| (−0.02, 0.158, 0.185) | 2.2880 | 2.2882 | 5.0720 | 5.0700 |
| (−0.012, 0.199, 0.12) | 2.2953 | 2.2953 | 5.0570 | 5.0575 |
| (−0.051, 0.226, 0.205) | 2.2862 | 2.2869 | 5.1474 | 5.1423 |
| (0.004, 0.322, −0.007) | 2.3081 | 2.3082 | 5.1503 | 5.1500 |
| (−0.02, 0.325, 0.019) | 2.3069 | 2.3068 | 5.1557 | 5.1559 |
| (−0.012, 0.365, −0.047) | 2.3085 | 2.3075 | 5.2002 | 5.2020 |
| (−0.051, 0.392, 0.038) | 2.3004 | 2.2984 | 5.2335 | 5.2359 |
| (0.004, 0.322, 0.159) | 2.3055 | 2.3057 | 5.1939 | 5.1938 |
| (−0.02, 0.325, 0.185) | 2.3035 | 2.3039 | 5.2124 | 5.2108 |
| (−0.012, 0.365, 0.12) | 2.3074 | 2.3063 | 5.2188 | 5.2214 |
| (−0.051, 0.392, 0.205) | 2.2973 | 2.2961 | 5.2862 | 5.2853 |
| (0.004, 0.322, 0.326) | 2.2979 | 2.2982 | 5.3048 | 5.3034 |
| (−0.02, 0.325, 0.352) | 2.2952 | 2.2948 | 5.3270 | 5.3310 |
| (−0.012, 0.365, 0.286) | 2.3015 | 2.3015 | 5.3061 | 5.3020 |
| (−0.051, 0.392, 0.371) | 2.2902 | 2.2889 | 5.3784 | 5.3855 |
| (0.004, 0.488, −0.007) | 2.3027 | 2.3023 | 5.2820 | 5.2821 |
| (−0.02, 0.491, 0.019) | 2.3013 | 2.3012 | 5.2838 | 5.2836 |
| (−0.012, −0.468, −0.047) | 2.3037 | 2.3024 | 5.2795 | 5.2802 |
| (−0.051, −0.441, 0.038) | 2.2984 | 2.2961 | 5.2718 | 5.2730 |
| (0.004, 0.488, 0.159) | 2.3015 | 2.3012 | 5.3097 | 5.3100 |
| (−0.02, 0.491, 0.185) | 2.2998 | 2.2999 | 5.3201 | 5.3190 |
| (−0.012, −0.468, 0.12) | 2.3030 | 2.3017 | 5.2933 | 5.2945 |
| (−0.051, −0.441, 0.205) | 2.2959 | 2.2946 | 5.3173 | 5.3158 |
| (0.129, −0.012, −0.007) | 2.2163 | 2.2162 | 5.0208 | 5.0210 |
| (0.105, −0.009, 0.019) | 2.2363 | 2.2364 | 4.9918 | 4.9915 |
| (0.113, 0.032, −0.047) | 2.2305 | 2.2306 | 5.0078 | 5.0083 |
| (0.074, 0.059, 0.038) | 2.2603 | 2.2603 | 4.9706 | 4.9705 |

Over all the bands, weighted by how near each level is to its edge, the root mean square miss is 0.9 meV. The series doesn't overshoot the calculated edges.

### Valleys and band edges

A valley is a minimum of a band's distance from the gap. Minima with a barrier of under 15 meV between them count as one valley, which is placed at a point of symmetry if it holds one, and its depth is that of its lowest point. These lie within 0.3 eV of their edge. Copies are those that symmetry makes, less any that are joined in that way, and more copies or bands hold more carriers at the same energy.

| Carriers | k | Depth (eV) | Copies | Bands |
| --- | --- | --- | --- | --- |
| holes | (0, 0.5, 0) | 0.000 | 1 | 2 |
| holes | (0, 0.5, 0.5) | 0.103 | 1 | 1 |
| electrons | (0, 0, 0) | 0.000 | 1 | 1 |

The highest valence band is 0.39 eV wide among the calculated points, and the lowest conduction band 0.69 eV.

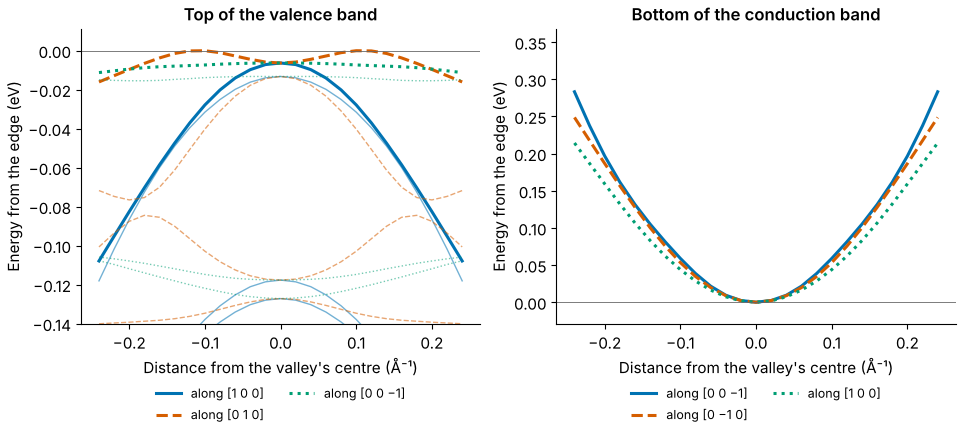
The interpolated bands of Si4SnPbO12 (F3) near each edge, in r²SCAN, along the three principal axes of that side's conductivity. Thick lines are the band at the edge, and thin ones any of the next three that come into view. The two panels have their own scales.

The band at the holes' edge, in eV from that edge, through k = (0, 0.5, 0):

| Distance (Å⁻¹) | Along [1 0 0] | Along [0 1 0] | Along [0 0 −1] |
| --- | --- | --- | --- |
| −0.24 | −0.1079 | −0.0161 | −0.0113 |
| −0.22 | −0.0952 | −0.0129 | −0.0104 |
| −0.20 | −0.0826 | −0.0097 | −0.0095 |
| −0.18 | −0.0704 | −0.0066 | −0.0088 |
| −0.16 | −0.0586 | −0.0038 | −0.0083 |
| −0.14 | −0.0475 | −0.0015 | −0.0080 |
| −0.12 | −0.0371 | −0.0002 | −0.0077 |
| −0.10 | −0.0279 | −0.0001 | −0.0074 |
| −0.08 | −0.0202 | −0.0011 | −0.0070 |
| −0.06 | −0.0141 | −0.0028 | −0.0067 |
| −0.04 | −0.0098 | −0.0045 | −0.0065 |
| −0.02 | −0.0072 | −0.0059 | −0.0064 |
| 0.00 | −0.0064 | −0.0064 | −0.0064 |
| 0.02 | −0.0072 | −0.0059 | −0.0064 |
| 0.04 | −0.0098 | −0.0045 | −0.0065 |
| 0.06 | −0.0141 | −0.0028 | −0.0067 |
| 0.08 | −0.0202 | −0.0011 | −0.0070 |
| 0.10 | −0.0279 | −0.0001 | −0.0074 |
| 0.12 | −0.0371 | −0.0002 | −0.0077 |
| 0.14 | −0.0475 | −0.0015 | −0.0080 |
| 0.16 | −0.0586 | −0.0038 | −0.0083 |
| 0.18 | −0.0704 | −0.0066 | −0.0088 |
| 0.20 | −0.0826 | −0.0097 | −0.0095 |
| 0.22 | −0.0952 | −0.0129 | −0.0104 |
| 0.24 | −0.1079 | −0.0161 | −0.0113 |

Its rise is its mean move away from the gap at ±0.04 Å⁻¹, and a parabola has m/mₑ = 3.81 eV Å² × k² over that rise. These masses are the fitted series' at this one point, and the next section's average over all the warm carriers.

| Along | Rise (meV) | Mass (mₑ) |
| --- | --- | --- |
| [1 0 0] | 3.40 | 1.8 |
| [0 1 0] | −1.90 | bends towards the gap |
| [0 0 −1] | 0.10 | flat |

The band at the electrons' edge, in eV from that edge, through k = (0, 0, 0):

| Distance (Å⁻¹) | Along [0 0 −1] | Along [0 −1 0] | Along [1 0 0] |
| --- | --- | --- | --- |
| −0.24 | 0.2832 | 0.2487 | 0.2143 |
| −0.22 | 0.2375 | 0.2175 | 0.1867 |
| −0.20 | 0.1967 | 0.1866 | 0.1592 |
| −0.18 | 0.1616 | 0.1566 | 0.1322 |
| −0.16 | 0.1315 | 0.1277 | 0.1066 |
| −0.14 | 0.1051 | 0.1003 | 0.0830 |
| −0.12 | 0.0812 | 0.0754 | 0.0620 |
| −0.10 | 0.0589 | 0.0533 | 0.0438 |
| −0.08 | 0.0386 | 0.0346 | 0.0285 |
| −0.06 | 0.0216 | 0.0197 | 0.0163 |
| −0.04 | 0.0094 | 0.0088 | 0.0073 |
| −0.02 | 0.0023 | 0.0022 | 0.0018 |
| 0.00 | 0.0000 | 0.0000 | 0.0000 |
| 0.02 | 0.0023 | 0.0022 | 0.0018 |
| 0.04 | 0.0094 | 0.0088 | 0.0073 |
| 0.06 | 0.0216 | 0.0197 | 0.0163 |
| 0.08 | 0.0386 | 0.0346 | 0.0285 |
| 0.10 | 0.0589 | 0.0533 | 0.0438 |
| 0.12 | 0.0812 | 0.0754 | 0.0620 |
| 0.14 | 0.1051 | 0.1003 | 0.0830 |
| 0.16 | 0.1315 | 0.1277 | 0.1066 |
| 0.18 | 0.1616 | 0.1566 | 0.1322 |
| 0.20 | 0.1967 | 0.1866 | 0.1592 |
| 0.22 | 0.2375 | 0.2175 | 0.1867 |
| 0.24 | 0.2832 | 0.2487 | 0.2143 |

Its rises and masses are found in the same way.

| Along | Rise (meV) | Mass (mₑ) |
| --- | --- | --- |
| [0 0 −1] | 9.40 | 0.65 |
| [0 −1 0] | 8.80 | 0.69 |
| [1 0 0] | 7.30 | 0.84 |

### Effective masses

The mass that counts for conduction averages over every valley and band that the carriers occupy. With one time τ between collisions, σ = ne²τ/m, so the calculated σ/τ and n give the tensor 1/m without any knowledge of τ.

For holes at 300 K, BoltzTraP2 returned these densities and conductivities, with σ/τ in 10¹⁶ S/(m s):

| Fermi level into the band (eV) | Holes per cm³ | xx | xy | xz | yy | yz | zz |
| --- | --- | --- | --- | --- | --- | --- | --- |
| −0.280 | 1.18×10¹⁶ | 0.0190 | 0.0000 | 0.0000 | 0.0007 | 0.0000 | 0.0034 |
| −0.260 | 2.55×10¹⁶ | 0.0411 | 0.0000 | 0.0000 | 0.0015 | 0.0000 | 0.0073 |
| −0.240 | 5.53×10¹⁶ | 0.0892 | 0.0000 | 0.0000 | 0.0032 | 0.0000 | 0.0159 |
| −0.220 | 1.20×10¹⁷ | 0.1933 | 0.0000 | 0.0000 | 0.0070 | 0.0000 | 0.0345 |
| −0.200 | 2.60×10¹⁷ | 0.4189 | 0.0000 | 0.0000 | 0.0151 | 0.0000 | 0.0748 |
| −0.180 | 5.63×10¹⁷ | 0.9078 | 0.0000 | 0.0000 | 0.0327 | 0.0000 | 0.1620 |
| −0.160 | 1.22×10¹⁸ | 1.9668 | 0.0000 | 0.0000 | 0.0709 | 0.0000 | 0.3510 |
| −0.140 | 2.64×10¹⁸ | 4.2593 | 0.0000 | 0.0000 | 0.1534 | 0.0000 | 0.7599 |
| −0.120 | 5.72×10¹⁸ | 9.2138 | 0.0000 | 0.0000 | 0.3316 | 0.0000 | 1.6428 |
| −0.100 | 1.23×10¹⁹ | 19.8844 | 0.0000 | 0.0001 | 0.7145 | 0.0000 | 3.5411 |
| −0.080 | 2.65×10¹⁹ | 42.6972 | 0.0000 | 0.0002 | 1.5286 | 0.0000 | 7.5840 |
| −0.060 | 5.64×10¹⁹ | 90.7249 | 0.0000 | 0.0006 | 3.2233 | 0.0000 | 16.0262 |

Between those rows, the 1.0×10¹⁷ holes per cm³ of a net doping of 10¹⁷ have this σ/τ, in the same unit:

```
    0.161175     0.000000     0.000001
    0.000000     0.005810     0.000000
    0.000001     0.000000     0.028767
```

Dividing by ne²/mₑ = 0.2818, also in that unit, gives 1/m in 1/mₑ:

```
    0.57196     0.00000     0.00000
    0.00000     0.02062     0.00000
    0.00000     0.00000     0.10209
```

Its principal masses are 1.7 along [−1 0 0], 9.8 along [0 −1 0] and over 30 along [0 0 −1]. The conductivity mass of grains side by side is their harmonic mean, 4.32 mₑ. The Fermi level lies 0.225 eV from the edge, inside the gap, where one parabolic band of free electrons would hold 4.22×10¹⁵ per cm³. The density-of-states mass is therefore (1.00×10¹⁷/4.22×10¹⁵)^(2/3) = 8.26 mₑ.

With four different tenths of the k-points left out of the fit, though never the two at the edges, the conductivity mass is 4.317, 4.309, 4.312 and 4.313. Its largest change, 0.0098 mₑ, is taken as the error from the sampling.

For electrons at 300 K, BoltzTraP2 returned these densities and conductivities, with σ/τ in 10¹⁶ S/(m s):

| Fermi level into the band (eV) | Electrons per cm³ | xx | xy | xz | yy | yz | zz |
| --- | --- | --- | --- | --- | --- | --- | --- |
| −0.190 | 1.05×10¹⁶ | 0.0319 | 0.0000 | 0.0000 | 0.0417 | 0.0000 | 0.0387 |
| −0.170 | 2.27×10¹⁶ | 0.0692 | 0.0000 | 0.0000 | 0.0904 | 0.0000 | 0.0838 |
| −0.150 | 4.92×10¹⁶ | 0.1500 | 0.0000 | 0.0000 | 0.1959 | 0.0000 | 0.1816 |
| −0.130 | 1.07×10¹⁷ | 0.3246 | 0.0000 | 0.0000 | 0.4241 | 0.0000 | 0.3930 |
| −0.110 | 2.30×10¹⁷ | 0.7018 | 0.0000 | −0.0001 | 0.9169 | 0.0000 | 0.8496 |
| −0.090 | 4.96×10¹⁷ | 1.5124 | 0.0000 | −0.0001 | 1.9756 | 0.0000 | 1.8310 |
| −0.070 | 1.06×10¹⁸ | 3.2377 | 0.0000 | −0.0003 | 4.2285 | 0.0000 | 3.9196 |
| −0.050 | 2.25×10¹⁸ | 6.8386 | 0.0000 | −0.0006 | 8.9269 | 0.0000 | 8.2780 |
| −0.030 | 4.64×10¹⁸ | 14.0730 | 0.0000 | −0.0011 | 18.3518 | 0.0000 | 17.0319 |
| −0.010 | 9.18×10¹⁸ | 27.6788 | 0.0000 | −0.0023 | 36.0184 | 0.0000 | 33.4852 |
| +0.010 | 1.70×10¹⁹ | 50.8987 | 0.0000 | −0.0043 | 65.9704 | 0.0000 | 61.5290 |
| +0.030 | 2.92×10¹⁹ | 86.2131 | 0.0000 | −0.0075 | 111.0100 | 0.0000 | 104.0740 |
| +0.050 | 4.63×10¹⁹ | 134.3490 | 0.0000 | −0.0118 | 171.4750 | 0.0000 | 161.8310 |
| +0.070 | 6.86×10¹⁹ | 194.4700 | 0.0000 | −0.0170 | 245.9700 | 0.0000 | 233.5920 |
| +0.090 | 9.59×10¹⁹ | 264.9400 | 0.0000 | −0.0221 | 332.9700 | 0.0000 | 317.2940 |

Between those rows, the 1.0×10¹⁷ electrons per cm³ of a net doping of 10¹⁷ have this σ/τ, in the same unit:

```
    0.3048     0.0000     0.0000
    0.0000     0.3982     0.0000
    0.0000     0.0000     0.3690
```

Dividing by ne²/mₑ = 0.2818, also in that unit, gives 1/m in 1/mₑ:

```
    1.081     0.000     0.000
    0.000     1.413     0.000
    0.000     0.000     1.309
```

Its principal masses are 0.71 along [0 0 −1], 0.76 along [0 −1 0] and 0.92 along [−1 0 0]. The conductivity mass of grains side by side is their harmonic mean, 0.789 mₑ. The Fermi level lies 0.132 eV from the edge, inside the gap, where one parabolic band of free electrons would hold 1.54×10¹⁷ per cm³. The density-of-states mass is therefore (1.00×10¹⁷/1.54×10¹⁷)^(2/3) = 0.750 mₑ.

With four different tenths of the k-points left out of the fit, though never the two at the edges, the conductivity mass is 0.7844, 0.7874, 0.8014 and 0.7874. Its largest change, 0.013 mₑ, is taken as the error from the sampling. BoltzTraP2's four fits and sums, for both carriers, took 28 s on 4 CPUs (Intel Xeon @ 2.80GHz).

Hotter carriers reach further from the edge, where a band is no longer a parabola and other valleys begin:

| Carriers | T (K) | Lightest | Middle | Heaviest | Conductivity mass | Density-of-states mass |
| --- | --- | --- | --- | --- | --- | --- |
| holes | 300 | 1.75 | 9.80 | over 30 | 4.32 | 8.26 |
| holes | 600 | 1.99 | 14.9 | over 30 | 5.15 | 7.61 |
| holes | 900 | 2.36 | 19.6 | over 30 | 6.17 | 7.22 |
| electrons | 300 | 0.708 | 0.764 | 0.925 | 0.789 | 0.750 |
| electrons | 600 | 0.811 | 0.887 | 1.06 | 0.908 | 0.805 |
| electrons | 900 | 0.939 | 1.11 | 1.28 | 1.09 | 0.881 |

### The undoped crystal

A band holds carriers as N = 2(m kT/2πħ²)^(3/2) levels at its edge would, with m the density-of-states mass above. Heat then excites nᵢ = √(N_c N_v) exp(−E_g/2kT) of each kind. The gap is 2.615 + 2.190 = 4.805 eV, with the correction from the dielectric-dependent hybrid of r²SCAN, and is kept at its value for atoms at rest. Hybrids differ in how much exact exchange they mix in, and so in the gap. In the calculation of this polymorph's optics, HSE06 widens it by 3.708 − 2.576 = 1.132 eV. That would multiply nᵢ at 300 K by exp((2.190 − 1.132) eV/2kT), which is about 7.7×10⁸, and shows how uncertain nᵢ is.

| T (K) | N_c (per cm³) | N_v (per cm³) | E_g/2kT | nᵢ (per cm³) | Fermi level above the valence top (eV) |
| --- | --- | --- | --- | --- | --- |
| 300 | 1.63×10¹⁹ | 5.95×10²⁰ | 92.94 | 4.26×10⁻²¹ | 2.449 |
| 600 | 5.13×10¹⁹ | 1.49×10²¹ | 46.47 | 1.82 | 2.490 |
| 900 | 1.08×10²⁰ | 2.53×10²¹ | 30.98 | 1.83×10⁷ | 2.525 |

### The Hall effect

With one kind of carrier alone, a Hall measurement gives n/r in place of the carriers' density n. With one time between collisions, the factor r is 1 for a single parabolic band, and departs from it where bands are warped or where light and heavy carriers conduct together. The sums were taken on a mesh of 99×55×55. For each carrier, S is the sum of v²(−∂f/∂E) along an axis, in 1/mₑ, and A is that of the slopes times the band's curvature in the plane of two axes, in 1/mₑ². For a field along axis 3, r₃ = A₁₂/(S₁S₂), and likewise for the others. None is given where the carriers would have to move along an axis with a mass over 3, since they would hop. A time that changes with energy would raise r. The fit and these sums took 15 s on 16 CPUs (AMD EPYC).

For electrons, axes 1, 2 and 3 lie along [0 0 −1], [0 1 0] and [−1 0 0].

| T (K) | Per cm³ | S₁ | S₂ | S₃ | A₂₃ | A₁₃ | A₁₂ | r₁ | r₂ | r₃ |
| --- | --- | --- | --- | --- | --- | --- | --- | --- | --- | --- |
| 300 | 10¹⁷ | 1.413 | 1.309 | 1.081 | 1.423 | 1.536 | 1.863 | 1.01 | 1.01 | 1.01 |
| 300 | 10¹⁹ | 1.390 | 1.293 | 1.069 | 1.390 | 1.495 | 1.811 | 1.01 | 1.01 | 1.01 |
| 300 | 10²⁰ | 1.227 | 1.169 | 0.9768 | 1.152 | 1.206 | 1.446 | 1.01 | 1.01 | 1.01 |
| 600 | 10¹⁷ | 1.233 | 1.127 | 0.9437 | 1.103 | 1.193 | 1.432 | 1.04 | 1.03 | 1.03 |
| 600 | 10¹⁹ | 1.222 | 1.116 | 0.9354 | 1.084 | 1.173 | 1.406 | 1.04 | 1.03 | 1.03 |
| 600 | 10²⁰ | 1.143 | 1.024 | 0.8652 | 0.9286 | 1.017 | 1.212 | 1.05 | 1.03 | 1.04 |
| 900 | 10¹⁷ | 1.064 | 0.9039 | 0.7838 | 0.8043 | 0.9093 | 1.072 | 1.14 | 1.09 | 1.11 |
| 900 | 10¹⁹ | 1.058 | 0.8954 | 0.7776 | 0.7922 | 0.8975 | 1.058 | 1.14 | 1.09 | 1.12 |
| 900 | 10²⁰ | 1.004 | 0.8228 | 0.7253 | 0.6925 | 0.8034 | 0.9384 | 1.16 | 1.10 | 1.14 |

### Limits

A mass's error bar is its largest change when a tenth of the k-points is left out of the fit. That covers the sampling alone, and not the functional or the model. Two of the holes' bands meet within 0.1 eV of the edge. The series rounds such a crossing, which can move the mass by more than its error bar. No Boltzmann mobility is given for holes. The holes' conductivity mass is over 3 electron masses, so they would go only about an atomic spacing between collisions, and band transport doesn't describe them. No Boltzmann mobility is given for electrons. It would need the static permittivity and the elastic constants of this cell from DFT. Whether the crystal can be doped is a question for its defects.

## Thermoelectric transport in Si4SnPbO12 (F3)

The bands are VASP's, in r²SCAN, with a Hubbard U where the polymorph has one.

The values are those of one ordering, F3-2, which stands for 54% of the polymorph at 300 K. The other orderings are left out, and so is the scattering by disorder. The bands, and any rates of scattering, are those of the calculation of the carriers.

### From the bands alone

The Seebeck coefficient S is the mean entropy that a carrier takes with it, over its charge. It depends on how the time between collisions changes with energy, and not on its size, so with few carriers, all of one kind, the bands nearly settle it. Rigid bands are filled to each doping. Two simple models show how much it hangs on the scattering: one time for all carriers, and a rate in proportion to the density of states, as sound waves give. σ/τ is the conductivity for each second of that one time. A mean S is tr(σS)/tr σ, in which each direction counts by its conductivity, so off-diagonal terms can put it outside the three entries shown. The second model's rate can turn the sign of S, which is that model's doing and no prediction. Where heat excites about as many carriers as the doping gives, electrons and holes cancel in S, which then hangs on the gap and on the ratio of their times.

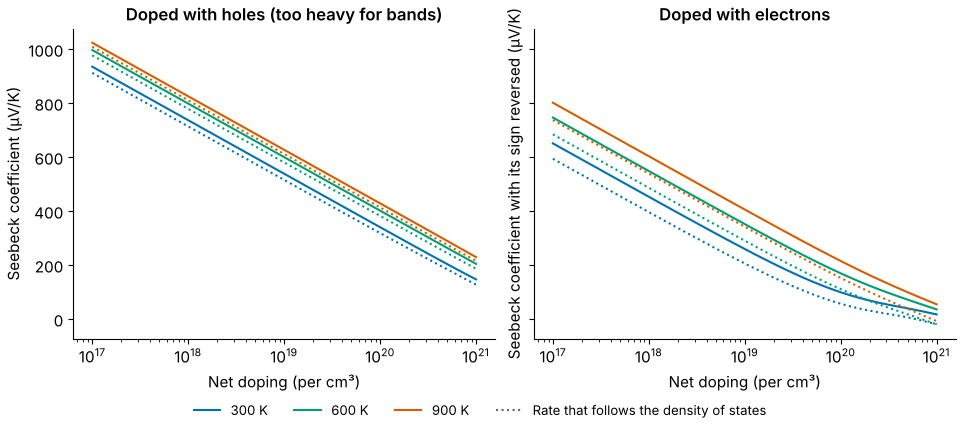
The Seebeck coefficient of Si4SnPbO12 (F3) from its bands alone, for grains side by side. Solid lines give every carrier the same time between collisions, and dotted ones a rate of scattering in proportion to the density of states. Where the carriers are too heavy for bands, the values are only formal.

With holes, which are too heavy for band transport, so that these are formal values, BoltzTraP2's sums give the following, with S in μV/K:

| T (K) | Net doping per cm³ | Fermi level into the band (eV) | S xx | S yy | S zz | Mean S | Mean S in the second model | σ/τ (S/(m s)) |
| --- | --- | --- | --- | --- | --- | --- | --- | --- |
| 300 | 10¹⁷ | −0.225 | +942 | +896 | +905 | +935 | +912 | 6.53×10¹⁴ |
| 300 | 3×10¹⁷ | −0.196 | +847 | +801 | +811 | +841 | +818 | 1.96×10¹⁵ |
| 300 | 10¹⁸ | −0.165 | +744 | +698 | +707 | +737 | +714 | 6.52×10¹⁵ |
| 300 | 3×10¹⁸ | −0.137 | +649 | +603 | +612 | +642 | +619 | 1.96×10¹⁶ |
| 300 | 10¹⁹ | −0.105 | +545 | +499 | +509 | +539 | +516 | 6.52×10¹⁶ |
| 300 | 3×10¹⁹ | −0.077 | +451 | +404 | +414 | +444 | +421 | 1.95×10¹⁷ |
| 300 | 10²⁰ | −0.044 | +347 | +301 | +310 | +340 | +319 | 6.48×10¹⁷ |
| 300 | 3×10²⁰ | −0.013 | +253 | +206 | +215 | +247 | +226 | 1.92×10¹⁸ |
| 300 | 10²¹ | +0.031 | +153 | +104 | +114 | +147 | +127 | 6.10×10¹⁸ |
| 600 | 10¹⁷ | −0.497 | +1001 | +970 | +971 | +997 | +977 | 5.47×10¹⁴ |
| 600 | 3×10¹⁷ | −0.440 | +906 | +876 | +876 | +902 | +883 | 1.64×10¹⁵ |
| 600 | 10¹⁸ | −0.378 | +803 | +772 | +772 | +798 | +779 | 5.47×10¹⁵ |
| 600 | 3×10¹⁸ | −0.321 | +708 | +677 | +678 | +704 | +684 | 1.64×10¹⁶ |
| 600 | 10¹⁹ | −0.259 | +604 | +574 | +574 | +600 | +580 | 5.47×10¹⁶ |
| 600 | 3×10¹⁹ | −0.202 | +510 | +479 | +479 | +505 | +486 | 1.64×10¹⁷ |
| 600 | 10²⁰ | −0.138 | +406 | +376 | +376 | +402 | +382 | 5.44×10¹⁷ |
| 600 | 3×10²⁰ | −0.079 | +311 | +283 | +282 | +307 | +288 | 1.62×10¹⁸ |
| 600 | 10²¹ | −0.007 | +208 | +186 | +182 | +205 | +186 | 5.19×10¹⁸ |
| 900 | 10¹⁷ | −0.786 | +1025 | +1062 | +1010 | +1024 | +1009 | 4.57×10¹⁴ |
| 900 | 3×10¹⁷ | −0.701 | +930 | +967 | +916 | +929 | +914 | 1.37×10¹⁵ |
| 900 | 10¹⁸ | −0.608 | +826 | +863 | +812 | +826 | +811 | 4.57×10¹⁵ |
| 900 | 3×10¹⁸ | −0.522 | +732 | +769 | +717 | +731 | +716 | 1.37×10¹⁶ |
| 900 | 10¹⁹ | −0.429 | +628 | +665 | +613 | +627 | +612 | 4.56×10¹⁶ |
| 900 | 3×10¹⁹ | −0.344 | +533 | +571 | +519 | +533 | +517 | 1.37×10¹⁷ |
| 900 | 10²⁰ | −0.249 | +429 | +468 | +415 | +429 | +414 | 4.54×10¹⁷ |
| 900 | 3×10²⁰ | −0.162 | +334 | +376 | +321 | +334 | +319 | 1.35×10¹⁸ |
| 900 | 10²¹ | −0.060 | +229 | +283 | +219 | +229 | +216 | 4.34×10¹⁸ |

With four different tenths of the k-points left out of the fit, the mean S at 300 K and 10¹⁹ holes per cm³ is +538.5, +538.1, +538.4 and +538.1.

With electrons, BoltzTraP2's sums give the following, with S in μV/K:

| T (K) | Net doping per cm³ | Fermi level into the band (eV) | S xx | S yy | S zz | Mean S | Mean S in the second model | σ/τ (S/(m s)) |
| --- | --- | --- | --- | --- | --- | --- | --- | --- |
| 300 | 10¹⁷ | −0.132 | −653 | −649 | −652 | −651 | −594 | 3.57×10¹⁵ |
| 300 | 3×10¹⁷ | −0.103 | −558 | −555 | −557 | −556 | −499 | 1.07×10¹⁶ |
| 300 | 10¹⁸ | −0.072 | −455 | −451 | −454 | −453 | −396 | 3.57×10¹⁶ |
| 300 | 3×10¹⁸ | −0.042 | −361 | −358 | −360 | −360 | −304 | 1.07×10¹⁷ |
| 300 | 10¹⁹ | −0.007 | −261 | −258 | −260 | −259 | −206 | 3.52×10¹⁷ |
| 300 | 3×10¹⁹ | +0.031 | −176 | −173 | −175 | −175 | −125 | 1.03×10¹⁸ |
| 300 | 10²⁰ | +0.093 | −99 | −100 | −98 | −99 | −57 | 3.17×10¹⁸ |
| 300 | 3×10²⁰ | +0.186 | −50 | −62 | −50 | −55 | −20 | 8.14×10¹⁸ |
| 300 | 10²¹ | +0.348 | −24 | −27 | +7 | −17 | +19 | 1.80×10¹⁹ |
| 600 | 10¹⁷ | −0.323 | −746 | −751 | −742 | −747 | −685 | 3.10×10¹⁵ |
| 600 | 3×10¹⁷ | −0.266 | −651 | −657 | −648 | −652 | −590 | 9.31×10¹⁵ |
| 600 | 10¹⁸ | −0.203 | −548 | −553 | −544 | −549 | −486 | 3.10×10¹⁶ |
| 600 | 3×10¹⁸ | −0.146 | −453 | −459 | −450 | −454 | −392 | 9.29×10¹⁶ |
| 600 | 10¹⁹ | −0.081 | −351 | −357 | −347 | −352 | −290 | 3.07×10¹⁷ |
| 600 | 3×10¹⁹ | −0.018 | −260 | −267 | −256 | −261 | −200 | 9.06×10¹⁷ |
| 600 | 10²⁰ | +0.064 | −167 | −177 | −162 | −169 | −111 | 2.85×10¹⁸ |
| 600 | 3×10²⁰ | +0.167 | −97 | −112 | −86 | −99 | −44 | 7.42×10¹⁸ |
| 600 | 10²¹ | +0.330 | −46 | −47 | −3 | −36 | +20 | 1.61×10¹⁹ |
| 900 | 10¹⁷ | −0.542 | −802 | −812 | −789 | −802 | −738 | 2.59×10¹⁵ |
| 900 | 3×10¹⁷ | −0.456 | −707 | −717 | −695 | −707 | −643 | 7.75×10¹⁵ |
| 900 | 10¹⁸ | −0.363 | −603 | −614 | −591 | −603 | −539 | 2.58×10¹⁶ |
| 900 | 3×10¹⁸ | −0.277 | −509 | −519 | −497 | −509 | −445 | 7.74×10¹⁶ |
| 900 | 10¹⁹ | −0.182 | −406 | −416 | −393 | −406 | −342 | 2.56×10¹⁷ |
| 900 | 3×10¹⁹ | −0.093 | −313 | −324 | −300 | −313 | −249 | 7.58×10¹⁷ |
| 900 | 10²⁰ | +0.014 | −216 | −227 | −200 | −215 | −152 | 2.40×10¹⁸ |
| 900 | 3×10²⁰ | +0.131 | −136 | −147 | −114 | −134 | −72 | 6.27×10¹⁸ |
| 900 | 10²¹ | +0.300 | −65 | −66 | −22 | −54 | +8 | 1.38×10¹⁹ |

With four different tenths of the k-points left out of the fit, the mean S at 300 K and 10¹⁹ electrons per cm³ is −258.6, −259.2, −260.9 and −259.2.

### Limits

The error bar on a Seebeck coefficient from the bands alone is its largest change when a tenth of the k-points is left out of the fit. That covers the sampling alone, and not the functional or the model. Two of the holes' bands meet within 0.1 eV of the edge. The series rounds such a crossing, which can move the mass by more than its error bar. No power factor is given for holes. The holes' conductivity mass is over 3 electron masses, so they would go only about an atomic spacing between collisions, and band transport doesn't describe them. No power factor is given for electrons. It would need the static permittivity and the elastic constants of this cell from DFT. The holes are so heavy that they may hop, and the Seebeck coefficient of a band then doesn't apply. The bands are taken as rigid, and as they are at 0 K. Whether the crystal can be doped so far, or survives these temperatures, isn't decided here.
